# Simulated properties of Er3Al4O4F13, polymorph S1 (part 1 of 2)

The nominal charges in Er3Al4O4F13 are Er +3, Al +3, O -2 and F -1. A structure search gave the polymorphs and their orderings their names. “The learned potential” is the interatomic potential of that search. PET-MAD and PET-OMat are open learned potentials, and are named wherever they're used. Our DFT code, like VASP, is a plane-wave DFT code. These logs supplement a report on the compound, whose other calculations supply the inputs that aren't derived here.

S1, an ordered state, as relaxed in r²SCAN+rVV10 with no U, in fractional coordinates:
P1; a 4.729, b 7.189, c 8.311, α 79.6, β 73.6, γ 87.9
Er 0.219 0.377 0.554
Er 0.690 0.814 0.169
Er 0.353 0.888 0.643
Al 0.699 0.489 0.876
Al 0.959 0.090 0.370
Al 0.200 0.138 0.963
Al 0.095 0.465 0.137
O 0.352 0.367 0.978
O 0.092 0.329 0.334
O 0.938 0.075 0.164
O 0.799 0.547 0.055
F 0.296 0.939 0.363
F 0.174 0.688 0.174
F 0.506 0.590 0.389
F 0.058 0.917 0.905
F 0.990 0.078 0.596
F 0.727 0.457 0.655
F 0.403 0.156 0.740
F 0.580 0.725 0.815
F 0.133 0.619 0.699
F 0.774 0.854 0.456
F 0.494 0.003 0.009
F 0.575 0.171 0.449
F 0.937 0.282 0.859
Er has 7 or 8 O/F at 2.10–2.49 Å; Al has 4 to 6 O/F at 1.75–1.94 Å.
By those neighbours, the Er polyhedra share corners and faces with one another and form sheets; the Al polyhedra share corners with one another and form chains. All the bonds between cations and anions together form a three-dimensional network.

A calculation below may use another cell or other axes, or relax the structure again.

## Magnetism of Er3Al4O4F13, polymorph S1

The report has this polymorph's magnetic study, which fixed its Hubbard U as follows.

Our DFT code, linear response in r²SCAN+U, polymorph S1, in a first state, with U in = Er 4.0 eV, cell repeated 2×1×1
Crystal: 48 atoms, lattice volume = 533.244 Å³
Er (atom 21 and its equivalents): n₀ = 10.9912, χ₀ = -0.0094 eV⁻¹, χ = -0.0092 eV⁻¹, U = 2.235 eV
Er (atom 22 and its equivalents): n₀ = 10.9908, χ₀ = -0.0096 eV⁻¹, χ = -0.0094 eV⁻¹, U = 2.071 eV
Er (atom 23 and its equivalents): n₀ = 10.9933, χ₀ = -0.0096 eV⁻¹, χ = -0.0094 eV⁻¹, U = 2.245 eV

Our DFT code, linear response in r²SCAN+U, polymorph S1, in the lowest state of that study, with U in = Er 2.87 eV, cell repeated 2×1×1
Crystal: 48 atoms, lattice volume = 533.244 Å³
Er (atom 21 and its equivalents): n₀ = 10.9944, χ₀ = -0.0112 eV⁻¹, χ = -0.0110 eV⁻¹, U = 1.232 eV
Er (atom 22 and its equivalents): n₀ = 10.9942, χ₀ = -0.0115 eV⁻¹, χ = -0.0114 eV⁻¹, U = 1.117 eV
Er (atom 23 and its equivalents): n₀ = 10.9967, χ₀ = -0.0113 eV⁻¹, χ = -0.0111 eV⁻¹, U = 1.275 eV

U by element, polymorph S1. The U used comes from the state before the last search, as the mean over that element's sites, and the last column is how far it moves when recalculated in that search's lowest state
element  U used (eV)  from              change (eV)
Er       2.87         matched to HSE06  0.01

## Charges and bonding of Er3Al4O4F13 in polymorph S1

It is one ordered structure, in space group P1.

Bader's analysis divides space at the surfaces across which the electron density has no gradient, so that each nucleus has a basin. The basins were found in the density of all electrons, rebuilt from the projector-augmented waves, with the weights of Yu and Trinkle in critic2. The smooth valence density was then added up in them, since a grid can't resolve the cusps at the nuclei.

The cell has 24 atoms, and these vectors in Å, which fix the axes x, y and z and all fractional coordinates: a₁ = (4.7292, -0.0052, 0.0081); a₂ = (0.2729, 7.1843, -0.0021); a₃ = (2.3312, 1.4188, 7.8506). The 4f electrons of Er are kept in the core, so their levels, moments and transitions are left out. The density is that of r²SCAN+rVV10 in VASP at 600 eV, on a 5×4×3 mesh of k-points, and is tabulated on a grid of 80×120×144 points.

```
       N       E                     dE             d eps       ncg     rms          rms(c)
DAV:   1    -0.283059339365E+03   -0.28306E+03   -0.50714E+00 11500   0.202E+01    0.380E+00
DAV:   2    -0.282977534189E+03    0.81805E-01   -0.56662E-01 11556   0.706E+00    0.258E+00
DAV:   3    -0.282974180863E+03    0.33533E-02   -0.19697E-01 11908   0.309E+00    0.164E+00
DAV:   4    -0.282971289139E+03    0.28917E-02   -0.57897E-02 11532   0.209E+00    0.728E-01
DAV:   5    -0.282969708783E+03    0.15804E-02   -0.64774E-03 11604   0.608E-01    0.239E-01
DAV:   6    -0.282969659283E+03    0.49500E-04   -0.23147E-03 11652   0.374E-01    0.116E-01
DAV:   7    -0.282969643419E+03    0.15864E-04   -0.31991E-04 11516   0.136E-01    0.405E-02
DAV:   8    -0.282969638490E+03    0.49290E-05   -0.11643E-05  5580   0.511E-02
   1 F= -.28296964E+03 E0= -.28296964E+03  d E =-.387930E-20
```

This is critic2's table, with the atoms in order of atomic number. Volumes are in bohr³, each of 0.14818 Å³. The last column has the valence electrons in each basin, and the columns cp, ncp and mult, which label the sites, aren't used. Nor are Pop and Lap, the sums of the whole density and its Laplacian, which the cusps spoil.

```
* Integrated atomic properties
# Integrable properties 1 to 4
# Id   cp   ncp   Name  Z   mult     Volume            Pop             Lap          electrons
  1    1    1      O    8   --   1.00016036E+02  9.74589640E+00  5.23465064E-02  7.64587174E+00
  2    2    2      O    8   --   1.02784298E+02  9.56724829E+00 -2.01936913E+00  7.54574738E+00
  3    3    3      O    8   --   9.58351043E+01  9.61720552E+00 -1.32407409E+00  7.55806107E+00
  4    4    4      O    8   --   1.04826296E+02  9.61402208E+00  1.13718780E+00  7.57154355E+00
  5    5    5      F    9   --   7.98894773E+01  9.84075535E+00  5.25463293E-01  7.82872131E+00
  6    6    6      F    9   --   8.82445963E+01  9.86781161E+00 -5.82467317E-01  7.84960340E+00
  7    7    7      F    9   --   8.68995601E+01  9.77231922E+00 -9.08102099E-02  7.75655439E+00
  8    8    8      F    9   --   7.92642187E+01  9.83544072E+00  1.64559420E-01  7.81804499E+00
  9    9    9      F    9   --   7.90342455E+01  9.86126650E+00  1.46215044E+00  7.81429427E+00
  10   10   10     F    9   --   8.61163696E+01  9.87629123E+00  8.90574410E-01  7.83420691E+00
  11   11   11     F    9   --   7.15503931E+01  9.80057217E+00  8.79632356E-02  7.80519500E+00
  12   12   12     F    9   --   8.72358012E+01  9.83174239E+00 -2.97327119E-01  7.82467459E+00
  13   13   13     F    9   --   8.43594699E+01  9.77559913E+00  2.36776474E-02  7.78697010E+00
  14   14   14     F    9   --   8.12378848E+01  9.81187817E+00  1.86198082E+00  7.81450985E+00
  15   15   15     F    9   --   8.20397137E+01  9.79815552E+00 -2.57469986E-01  7.80941351E+00
  16   16   16     F    9   --   7.82384388E+01  9.82228398E+00 -9.46424860E-04  7.82469789E+00
  17   17   17     F    9   --   7.59533004E+01  9.89386870E+00  1.23172650E-02  7.87046399E+00
  18   18   18     Al   13  --   2.24524445E+01  1.04407816E+01 -1.25040108E+00  4.56516362E-01
  19   19   19     Al   13  --   2.14387483E+01  1.05151726E+01 -2.91637102E-02  4.61052141E-01
  20   20   20     Al   13  --   2.09962436E+01  1.03061568E+01  2.66466431E-02  4.54737559E-01
  21   21   21     Al   13  --   2.49489639E+01  1.03403417E+01  9.38850825E-02  5.10666615E-01
  22   22   22     Er   68  --   8.33575317E+01  6.30767739E+01  1.64597668E+00  6.72759162E+00
  23   23   23     Er   68  --   8.15115911E+01  6.33331563E+01 -1.53524961E+00  6.73192858E+00
  24   24   24     Er   68  --   8.10212379E+01  6.23622521E+01 -5.97450570E-01  6.69893184E+00
------------------------------------------------------------------------------------------------
  Sum                            1.79925197E+03  3.96706992E+02 -5.84432502E-12  1.53999999E+02
```

critic2 took 4.6 s, reading the grids included, with 16 threads (AMD EPYC).

The basins hold 154.000 of the cell's 154 valence electrons, and fill 266.62 of its 266.62 Å³. An atom's charge is the valence count that the calculation gives it, less the electrons N in its basin. Its radius is that of a sphere of the basin's volume.

| Site | Atoms | Fractional position | Valence | N | Charge (e) | Volume (Å³) | Radius (Å) |
| --- | --- | --- | --- | --- | --- | --- | --- |
| Er1 | 1 | 0.219 0.377 0.554 | 9 | 6.728 | +2.272 | 12.35 | 1.43 |
| Er2 | 1 | 0.690 0.814 0.169 | 9 | 6.732 | +2.268 | 12.08 | 1.42 |
| Er3 | 1 | 0.353 0.888 0.643 | 9 | 6.699 | +2.301 | 12.01 | 1.42 |
| Al1 | 1 | 0.699 0.489 0.876 | 3 | 0.457 | +2.543 | 3.33 | 0.93 |
| Al2 | 1 | 0.959 0.090 0.370 | 3 | 0.461 | +2.539 | 3.18 | 0.91 |
| Al3 | 1 | 0.200 0.138 0.963 | 3 | 0.455 | +2.545 | 3.11 | 0.91 |
| Al4 | 1 | 0.095 0.465 0.137 | 3 | 0.511 | +2.489 | 3.70 | 0.96 |
| O1 | 1 | 0.352 0.367 0.978 | 6 | 7.646 | -1.646 | 14.82 | 1.52 |
| O2 | 1 | 0.092 0.329 0.334 | 6 | 7.546 | -1.546 | 15.23 | 1.54 |
| O3 | 1 | 0.938 0.075 0.164 | 6 | 7.558 | -1.558 | 14.20 | 1.50 |
| O4 | 1 | 0.799 0.547 0.055 | 6 | 7.572 | -1.572 | 15.53 | 1.55 |
| F1 | 1 | 0.296 0.939 0.363 | 7 | 7.829 | -0.829 | 11.84 | 1.41 |
| F2 | 1 | 0.174 0.688 0.174 | 7 | 7.850 | -0.850 | 13.08 | 1.46 |
| F3 | 1 | 0.506 0.590 0.389 | 7 | 7.757 | -0.757 | 12.88 | 1.45 |
| F4 | 1 | 0.058 0.917 0.905 | 7 | 7.818 | -0.818 | 11.75 | 1.41 |
| F5 | 1 | 0.990 0.078 0.596 | 7 | 7.814 | -0.814 | 11.71 | 1.41 |
| F6 | 1 | 0.727 0.457 0.655 | 7 | 7.834 | -0.834 | 12.76 | 1.45 |
| F7 | 1 | 0.403 0.156 0.740 | 7 | 7.805 | -0.805 | 10.60 | 1.36 |
| F8 | 1 | 0.580 0.725 0.815 | 7 | 7.825 | -0.825 | 12.93 | 1.46 |
| F9 | 1 | 0.133 0.619 0.699 | 7 | 7.787 | -0.787 | 12.50 | 1.44 |
| F10 | 1 | 0.774 0.854 0.456 | 7 | 7.814 | -0.814 | 12.04 | 1.42 |
| F11 | 1 | 0.494 0.003 0.009 | 7 | 7.809 | -0.809 | 12.16 | 1.43 |
| F12 | 1 | 0.575 0.171 0.449 | 7 | 7.825 | -0.825 | 11.59 | 1.40 |
| F13 | 1 | 0.937 0.282 0.859 | 7 | 7.870 | -0.870 | 11.26 | 1.39 |

For an error bar the charges were found again in r²SCAN with lighter settings: 500 eV, a 2×2×2 mesh, a grid of 72×100×120 points and no rVV10.

```
* Integrated atomic properties
# Integrable properties 1 to 4
# Id   cp   ncp   Name  Z   mult     Volume            Pop             Lap          electrons
  1    1    1      O    8   --   1.00123984E+02  9.65374512E+00 -3.36767201E-01  7.64596888E+00
  2    2    2      O    8   --   1.02506211E+02  9.63409469E+00 -2.40035275E+00  7.54473778E+00
  3    3    3      O    8   --   9.56521282E+01  9.54653305E+00  6.99474747E-03  7.55737124E+00
  4    4    4      O    8   --   1.04919342E+02  9.56501926E+00  4.28038292E-01  7.57233601E+00
  5    5    5      F    9   --   8.00283443E+01  9.83186398E+00  2.57255988E+00  7.83018769E+00
  6    6    6      F    9   --   8.82172055E+01  9.84686989E+00 -1.48079429E-01  7.84915282E+00
  7    7    7      F    9   --   8.67191989E+01  9.78132606E+00 -9.98813471E-02  7.75618891E+00
  8    8    8      F    9   --   7.91600195E+01  9.79683746E+00 -1.53110653E-01  7.81802965E+00
  9    9    9      F    9   --   7.90544133E+01  9.79730878E+00  7.33028729E-01  7.81517235E+00
  10   10   10     F    9   --   8.61661281E+01  9.79864681E+00 -1.27188037E+00  7.83475156E+00
  11   11   11     F    9   --   7.14612698E+01  9.79280497E+00  1.12463422E+00  7.80568933E+00
  12   12   12     F    9   --   8.71273896E+01  9.79314587E+00  2.53945226E-01  7.82427706E+00
  13   13   13     F    9   --   8.42872050E+01  9.83319871E+00  4.73646596E-01  7.78696672E+00
  14   14   14     F    9   --   8.11734626E+01  9.77832485E+00  2.76971994E+00  7.81454406E+00
  15   15   15     F    9   --   8.21119289E+01  9.81452754E+00 -4.84771141E-01  7.80970597E+00
  16   16   16     F    9   --   7.84253104E+01  9.89365679E+00 -9.16857468E-02  7.82619678E+00
  17   17   17     F    9   --   7.58387166E+01  9.89289641E+00  3.32393640E-02  7.87002713E+00
  18   18   18     Al   13  --   2.25688022E+01  1.05561533E+01  1.24047240E+00  4.57860388E-01
  19   19   19     Al   13  --   2.14651085E+01  1.05289905E+01 -5.12529163E-01  4.60995499E-01
  20   20   20     Al   13  --   2.10574248E+01  1.02475826E+01  4.05084919E-01  4.55465959E-01
  21   21   21     Al   13  --   2.50126443E+01  1.02210935E+01 -2.96281004E-01  5.12367924E-01
  22   22   22     Er   68  --   8.34874039E+01  6.25335209E+01  1.95343725E+00  6.72559302E+00
  23   23   23     Er   68  --   8.17295820E+01  6.13097120E+01 -2.71298982E+00  6.73142575E+00
  24   24   24     Er   68  --   8.09587416E+01  6.38481139E+01 -3.48647295E+00  6.69499104E+00
------------------------------------------------------------------------------------------------
  Sum                            1.79925197E+03  3.95295967E+02  2.64366307E-12  1.54000004E+02
```

critic2 took 3.5 s, reading the grids included, with 16 threads (Intel(R) Xeon(R) Processor).

Then they were found with those settings in the hybrid HSE06.

```
       N       E                     dE             d eps       ncg     rms          rms(c)
DAV:   1    -0.192781010134E+03   -0.19278E+03   -0.19664E+00  2388   0.909E+00    0.622E+00
DAV:   2    -0.192810752783E+03   -0.29743E-01   -0.27420E-01  2814   0.489E+00    0.879E+00
DAV:   3    -0.192808423786E+03    0.23290E-02   -0.32287E-02  2802   0.133E+00    0.803E+00
DAV:   4    -0.192805976295E+03    0.24475E-02   -0.44585E-03  1766   0.658E-01    0.640E+00
DAV:   5    -0.192804738063E+03    0.12382E-02   -0.30442E-03  1730   0.450E-01    0.498E+00
DAV:   6    -0.192804077863E+03    0.66020E-03   -0.82475E-04  1154   0.408E-01    0.375E+00
DAV:   7    -0.192803774029E+03    0.30383E-03   -0.10825E-03  1072   0.351E-01    0.285E+00
DAV:   8    -0.192803642804E+03    0.13123E-03   -0.72994E-04  1044   0.367E-01    0.216E+00
DAV:   9    -0.192803591711E+03    0.51093E-04   -0.55622E-04   994   0.310E-01    0.164E+00
DAV:  10    -0.192803589790E+03    0.19209E-05   -0.51290E-04   890   0.326E-01    0.125E+00
DAV:  11    -0.192803607376E+03   -0.17586E-04   -0.44333E-04   858   0.292E-01    0.948E-01
DAV:  12    -0.192803635108E+03   -0.27732E-04   -0.39292E-04   826   0.287E-01    0.724E-01
DAV:  13    -0.192803664024E+03   -0.28915E-04   -0.33848E-04   806   0.264E-01    0.555E-01
DAV:  14    -0.192803691582E+03   -0.27558E-04   -0.28944E-04   790   0.246E-01
   1 F= -.19280369E+03 E0= -.19280369E+03  d E =-.108422E-13
```

```
* Integrated atomic properties
# Integrable properties 1 to 4
# Id   cp   ncp   Name  Z   mult     Volume            Pop             Lap          electrons
  1    1    1      O    8   --   9.99602447E+01  9.64568618E+00 -3.26258740E-01  7.63793686E+00
  2    2    2      O    8   --   1.02413999E+02  9.63242127E+00 -2.40462975E+00  7.54327032E+00
  3    3    3      O    8   --   9.56366497E+01  9.54455645E+00  9.64065727E-03  7.55541474E+00
  4    4    4      O    8   --   1.04854729E+02  9.56248536E+00  4.22962218E-01  7.56985440E+00
  5    5    5      F    9   --   8.00123775E+01  9.83490623E+00  2.55792560E+00  7.83326249E+00
  6    6    6      F    9   --   8.82410268E+01  9.84867909E+00 -1.45519077E-01  7.85098883E+00
  7    7    7      F    9   --   8.68116253E+01  9.78929386E+00 -1.09008445E-01  7.76421742E+00
  8    8    8      F    9   --   7.91671822E+01  9.80064308E+00 -1.17917612E-01  7.82174445E+00
  9    9    9      F    9   --   7.91139953E+01  9.80106786E+00  7.22255918E-01  7.81892327E+00
  10   10   10     F    9   --   8.62085432E+01  9.80175335E+00 -1.23431904E+00  7.83788758E+00
  11   11   11     F    9   --   7.14724869E+01  9.79623627E+00  1.08833621E+00  7.80906066E+00
  12   12   12     F    9   --   8.71839391E+01  9.79586816E+00  1.46814004E-01  7.82702540E+00
  13   13   13     F    9   --   8.43528720E+01  9.83906073E+00  4.57200571E-01  7.79286374E+00
  14   14   14     F    9   --   8.12605297E+01  9.78208910E+00  2.74713251E+00  7.81836234E+00
  15   15   15     F    9   --   8.21094595E+01  9.81704271E+00 -5.71638036E-01  7.81219499E+00
  16   16   16     F    9   --   7.84561976E+01  9.89676319E+00 -9.44804116E-02  7.82938045E+00
  17   17   17     F    9   --   7.58120790E+01  9.89295341E+00  3.18628838E-02  7.87002072E+00
  18   18   18     Al   13  --   2.26521296E+01  1.05648725E+01  1.21876952E+00  4.66194043E-01
  19   19   19     Al   13  --   2.15423125E+01  1.05380173E+01 -5.14515936E-01  4.69653449E-01
  20   20   20     Al   13  --   2.11321761E+01  1.02565619E+01  4.03937150E-01  4.64029900E-01
  21   21   21     Al   13  --   2.51187667E+01  1.02298709E+01 -2.86702295E-01  5.20807331E-01
  22   22   22     Er   68  --   8.33268853E+01  6.25110864E+01  1.95192591E+00  6.70359162E+00
  23   23   23     Er   68  --   8.16092887E+01  6.12887942E+01 -2.51434490E+00  6.71071479E+00
  24   24   24     Er   68  --   8.08024702E+01  6.38252227E+01 -3.43942891E+00  6.67260373E+00
------------------------------------------------------------------------------------------------
  Sum                            1.79925197E+03  3.95295932E+02 -2.35012010E-12  1.54000004E+02
```

The error bar is the root of the sum of the squares of the two changes in each element's mean. It covers the settings and the choice between these two functionals, and not the choice of how to divide space.

| Element | First run (e) | Lighter settings (e) | HSE06 (e) | ± |
| --- | --- | --- | --- | --- |
| Er | +2.281 | +2.283 | +2.304 | 0.022 |
| Al | +2.529 | +2.528 | +2.520 | 0.009 |
| O | -1.580 | -1.580 | -1.577 | 0.003 |
| F | -0.818 | -0.819 | -0.822 | 0.003 |

Hirshfeld's rule divides space otherwise. It shares the density at each point among the atoms in proportion to their free, neutral densities, and usually gives smaller charges. Here it was applied to the smooth valence density of the first run.

```
* Integrated atomic properties
# Integrable properties 1 to 4
# Id   cp   ncp   Name  Z   mult     Volume            Pop             Lap          electrons
  1    1    1      O    8   --   5.21215672E+01  8.41461066E+00 -3.06971174E+00  6.29336478E+00
  2    2    2      O    8   --   5.48136911E+01  8.38818111E+00 -2.74475572E+00  6.34410942E+00
  3    3    3      O    8   --   5.33282090E+01  8.43471069E+00 -2.76767780E+00  6.35395131E+00
  4    4    4      O    8   --   5.55111448E+01  8.41639924E+00 -2.78875714E+00  6.35483459E+00
  5    5    5      F    9   --   5.27879687E+01  9.19419730E+00 -2.60582956E+00  7.17422191E+00
  6    6    6      F    9   --   5.55152717E+01  9.17522404E+00 -2.67105237E+00  7.14839512E+00
  7    7    7      F    9   --   5.80536319E+01  9.26016013E+00 -2.15643305E+00  7.23288240E+00
  8    8    8      F    9   --   5.39585266E+01  9.21324349E+00 -2.53000738E+00  7.18776381E+00
  9    9    9      F    9   --   5.31689181E+01  9.21878115E+00 -2.59800892E+00  7.16286914E+00
  10   10   10     F    9   --   5.68291542E+01  9.24723707E+00 -2.47235463E+00  7.19869862E+00
  11   11   11     F    9   --   5.02177228E+01  9.17001592E+00 -2.55057690E+00  7.16321047E+00
  12   12   12     F    9   --   5.65406047E+01  9.19033437E+00 -2.52865828E+00  7.17242505E+00
  13   13   13     F    9   --   5.51541034E+01  9.19591129E+00 -2.40255260E+00  7.19721719E+00
  14   14   14     F    9   --   5.46279937E+01  9.17781391E+00 -2.53797162E+00  7.17123785E+00
  15   15   15     F    9   --   5.46404251E+01  9.16861982E+00 -2.49957680E+00  7.16564920E+00
  16   16   16     F    9   --   5.21569874E+01  9.17784352E+00 -2.61847554E+00  7.17111088E+00
  17   17   17     F    9   --   4.97632776E+01  9.14028080E+00 -2.97159549E+00  7.10663171E+00
  18   18   18     Al   13  --   1.02075030E+02  1.25671085E+01  6.69419207E+00  2.60974926E+00
  19   19   19     Al   13  --   9.58971766E+01  1.26902893E+01  6.80935327E+00  2.66061931E+00
  20   20   20     Al   13  --   9.43164140E+01  1.24749941E+01  6.93076442E+00  2.65226364E+00
  21   21   21     Al   13  --   1.11094720E+02  1.23899080E+01  5.32650866E+00  2.58838358E+00
  22   22   22     Er   68  --   1.61539309E+02  6.46097979E+01  6.16564995E+00  8.29472826E+00
  23   23   23     Er   68  --   1.57420087E+02  6.48731666E+01  6.00836514E+00  8.30729999E+00
  24   24   24     Er   68  --   1.57720031E+02  6.39181630E+01  6.57916204E+00  8.28838115E+00
------------------------------------------------------------------------------------------------
  Sum                            1.79925197E+03  3.96706992E+02 -2.42499354E-11  1.53999999E+02
```

critic2 took 14.6 s, reading the grids included, with 16 threads (AMD EPYC).

| Element | Valence | Mean N | Hirshfeld charge (e) | Bader charge (e) |
| --- | --- | --- | --- | --- |
| Er | 9 | 8.297 | +0.703 | +2.281 |
| Al | 3 | 2.628 | +0.372 | +2.529 |
| O | 6 | 6.337 | -0.337 | -1.580 |
| F | 7 | 7.173 | -0.173 | -0.818 |

The nominal charges are oxidation states that were assumed with the composition, and not calculated, so they need not be this structure's. Against them the mean Bader charges are Er +2.28 for +3 (76%), Al +2.53 for +3 (84%), O -1.58 for -2 (79%) and F -0.82 for -1 (82%).

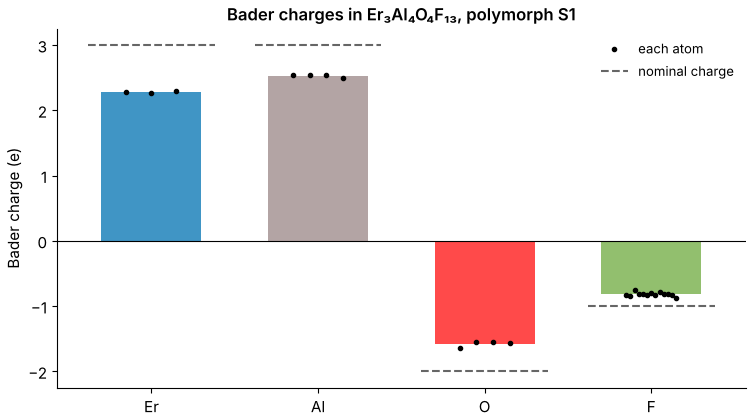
The Bader charge of each atom (dots) and each element's mean (bars), with the assumed nominal charges (dashed).

Neighbours are pairs with no third atom in the sphere that they span, and within 1.2 times either atom's nearest distance, with each distance scaled by the two covalent radii. A contact with under a fifth of the density of the densest one between the same elements is left out, as is one whose line dips twice. Along each pair's straight line the density of all electrons was interpolated, and its least value found. That lies close to the bond critical point of an unbent bond. It is low where closed shells touch, and higher where electrons are shared. Its place divides the distance into two radii.

| Pair | Distance (Å) | In the cell | Least density (e/Å³) | First radius (Å) | Second radius (Å) |
| --- | --- | --- | --- | --- | --- |
| Al4–O2 | 1.745 | 1 | 0.698 | 0.75 | 0.99 |
| Al4–O1 | 1.754 | 1 | 0.686 | 0.75 | 1.00 |
| Al2–O3 | 1.762 | 1 | 0.673 | 0.74 | 1.02 |
| Al4–O4 | 1.762 | 1 | 0.674 | 0.74 | 1.02 |
| Al3–O3 | 1.768 | 1 | 0.663 | 0.74 | 1.03 |
| Al1–O1 | 1.795 | 1 | 0.607 | 0.75 | 1.04 |
| Al2–O2 | 1.798 | 1 | 0.615 | 0.76 | 1.04 |
| Al1–O4 | 1.807 | 1 | 0.598 | 0.76 | 1.05 |
| Al3–O1 | 1.860 | 1 | 0.514 | 0.78 | 1.08 |
| Er1–O2 | 2.162 | 1 | 0.591 | 1.15 | 1.02 |
| Er2–O3 | 2.237 | 1 | 0.502 | 1.16 | 1.07 |
| Er2–O4 | 2.275 | 1 | 0.458 | 1.18 | 1.09 |
| Al4–F2 | 1.758 | 1 | 0.578 | 0.76 | 1.00 |
| Al3–F11 | 1.761 | 1 | 0.559 | 0.76 | 1.00 |
| Al1–F8 | 1.799 | 1 | 0.505 | 0.77 | 1.03 |
| Al3–F7 | 1.818 | 1 | 0.481 | 0.78 | 1.04 |
| Al1–F13 | 1.834 | 1 | 0.449 | 0.79 | 1.05 |
| Al1–F6 | 1.857 | 1 | 0.448 | 0.78 | 1.08 |
| Al2–F12 | 1.861 | 1 | 0.420 | 0.78 | 1.08 |
| Al2–F10 | 1.865 | 1 | 0.424 | 0.78 | 1.08 |
| Al3–F13 | 1.884 | 1 | 0.385 | 0.79 | 1.09 |
| Al2–F1 | 1.888 | 1 | 0.395 | 0.79 | 1.10 |
| Al2–F5 | 1.916 | 1 | 0.365 | 0.80 | 1.11 |
| Al3–F4 | 1.937 | 1 | 0.348 | 0.81 | 1.12 |
| Er1–F3 | 2.098 | 1 | 0.601 | 1.13 | 0.97 |
| Er2–F11 | 2.102 | 1 | 0.582 | 1.14 | 0.97 |
| Er3–F9 | 2.139 | 1 | 0.542 | 1.13 | 1.01 |
| Er3–F8 | 2.177 | 1 | 0.488 | 1.15 | 1.02 |
| Er3–F10 | 2.187 | 1 | 0.487 | 1.16 | 1.03 |
| Er2–F3 | 2.199 | 1 | 0.460 | 1.17 | 1.03 |
| Er3–F5 | 2.232 | 1 | 0.431 | 1.18 | 1.05 |
| Er1–F9 | 2.255 | 1 | 0.401 | 1.20 | 1.06 |
| Er3–F7 | 2.261 | 1 | 0.399 | 1.20 | 1.06 |
| Er3–F4 | 2.276 | 1 | 0.384 | 1.21 | 1.07 |
| Er1–F12 | 2.292 | 1 | 0.358 | 1.21 | 1.08 |
| Er1–F6 | 2.329 | 1 | 0.339 | 1.23 | 1.09 |
| Er1–F7 | 2.333 | 1 | 0.326 | 1.24 | 1.10 |
| Er2–F1 | 2.361 | 1 | 0.297 | 1.25 | 1.11 |
| Er1–F5 | 2.373 | 1 | 0.296 | 1.26 | 1.12 |
| Er3–F1 | 2.378 | 1 | 0.296 | 1.26 | 1.12 |
| Er2–F4 | 2.397 | 1 | 0.271 | 1.27 | 1.13 |
| Er3–F12 | 2.419 | 1 | 0.268 | 1.28 | 1.14 |
| Er2–F2 | 2.437 | 1 | 0.248 | 1.29 | 1.15 |
| Er1–F13 | 2.488 | 1 | 0.216 | 1.32 | 1.17 |
| Er2–F10 | 2.589 | 1 | 0.162 | 1.35 | 1.24 |
| Er2–F2 | 2.626 | 1 | 0.144 | 1.37 | 1.26 |

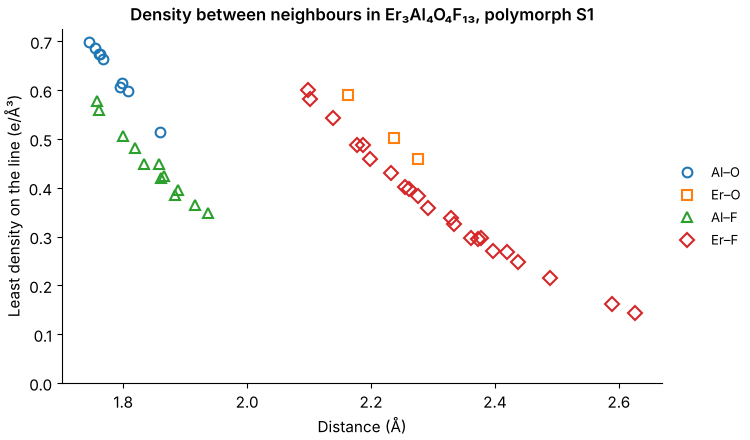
The least electron density on the straight line between each pair of neighbours, against their distance.

This is the density in e/Å³ along the densest contact of each pair of elements, against the share of the way from the first atom to the second.

| Share | Al–O, 1.75 Å | Er–O, 2.16 Å | Al–F, 1.76 Å | Er–F, 2.10 Å |
| --- | --- | --- | --- | --- |
| 0.15 | 27.4 | 67.5 | 26.9 | 75.5 |
| 0.20 | 11.8 | 19.7 | 11.5 | 22.4 |
| 0.25 | 4.81 | 8.2 | 4.63 | 9.14 |
| 0.30 | 2.04 | 4.36 | 1.92 | 4.87 |
| 0.35 | 1.03 | 2.41 | 0.924 | 2.74 |
| 0.40 | 0.726 | 1.35 | 0.614 | 1.54 |
| 0.45 | 0.717 | 0.824 | 0.591 | 0.92 |
| 0.50 | 0.858 | 0.615 | 0.72 | 0.649 |
| 0.55 | 1.12 | 0.607 | 0.984 | 0.609 |
| 0.60 | 1.53 | 0.755 | 1.43 | 0.758 |
| 0.65 | 2.12 | 1.09 | 2.14 | 1.14 |
| 0.70 | 2.96 | 1.68 | 3.26 | 1.87 |
| 0.75 | 4.13 | 2.64 | 5.01 | 3.18 |
| 0.80 | 5.58 | 4.13 | 7.55 | 5.45 |
| 0.85 | 7.59 | 6.12 | 10.8 | 8.89 |

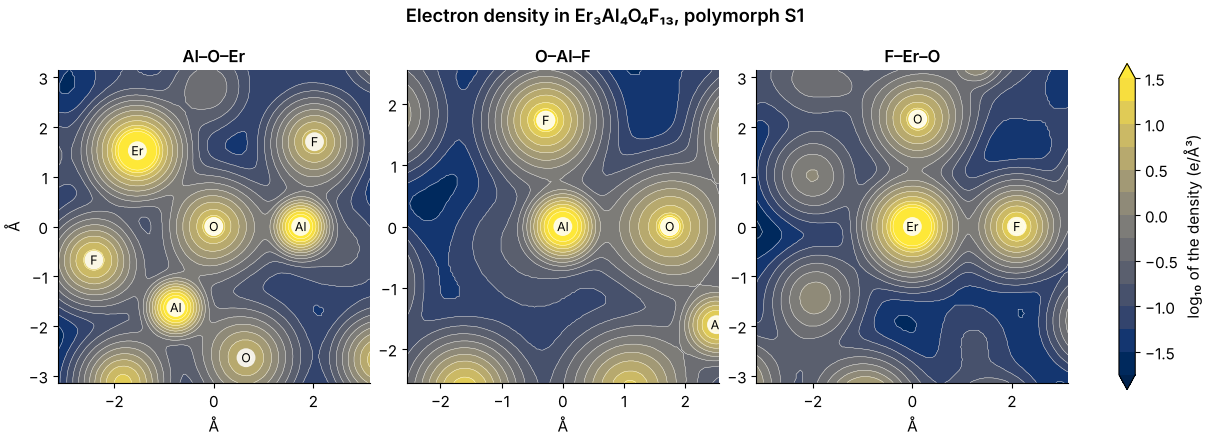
The density of all electrons in planes through Al–O–Er, O–Al–F and F–Er–O, with contours a quarter of a decade apart. Atoms within 0.35 Å of a plane are labelled.

The electron localisation function, ELF, is near 1 where electrons pair, 0.5 in a uniform gas, and near 0 between closed shells. It was found from the smooth valence orbitals on a grid of 28×48×50 points, so it is only qualitative near a nucleus, and means nothing inside the cores. These are its values along the same lines.

| Share | Al–O | Er–O | Al–F | Er–F |
| --- | --- | --- | --- | --- |
| 0.25 | 0.21 | 0.15 | 0.09 | 0.15 |
| 0.30 | 0.41 | 0.23 | 0.24 | 0.23 |
| 0.35 | 0.59 | 0.24 | 0.42 | 0.25 |
| 0.40 | 0.71 | 0.21 | 0.58 | 0.20 |
| 0.45 | 0.78 | 0.19 | 0.68 | 0.16 |
| 0.50 | 0.82 | 0.23 | 0.74 | 0.16 |
| 0.55 | 0.85 | 0.38 | 0.79 | 0.26 |
| 0.60 | 0.86 | 0.61 | 0.82 | 0.47 |
| 0.65 | 0.86 | 0.78 | 0.84 | 0.70 |
| 0.70 | 0.84 | 0.84 | 0.83 | 0.81 |
| 0.75 | 0.79 | 0.85 | 0.80 | 0.82 |

| Pair | Mean ELF where the density is least |
| --- | --- |
| Al–O | 0.75 |
| Er–O | 0.26 |
| Al–F | 0.57 |
| Er–F | 0.13 |

Only the outer shell of Al counts in this ELF, which raises it beside that element even where a bond is ionic. A high value there doesn't show covalent bonding.

Its maxima above 0.6 that lie over 0.45 Å from every nucleus mark bonding pairs, lone pairs, or the closed outer shell of an anion or a cation. One this close to a heavy atom can lie inside its core. In a void with almost no density the function is unreliable. Those over 0.5 Å beyond the nearest atom's covalent radius aren't listed. This is the highest beside each site.

| Nearest site | ELF | Fractional position | Distance (Å) | Next nearest | Its distance (Å) |
| --- | --- | --- | --- | --- | --- |
| O1 | 0.87 | 0.500 0.396 0.940 | 0.70 | Al1 | 1.12 |
| O3 | 0.87 | 0.964 0.083 0.240 | 0.69 | Al2 | 1.08 |
| O4 | 0.86 | 0.786 0.521 0.980 | 0.70 | Al1 | 1.12 |
| O2 | 0.86 | 0.036 0.250 0.360 | 0.61 | Al2 | 1.20 |
| F13 | 0.86 | 0.857 0.229 0.860 | 0.54 | Al1 | 2.00 |
| F10 | 0.86 | 0.821 0.792 0.480 | 0.53 | Al2 | 2.22 |
| F5 | 0.85 | 0.893 0.104 0.640 | 0.55 | Al2 | 2.20 |
| F7 | 0.85 | 0.536 0.167 0.720 | 0.61 | Al3 | 2.17 |
| F8 | 0.85 | 0.571 0.771 0.860 | 0.53 | Al1 | 2.09 |
| F6 | 0.85 | 0.679 0.521 0.620 | 0.57 | Al1 | 2.12 |
| F2 | 0.85 | 0.179 0.688 0.240 | 0.56 | Al4 | 2.05 |
| F12 | 0.85 | 0.536 0.146 0.400 | 0.55 | Al2 | 1.98 |
| F11 | 0.85 | 0.607 0.021 0.960 | 0.58 | Al3 | 2.07 |
| F4 | 0.85 | 0.964 0.938 0.880 | 0.54 | Al3 | 2.17 |
| F1 | 0.85 | 0.250 0.875 0.360 | 0.52 | Al2 | 2.03 |
| F9 | 0.84 | 0.214 0.604 0.740 | 0.58 | Er3 | 2.11 |
| F3 | 0.84 | 0.571 0.625 0.420 | 0.55 | F10 | 2.04 |

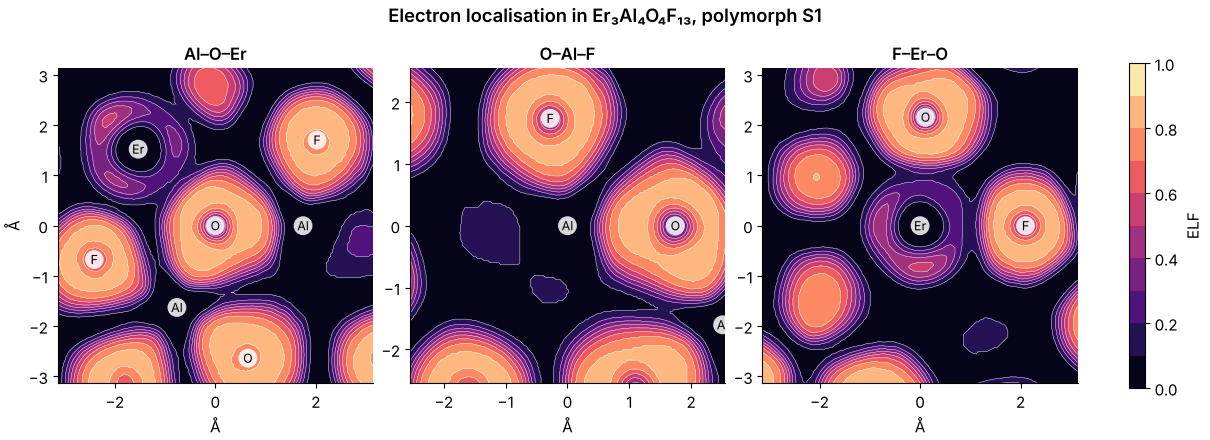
The electron localisation function of the valence electrons in planes through Al–O–Er, O–Al–F and F–Er–O. Atoms within 0.35 Å of a plane are labelled, and values inside their cores mean nothing. Any specks or ragged edges where the density is low are numerical noise.

VASP averages an electron's electrostatic energy in the smooth density over a small sphere round each nucleus. Between atoms of one element, a lower energy tends to bind the core electrons more tightly. It isn't a core level, which also feels exchange and correlation, and the true shape of the atom's own shells inside its sphere. So calculated core levels can split by more or less. These are VASP's values in eV, with the atoms in order of atomic number.

```
 average (electrostatic) potential at core
       1-119.4735       2-119.2245       3-118.8613       4-119.0134       5-118.8396
       6-118.9339       7-118.3230       8-118.5662       9-119.4031      10-118.2789
      11-119.3200      12-118.8531      13-119.0810      14-119.0905      15-118.5840
      16-118.7729      17-119.4605      18 -78.4606      19 -78.2685      20 -78.2268
      21 -77.7942      22 -37.8538      23 -37.4955      24 -38.2205
```

| Site | Energy at the core (eV) | Below the element's mean (eV) | Madelung potential of the Bader charges (V) | Of the nominal charges (V) |
| --- | --- | --- | --- | --- |
| Er1 | -37.854 | 0.00 | -22.04 | -28.44 |
| Er2 | -37.495 | -0.36 | -22.62 | -29.45 |
| Er3 | -38.221 | +0.36 | -21.66 | -27.36 |
| Al1 | -78.461 | +0.27 | -29.11 | -35.03 |
| Al2 | -78.269 | +0.08 | -28.60 | -34.76 |
| Al3 | -78.227 | +0.04 | -29.15 | -35.29 |
| Al4 | -77.794 | -0.39 | -28.48 | -35.49 |
| O1 | -119.474 | +0.33 | +23.25 | +27.13 |
| O2 | -119.225 | +0.08 | +20.91 | +25.87 |
| O3 | -118.861 | -0.28 | +21.08 | +25.71 |
| O4 | -119.013 | -0.13 | +20.62 | +25.25 |
| F1 | -118.840 | -0.05 | +10.28 | +12.62 |
| F2 | -118.934 | +0.05 | +10.28 | +12.22 |
| F3 | -118.323 | -0.56 | +7.74 | +10.73 |
| F4 | -118.566 | -0.32 | +9.27 | +11.58 |
| F5 | -119.403 | +0.52 | +10.42 | +13.27 |
| F6 | -118.279 | -0.61 | +9.07 | +11.21 |
| F7 | -119.320 | +0.43 | +10.48 | +13.35 |
| F8 | -118.853 | -0.03 | +9.97 | +12.27 |
| F9 | -119.081 | +0.20 | +9.59 | +12.65 |
| F10 | -119.091 | +0.21 | +10.17 | +12.87 |
| F11 | -118.584 | -0.30 | +9.71 | +11.80 |
| F12 | -118.773 | -0.11 | +10.35 | +12.60 |
| F13 | -119.460 | +0.58 | +12.24 | +13.95 |

The Madelung potentials are Ewald sums over point charges at the other nuclei. A higher one binds electrons more tightly, but it leaves out the atom's own charge and the shapes of its neighbours, so it need not follow small shifts. Their energy, E = ½ Σ qV, is -14.27 eV per atom with the Bader charges and -21.80 with the nominal ones.

## Elastic constants of Er3Al4O4F13, polymorph S1

The elastic tensor says how hard the crystal is to deform in each way, and so whether it is mechanically stable, how stiff a polycrystal or a film of it would be, and how fast sound travels in it. It is found here by straining the cell a little, relaxing the atoms and reading the stress.

### The set-up

The calculations are in VASP, with the projector augmented-wave method, plane waves up to 600 eV and r²SCAN+rVV10. The cell has 24 atoms, and its k-mesh is 4×3×2, centred on Γ. There is no spin polarisation or spin–orbit coupling. The 4f electrons of Er are frozen in the core, as in the trivalent ion, so any moment of theirs, its coupling to strain and any change of valence are left out. Every distorted cell keeps that mesh and the same Fourier grids, of which the finer is 96×144×180, so that the errors of the grids cancel between cells. VASP calculates one fixed geometry at a time, which is called a point, and a quasi-Newton optimiser outside it moves the atoms between points, with a first guess at the curvatures that it corrects as it goes. The first point of a run starts from rough orbitals in PBE.

These settings move the minimum a little, so the cell was relaxed again, from where an earlier relaxation had ended, and then the atoms alone. The points' volumes were 266.62, 266.58, 266.58, 266.58, 266.58, 266.58, 266.58 and 266.58 Å³. A soft crystal's stress depends strongly on where its atoms sit, so the limit on forces is 3 meV/Å, or 6 after eight points. VASP's input for the last of these points was:

```
ENCUT = 600
PREC = Normal
LASPH = True
GGA_COMPAT = False
LMAXMIX = 6
LREAL = False
ISIF = 2
ALGO = Normal
EDIFF = 1.2e-06
NELM = 100
NELMIN = 14
NBANDS = 99
ISMEAR = 0
SIGMA = 0.03
NGXF = 96
NGYF = 144
NGZF = 180
NGX = 30
NGY = 48
NGZ = 54
AMIX = 0.4
AMIX_MAG = 0.6
BMIX_MAG = 0.3
AMIN = 0.1
METAGGA = R2SCAN
LUSE_VDW = True
IVDW_NL = 2
BPARAM = 11.95
CPARAM = 0.0093
```

At the first point the electrons settled in these cycles, whose columns are the step, the energy in eV, its change, the change of the band energy, the number of evaluations, and the residuals of the orbitals and of the density:

```
DAV:   1    -0.283055335146E+03   -0.28306E+03   -0.48664E+00  5248   0.199E+01    0.375E+00
DAV:   2    -0.282976900786E+03    0.78434E-01   -0.54589E-01  5264   0.689E+00    0.258E+00
DAV:   3    -0.282973196652E+03    0.37041E-02   -0.18685E-01  5416   0.303E+00    0.164E+00
DAV:   4    -0.282970657201E+03    0.25395E-02   -0.55958E-02  5272   0.207E+00    0.723E-01
DAV:   5    -0.282969005228E+03    0.16520E-02   -0.66398E-03  5312   0.620E-01    0.240E-01
DAV:   6    -0.282968923911E+03    0.81318E-04   -0.23169E-03  5336   0.366E-01    0.117E-01
DAV:   7    -0.282968901610E+03    0.22301E-04   -0.29418E-04  5264   0.132E-01    0.439E-02
DAV:   8    -0.282968898819E+03    0.27909E-05   -0.24661E-05  4912   0.508E-02    0.263E-02
DAV:   9    -0.282968898662E+03    0.15724E-06   -0.97159E-06  3680   0.264E-02
```

For each point the next listing has VASP's last cycle, its energy in eV and its stress, and then the largest force. The stress is in kbar, in the order xx, yy, zz, xy, yz, zx, and is positive in compression. Below, stresses are multiplied by −0.1, to be in GPa and positive in tension, and are put in the order xx, yy, zz, yz, xz, xy.

```
point 1
DAV:   9    -0.282968898662E+03    0.15724E-06   -0.97159E-06  3680   0.264E-02
   1 F= -.28296890E+03 E0= -.28296890E+03  d E =-.339737E-14
  in kB      -3.04221    -2.43811    -2.63501    -0.31638    -0.18170    -0.30112
  largest force 23.9 meV/Å
point 2
DAV:  11    -0.282969402053E+03   -0.16403E-06   -0.29854E-06  2424   0.148E-02
   1 F= -.28296940E+03 E0= -.28296940E+03  d E =-.719220E-19
  in kB      -3.25617    -3.19211    -3.15360     0.01150    -0.01741     0.11144
  largest force 8.0 meV/Å
point 3
DAV:   5    -0.282969402222E+03   -0.18003E-07   -0.18537E-07  1904   0.599E-03
   1 F= -.28296940E+03 E0= -.28296940E+03  d E =-.684653E-12
  in kB      -3.24022    -3.17300    -3.13539     0.00943    -0.01805     0.11235
  largest force 7.0 meV/Å
point 4
DAV:   7    -0.282969416311E+03   -0.21382E-06   -0.99290E-07  1928   0.134E-02
   1 F= -.28296942E+03 E0= -.28296942E+03  d E =-.270628E-26
  in kB      -3.39626    -3.25962    -3.35985    -0.04702    -0.08169     0.11831
  largest force 7.9 meV/Å
point 5
DAV:   6    -0.282969412721E+03   -0.67619E-07   -0.25545E-06  2368   0.232E-02
   1 F= -.28296941E+03 E0= -.28296941E+03  d E =-.319358E-25
  in kB      -3.27815    -3.20763    -3.21158    -0.05225     0.00083     0.11256
  largest force 10.2 meV/Å
point 6
DAV:   7    -0.282969409867E+03    0.42029E-06   -0.78112E-07  1968   0.146E-02
   1 F= -.28296941E+03 E0= -.28296941E+03  d E =-.901860E-25
  in kB      -3.34831    -3.22262    -3.28950    -0.02121    -0.09326     0.14323
  largest force 5.9 meV/Å
point 7
DAV:  14    -0.282969415017E+03   -0.14335E-07   -0.11925E-07  1568   0.490E-03
   1 F= -.28296942E+03 E0= -.28296942E+03  d E =-.261372E-24
  in kB      -3.34623    -3.19623    -3.30400    -0.02975    -0.06110     0.09137
  largest force 2.9 meV/Å
point 8
DAV:  14    -0.282969415061E+03   -0.29959E-08   -0.13480E-08  1568   0.174E-03
   1 F= -.28296942E+03 E0= -.28296942E+03  d E =-.318470E-24
  in kB      -3.34781    -3.19613    -3.30411    -0.02972    -0.06106     0.09066
  largest force 3.2 meV/Å
```

The last point's cell, and its atoms' positions in Å and forces in eV/Å, follow. The atoms are in the order 4 O, 13 F, 4 Al and 3 Er.

```
  volume of cell :      266.58
      direct lattice vectors                 reciprocal lattice vectors
     4.726860245 -0.001710619  0.000378855     0.211559070 -0.007738840 -0.061754965
     0.262269763  7.187776311 -0.002258967     0.000052358  0.139115281 -0.025121434
     2.342000438  1.415903784  7.845749471    -0.000010201  0.000040428  0.127453298

 POSITION                                       TOTAL-FORCE (eV/Angst)
 -----------------------------------------------------------------------------------
      4.05371      4.02372      7.67038        -0.000480      0.000406     -0.000907
      1.30518      2.84196      2.62053        -0.000315      0.000233     -0.000321
      4.83939      0.77097      1.28549        -0.000190     -0.000275     -0.000006
      4.05113      4.00703      0.43636        -0.000374      0.000049      0.000278
      2.49679      7.26884      2.84118         0.000062      0.000084     -0.000073
      1.41341      5.18983      1.35845        -0.000467      0.000132     -0.000170
      3.44834      4.80310      3.06031         0.000005      0.000378     -0.000039
      2.63073      7.86964      7.09769        -0.000005     -0.000355     -0.000390
      6.09555      1.40125      4.67679        -0.000218      0.000250     -0.000313
      5.08799      4.20783      5.13469         0.000738      0.000219     -0.000290
      3.67400      2.16103      5.80052        -0.000340      0.000199     -0.000009
      4.83604      6.36289      6.39545         0.001091      0.000281     -0.000275
      2.41595      5.43926      5.49840         0.002034     -0.001093      0.002234
      4.95128      6.78496      3.57625         0.000403      0.000172      0.000255
      2.36046      0.02937      0.06457        -0.000465     -0.000465     -0.000351
      3.81467      1.86423      3.52225         0.000126      0.000191     -0.000055
      6.51467      3.23727      6.73911        -0.001256     -0.000786      0.000853
      5.48809      4.75241      6.86803        -0.000349      0.000238     -0.000100
      5.42310      1.17186      2.89813        -0.000014     -0.000005      0.000011
      3.23824      2.35604      7.55516         0.000004     -0.000056      0.000118
      0.89726      3.53427      1.07146         0.000109      0.000048     -0.000392
      2.43294      3.49385      4.34718         0.000169      0.000007     -0.000110
      3.87206      6.09103      1.32521         0.000104      0.000012      0.000082
      3.40404      7.28492      5.03992        -0.000371      0.000138     -0.000027
 -----------------------------------------------------------------------------------
    total drift:                                0.000097      0.000854     -0.000355
```

This is the unstrained structure of polymorph S1. Reduced by its symmetry, with the conventional cell in Å and degrees and one atom of each site, it is:

```
P1; a 4.727, b 7.193, c 8.309, α 79.6, β 73.6, γ 87.9
Er 0.219 0.377 0.554
Er 0.690 0.814 0.169
Er 0.353 0.887 0.643
Al 0.700 0.489 0.875
Al 0.959 0.091 0.369
Al 0.200 0.138 0.963
Al 0.096 0.465 0.137
O 0.353 0.367 0.978
O 0.092 0.330 0.334
O 0.938 0.075 0.164
O 0.799 0.547 0.056
F 0.297 0.940 0.362
F 0.175 0.688 0.173
F 0.503 0.591 0.390
F 0.057 0.917 0.905
F 0.990 0.078 0.596
F 0.727 0.457 0.655
F 0.402 0.155 0.739
F 0.579 0.725 0.815
F 0.129 0.619 0.701
F 0.774 0.854 0.456
F 0.495 0.003 0.008
F 0.575 0.171 0.449
F 0.937 0.281 0.859
Er has 7 or 8 O/F at 2.10–2.49 Å; Al has 4 to 6 O/F at 1.75–1.94 Å.
```

Tensors and directions refer to the frame that has x along a and y in the plane of a and b. In it the conventional cell's vectors, in Å, are:

```
a = 4.7269 -0.0017 0.0004
b = 0.2623 7.1878 -0.0023
c = 2.3420 1.4159 7.8457
```

### The strained cells

Hooke's law in Voigt's notation is σ = C ε, where the indices 1 to 6 stand for xx, yy, zz, yz, xz and xy, and a shear is the engineering strain, twice the tensor's entry. The symmetry of this cell leaves 21 independent constants. Each strain gives six stresses, and 6 strains fix them all. Each is taken with both signs, and half the difference of the two stresses is used, which cancels the stress at rest and the term of second order. In each run the first point has the atoms carried along by the strain, and the later ones relax them at a fixed cell. The last geometry is calculated again, from its own orbitals, since the stress settles later than the energy. The forces' change between such repeats is their noise, and can take them a little over the limit.

Strain 1 is ε₁ = 1%.

```
point 1
DAV:   9    -0.282950285234E+03   -0.60002E-06   -0.84529E-06  3792   0.199E-02
   1 F= -.28295029E+03 E0= -.28295029E+03  d E =-.551569E-15
  in kB     -26.14610   -13.94867   -13.33648     1.42964     0.33469    -1.06417
  largest force 184.7 meV/Å
point 2
DAV:  11    -0.282958876903E+03    0.10915E-05   -0.17305E-06  2344   0.166E-02
   1 F= -.28295888E+03 E0= -.28295888E+03  d E =-.411897E-19
  in kB     -15.58909    -9.99436    -8.98794     2.51247     1.54696    -1.05224
  largest force 23.4 meV/Å
point 3
DAV:  12    -0.282958765369E+03   -0.37520E-06   -0.64243E-07  1904   0.144E-02
   1 F= -.28295877E+03 E0= -.28295877E+03  d E =-.958199E-26
  in kB     -14.70638    -9.47077    -7.86412     2.68640     1.91203    -1.23895
  largest force 10.6 meV/Å
point 4
DAV:  11    -0.282958948361E+03   -0.11964E-06   -0.83320E-07  1904   0.118E-02
   1 F= -.28295895E+03 E0= -.28295895E+03  d E =-.385451E-24
  in kB     -15.65269    -9.94062    -8.78871     2.62642     1.58398    -1.11071
  largest force 5.2 meV/Å
point 5
DAV:  14    -0.282958936720E+03   -0.11984E-07   -0.13521E-07  1568   0.578E-03
   1 F= -.28295894E+03 E0= -.28295894E+03  d E =-.347117E-24
  in kB     -15.87682    -9.94462    -8.68648     2.69342     1.35280    -1.13329
  largest force 12.9 meV/Å
point 6
DAV:  14    -0.282958975330E+03   -0.16127E-07   -0.13021E-07  1568   0.500E-03
   1 F= -.28295898E+03 E0= -.28295898E+03  d E =-.480810E-24
  in kB     -15.79148   -10.12890    -8.77390     2.56266     1.47260    -1.15937
  largest force 3.5 meV/Å
point 7
DAV:  14    -0.282958974816E+03   -0.95897E-08   -0.95641E-08  1560   0.442E-03
   1 F= -.28295897E+03 E0= -.28295897E+03  d E =-.591097E-24
  in kB     -15.79831   -10.05116    -8.78269     2.62339     1.45234    -1.14703
  largest force 1.7 meV/Å
point 8
DAV:  14    -0.282958974876E+03    0.12624E-08   -0.88891E-09  1560   0.145E-03
   1 F= -.28295897E+03 E0= -.28295897E+03  d E =-.618996E-24
  in kB     -15.79796   -10.05147    -8.78247     2.62351     1.45192    -1.14699
  largest force 1.7 meV/Å
```

The last point's cell, positions and forces are:

```
  volume of cell :      269.24
      direct lattice vectors                 reciprocal lattice vectors
     4.774128800 -0.001710600  0.000378900     0.209464429 -0.007738841 -0.061754964
     0.264892500  7.187776300 -0.002259000     0.000051840  0.139115281 -0.025121434
     2.365420400  1.415903800  7.845749500    -0.000010101  0.000040429  0.127453298

 POSITION                                       TOTAL-FORCE (eV/Angst)
 -----------------------------------------------------------------------------------
      4.08956      4.02533      7.67928        -0.000505      0.000112      0.000235
      1.30802      2.83853      2.62022        -0.000068     -0.000559     -0.000192
      4.89260      0.76666      1.28888        -0.000228     -0.000082     -0.000222
      4.09246      4.00979      0.42937         0.000307     -0.000158      0.000062
      2.51799      7.26481      2.84403         0.000367     -0.000664     -0.000123
      1.40729      5.18771      1.36329         0.000944     -0.000314     -0.000425
      3.48890      4.78615      3.04245         0.000481     -0.000588     -0.000967
      2.66309      7.87478      7.09676         0.000149      0.000645      0.000420
      6.16374      1.39842      4.67615         0.000222     -0.000314      0.000909
      5.16794      4.20812      5.14492        -0.000323      0.000029     -0.000208
      3.69905      2.17806      5.80149         0.000065      0.000996      0.000517
      4.88542      6.35642      6.39398         0.000799      0.001250      0.000836
      2.46668      5.44564      5.46408         0.000099      0.000119      0.000365
      4.99594      6.78419      3.57535        -0.000382     -0.000522     -0.000414
      2.37619      0.02826      0.06567        -0.000688      0.000869     -0.000393
      3.85771      1.86050      3.52571        -0.000008     -0.000648      0.000474
      6.58437      3.24379      6.75524        -0.000726     -0.000025     -0.000968
      5.53056      4.74388      6.88177        -0.000350     -0.000293      0.000261
      5.47747      1.16646      2.90393        -0.000037     -0.000191      0.000094
      3.27084      2.35700      7.55918        -0.000209     -0.000039      0.000129
      0.89069      3.53548      1.07229        -0.000395      0.000001     -0.000045
      2.44659      3.49767      4.33736         0.000265     -0.000177     -0.000109
      3.91168      6.09720      1.32218        -0.000154      0.000178     -0.000174
      3.44770      7.29268      5.03992         0.000375      0.000372     -0.000064
 -----------------------------------------------------------------------------------
    total drift:                                0.000246      0.001670     -0.000578
```

Strain 1 reversed is ε₁ = −1%.

```
point 1
DAV:   9    -0.282949377458E+03    0.11730E-05   -0.65585E-06  3264   0.224E-02
   1 F= -.28294938E+03 E0= -.28294938E+03  d E =-.605805E-17
  in kB      20.82748     8.24368     7.29957    -1.78707    -0.49386     1.28982
  largest force 204.9 meV/Å
point 2
DAV:  11    -0.282957969552E+03    0.55968E-06   -0.43963E-06  3048   0.465E-02
   1 F= -.28295797E+03 E0= -.28295797E+03  d E =-.198979E-29
  in kB      10.21745     4.15279     3.00153    -2.57591    -1.72532     1.39744
  largest force 21.1 meV/Å
point 3
DAV:  11    -0.282958067731E+03   -0.15192E-06   -0.15942E-06  1984   0.186E-02
   1 F= -.28295807E+03 E0= -.28295807E+03  d E =-.176230E-15
  in kB       9.56326     3.96353     2.46467    -2.62051    -2.08111     1.24156
  largest force 10.0 meV/Å
point 4
DAV:   7    -0.282958155759E+03   -0.17525E-06   -0.63037E-06  3448   0.270E-02
   1 F= -.28295816E+03 E0= -.28295816E+03  d E =-.325205E-11
  in kB       9.94631     4.11528     2.77951    -2.63932    -1.83655     1.19324
  largest force 8.8 meV/Å
point 5
DAV:  14    -0.282958131974E+03   -0.86038E-08   -0.72633E-08  1568   0.410E-03
   1 F= -.28295813E+03 E0= -.28295813E+03  d E =-.685278E-28
  in kB       9.97664     4.13954     2.69978    -2.61808    -1.94323     1.27817
  largest force 5.2 meV/Å
point 6
DAV:  14    -0.282958152987E+03   -0.12700E-07   -0.86644E-08  1568   0.426E-03
   1 F= -.28295815E+03 E0= -.28295815E+03  d E =-.138073E-25
  in kB      10.00904     4.19531     2.75942    -2.61228    -1.89570     1.24134
  largest force 1.9 meV/Å
point 7
DAV:  14    -0.282958153027E+03   -0.27649E-08   -0.10302E-08  1568   0.150E-03
   1 F= -.28295815E+03 E0= -.28295815E+03  d E =-.104790E-24
  in kB      10.00776     4.19472     2.75896    -2.61247    -1.89568     1.24110
  largest force 2.3 meV/Å
```

The last point's cell, positions and forces are:

```
  volume of cell :      263.91
      direct lattice vectors                 reciprocal lattice vectors
     4.679591600 -0.001710600  0.000378900     0.213696033 -0.007738841 -0.061754964
     0.259647100  7.187776300 -0.002259000     0.000052887  0.139115281 -0.025121434
     2.318580400  1.415903800  7.845749500    -0.000010305  0.000040429  0.127453298

 POSITION                                       TOTAL-FORCE (eV/Angst)
 -----------------------------------------------------------------------------------
      4.01607      4.02160      7.66020        -0.000610      0.000305     -0.000354
      1.30321      2.84662      2.61998        -0.000170     -0.000007     -0.000058
      4.78666      0.77504      1.28203         0.000130     -0.000132      0.000331
      4.00730      4.00288      0.44535        -0.000300      0.000177      0.000129
      2.47816      7.27631      2.83547        -0.000118     -0.000907      0.000493
      1.41472      5.19270      1.35380        -0.000455      0.000181      0.000955
      3.40266      4.82741      3.08111         0.001011     -0.001063     -0.001415
      2.59814      7.86298      7.09763         0.000176      0.000211      0.000369
      6.02984      1.40543      4.67620         0.000053     -0.000291     -0.000193
      5.00938      4.20714      5.12422         0.000512      0.000429     -0.000279
      3.64859      2.14256      5.79905        -0.000286      0.000991      0.000143
      4.78522      6.36818      6.39752         0.000897      0.000514      0.000055
      2.36821      5.43000      5.53579         0.001057      0.000190     -0.002001
      4.91039      6.78719      3.57950        -0.000440     -0.000430      0.000030
      2.34398      0.02911      0.06310        -0.000385      0.000408      0.000179
      3.77384      1.86935      3.51813         0.000077     -0.000297      0.000216
      6.44305      3.22803      6.72427        -0.000784     -0.000384      0.000863
      5.44538      4.75986      6.85526        -0.000046      0.000156     -0.000007
      5.37041      1.17834      2.89154        -0.000201     -0.000016      0.000173
      3.20499      2.35399      7.55042        -0.000081      0.000046      0.000056
      0.90292      3.53266      1.06975        -0.000077      0.000078      0.000388
      2.42082      3.48965      4.35682        -0.000102     -0.000007     -0.000205
      3.83363      6.08532      1.32780         0.000006     -0.000241      0.000191
      3.36002      7.27521      5.03859         0.000136      0.000089     -0.000059
 -----------------------------------------------------------------------------------
    total drift:                               -0.000040     -0.000472      0.000810
```

Strain 2 is ε₂ = 1%.

```
point 1
DAV:   9    -0.282946452486E+03   -0.62778E-06   -0.79755E-06  3528   0.216E-02
   1 F= -.28294645E+03 E0= -.28294645E+03  d E =-.108295E-11
  in kB     -14.02644   -31.13831   -14.08379    -1.71345    -0.01804     0.14300
  largest force 185.0 meV/Å
point 2
DAV:  11    -0.282954254192E+03   -0.61204E-06   -0.90633E-06  4072   0.221E-02
   1 F= -.28295425E+03 E0= -.28295425E+03  d E =-.148498E-20
  in kB     -10.37046   -21.61087   -11.79141    -0.55117     0.12700    -0.01833
  largest force 10.8 meV/Å
point 3
DAV:   7    -0.282954235057E+03   -0.49686E-07   -0.67824E-06  3568   0.270E-02
   1 F= -.28295424E+03 E0= -.28295424E+03  d E =-.915437E-22
  in kB     -10.01998   -21.51040   -11.32620    -0.55188     0.27301    -0.21215
  largest force 9.5 meV/Å
point 4
DAV:   7    -0.282954289452E+03    0.67722E-06   -0.25087E-06  2672   0.191E-02
   1 F= -.28295429E+03 E0= -.28295429E+03  d E =-.145201E-20
  in kB     -10.15706   -21.74261   -11.47021    -0.55239     0.14565    -0.15754
  largest force 3.6 meV/Å
point 5
DAV:  14    -0.282954302386E+03   -0.22117E-07   -0.16921E-07  1568   0.562E-03
   1 F= -.28295430E+03 E0= -.28295430E+03  d E =-.221823E-19
  in kB     -10.23645   -21.91072   -11.53498    -0.55612     0.19888    -0.12182
  largest force 1.8 meV/Å
point 6
DAV:  14    -0.282954302462E+03   -0.52441E-08   -0.18128E-08  1568   0.201E-03
   1 F= -.28295430E+03 E0= -.28295430E+03  d E =-.646231E-19
  in kB     -10.23707   -21.91260   -11.53533    -0.55663     0.19894    -0.12102
  largest force 1.6 meV/Å
```

The last point's cell, positions and forces are:

```
  volume of cell :      269.24
      direct lattice vectors                 reciprocal lattice vectors
     4.726860200 -0.001727700  0.000378900     0.211559073 -0.007662219 -0.061754964
     0.262269800  7.259654100 -0.002259000     0.000052358  0.137737901 -0.025121433
     2.342000400  1.430062800  7.845749500    -0.000010202  0.000040028  0.127453298

 POSITION                                       TOTAL-FORCE (eV/Angst)
 -----------------------------------------------------------------------------------
      4.05693      4.06014      7.67917         0.000140     -0.000252      0.000521
      1.30015      2.86432      2.61801         0.000158      0.000569     -0.000150
      4.84067      0.76892      1.28918         0.000133     -0.000193      0.000368
      4.05618      4.05399      0.42479         0.000237      0.000338      0.000011
      2.49353      7.33918      2.84834         0.000003      0.001075     -0.000759
      1.41116      5.23037      1.36279         0.000031     -0.000134     -0.000191
      3.45930      4.83870      3.04435         0.000988     -0.000915     -0.000308
      2.62752      7.95633      7.10050        -0.000258     -0.000154      0.000044
      6.09677      1.42393      4.67394         0.000208      0.000403     -0.000582
      5.09586      4.24300      5.13777        -0.000049     -0.000783     -0.000427
      3.66813      2.18615      5.80510        -0.000238     -0.001254      0.000047
      4.82636      6.40808      6.39242        -0.000641     -0.000506     -0.000241
      2.42543      5.49464      5.47023        -0.000997     -0.000358      0.000947
      4.94219      6.86921      3.58550         0.000477      0.000957      0.000186
      2.35664      0.02703      0.06877         0.000176     -0.000063      0.000495
      3.81101      1.88119      3.52353         0.000232      0.001240     -0.000916
      6.52068      3.28151      6.74663         0.000325     -0.000353     -0.000029
      5.48530      4.79694      6.86865        -0.000188      0.000146      0.000166
      5.42051      1.18746      2.90040         0.000081     -0.000087      0.000093
      3.24188      2.38766      7.56090        -0.000074      0.000045      0.000194
      0.89649      3.57222      1.07160        -0.000265      0.000402      0.000154
      2.44090      3.52937      4.33918        -0.000031      0.000247      0.000312
      3.87774      6.15208      1.32317         0.000098     -0.000080      0.000281
      3.39368      7.36459      5.04860        -0.000546     -0.000287     -0.000216
 -----------------------------------------------------------------------------------
    total drift:                               -0.000276     -0.000389      0.000671
```

Strain 2 reversed is ε₂ = −1%.

```
point 1
DAV:   9    -0.282944181938E+03    0.11402E-05   -0.76145E-06  3576   0.205E-02
   1 F= -.28294418E+03 E0= -.28294418E+03  d E =-.101470E-18
  in kB       8.05072    26.85565     8.05026     1.93256    -0.05307     0.00579
  largest force 206.7 meV/Å
point 2
DAV:  12    -0.282952889745E+03    0.54311E-06   -0.11468E-06  2000   0.223E-02
   1 F= -.28295289E+03 E0= -.28295289E+03  d E =-.940310E-28
  in kB       3.91234    15.68383     5.32308     0.71806    -0.43975     0.25480
  largest force 17.1 meV/Å
point 3
DAV:  10    -0.282953014961E+03    0.84990E-07   -0.24573E-06  2080   0.180E-02
   1 F= -.28295301E+03 E0= -.28295301E+03  d E =-.780565E-19
  in kB       4.10727    16.01006     5.39042     0.72663    -0.33332     0.26751
  largest force 21.3 meV/Å
point 4
DAV:   7    -0.282953002220E+03    0.67830E-06   -0.75027E-06  3936   0.241E-02
   1 F= -.28295300E+03 E0= -.28295300E+03  d E =-.102467E-13
  in kB       4.00179    15.88124     5.30415     0.67049    -0.43610     0.38685
  largest force 2.9 meV/Å
point 5
DAV:  14    -0.282952986817E+03   -0.12586E-07   -0.15571E-07  1592   0.587E-03
   1 F= -.28295299E+03 E0= -.28295299E+03  d E =-.109040E-11
  in kB       3.84363    15.75848     5.07741     0.67967    -0.56422     0.40320
  largest force 12.1 meV/Å
point 6
DAV:  14    -0.282953008364E+03   -0.11287E-07   -0.91108E-08  1568   0.433E-03
   1 F= -.28295301E+03 E0= -.28295301E+03  d E =-.124213E-11
  in kB       3.91687    15.80273     5.18920     0.68013    -0.46774     0.36839
  largest force 4.7 meV/Å
point 7
DAV:  14    -0.282953017816E+03   -0.18585E-07   -0.11134E-07  1568   0.459E-03
   1 F= -.28295302E+03 E0= -.28295302E+03  d E =-.112422E-11
  in kB       3.88421    15.82856     5.13934     0.69719    -0.52002     0.35418
  largest force 4.0 meV/Å
point 8
DAV:  14    -0.282952980616E+03   -0.30783E-07   -0.24050E-07  1568   0.740E-03
   1 F= -.28295298E+03 E0= -.28295298E+03  d E =-.899984E-12
  in kB       3.84498    15.99676     5.07102     0.75554    -0.61897     0.26785
  largest force 12.8 meV/Å
point 9
DAV:  14    -0.282953023398E+03   -0.46693E-08   -0.46119E-08  1568   0.314E-03
   1 F= -.28295302E+03 E0= -.28295302E+03  d E =-.120166E-11
  in kB       3.90004    15.88729     5.13285     0.70850    -0.51908     0.34327
  largest force 2.4 meV/Å
point 10
DAV:  14    -0.282953023421E+03    0.10077E-08   -0.55396E-09  1568   0.108E-03
   1 F= -.28295302E+03 E0= -.28295302E+03  d E =-.119573E-11
  in kB       3.90033    15.88762     5.13350     0.70857    -0.51888     0.34350
  largest force 2.2 meV/Å
```

The last point's cell, positions and forces are:

```
  volume of cell :      263.91
      direct lattice vectors                 reciprocal lattice vectors
     4.726860200 -0.001693500  0.000378900     0.211559073 -0.007817011 -0.061754964
     0.262269800  7.115898500 -0.002259000     0.000052358  0.140520486 -0.025121435
     2.342000400  1.401744800  7.845749500    -0.000010202  0.000040837  0.127453298

 POSITION                                       TOTAL-FORCE (eV/Angst)
 -----------------------------------------------------------------------------------
      4.04964      3.98793      7.65975        -0.000234      0.000136      0.000347
      1.31071      2.82083      2.62284        -0.000172     -0.000345     -0.000178
      4.83861      0.77406      1.28115        -0.000191      0.000026     -0.000212
      4.04461      3.95869      0.44979        -0.000075      0.000118     -0.000541
      2.50093      7.20149      2.83228        -0.000098     -0.000742      0.000719
      1.41482      5.14911      1.35327        -0.000060      0.000067      0.000435
      3.43372      4.77353      3.08067         0.001210     -0.001345     -0.001292
      2.63407      7.78037      7.09485        -0.000411      0.000557     -0.000064
      6.09510      1.37764      4.67920         0.000021      0.000011      0.000615
      5.08079      4.17264      5.13099        -0.000239      0.000158      0.000643
      3.67916      2.13423      5.79566        -0.000062      0.000616      0.000545
      4.84666      6.31757      6.39733         0.000205      0.000439      0.000076
      2.40713      5.38179      5.53089         0.000579      0.000426     -0.001293
      4.96217      6.70175      3.56667        -0.000271     -0.000418      0.000143
      2.36461      0.03183      0.06040        -0.000191      0.000047     -0.000051
      3.81931      1.84872      3.52045        -0.000042     -0.000236      0.000627
      6.50734      3.19126      6.73227         0.000204      0.000197     -0.000244
      5.49151      4.70784      6.86746        -0.000047     -0.000010     -0.000058
      5.42581      1.15752      2.89537        -0.000071      0.000044     -0.000075
      3.23501      2.32416      7.54876        -0.000074      0.000049     -0.000093
      0.89769      3.49572      1.07060         0.000010      0.000041     -0.000073
      2.42498      3.45739      4.35580        -0.000008      0.000133      0.000058
      3.86704      6.03050      1.32724        -0.000008     -0.000020      0.000037
      3.41360      7.20151      5.02983         0.000027      0.000049     -0.000070
 -----------------------------------------------------------------------------------
    total drift:                                0.002531     -0.000969      0.000758
```

Strain 3 is ε₃ = 1%.

```
point 1
DAV:   9    -0.282944902793E+03   -0.41458E-06   -0.50286E-06  3104   0.165E-02
   1 F= -.28294490E+03 E0= -.28294490E+03  d E =-.207744E-12
  in kB     -13.30698   -14.00182   -32.77377     0.92141     0.15535     0.37223
  largest force 225.7 meV/Å
point 2
DAV:  11    -0.282954186881E+03    0.79108E-06   -0.42211E-06  2968   0.482E-02
   1 F= -.28295419E+03 E0= -.28295419E+03  d E =-.113702E-23
  in kB      -8.67298   -11.15842   -21.32906     1.02715     0.95606    -0.64403
  largest force 27.1 meV/Å
point 3
DAV:  11    -0.282954054920E+03   -0.37922E-06   -0.29016E-06  2352   0.142E-02
   1 F= -.28295405E+03 E0= -.28295405E+03  d E =-.539437E-22
  in kB      -7.96208   -10.90502   -20.27798     1.18399     1.25308    -0.92127
  largest force 8.5 meV/Å
point 4
DAV:  10    -0.282954286568E+03    0.37180E-06   -0.96413E-06  3824   0.247E-02
   1 F= -.28295429E+03 E0= -.28295429E+03  d E =-.132286E-20
  in kB      -8.56678   -11.17337   -21.32576     1.18075     0.94465    -0.74481
  largest force 5.1 meV/Å
point 5
DAV:  14    -0.282954295019E+03   -0.78853E-08   -0.71171E-08  1568   0.403E-03
   1 F= -.28295430E+03 E0= -.28295430E+03  d E =-.204548E-20
  in kB      -8.53731   -11.27550   -21.38196     1.25616     0.82539    -0.71970
  largest force 6.6 meV/Å
point 6
DAV:  14    -0.282954306549E+03   -0.70304E-08   -0.63647E-08  1568   0.307E-03
   1 F= -.28295431E+03 E0= -.28295431E+03  d E =-.388824E-23
  in kB      -8.58973   -11.32276   -21.36430     1.19037     0.87652    -0.69704
  largest force 1.4 meV/Å
point 7
DAV:  14    -0.282954306580E+03   -0.61300E-09   -0.71665E-09  1568   0.119E-03
   1 F= -.28295431E+03 E0= -.28295431E+03  d E =-.609710E-23
  in kB      -8.59020   -11.32296   -21.36457     1.19018     0.87654    -0.69689
  largest force 1.5 meV/Å
```

The last point's cell, positions and forces are:

```
  volume of cell :      269.24
      direct lattice vectors                 reciprocal lattice vectors
     4.726860200 -0.001710600  0.000382700     0.211559073 -0.007738841 -0.061143529
     0.262269800  7.187776300 -0.002281600     0.000052358  0.139115281 -0.024872707
     2.342000400  1.415903800  7.924207000    -0.000010202  0.000040429  0.126191384

 POSITION                                       TOTAL-FORCE (eV/Angst)
 -----------------------------------------------------------------------------------
      4.04246      4.02275      7.76093         0.000951     -0.000062     -0.000160
      1.29894      2.83976      2.64372         0.000070      0.000182      0.000820
      4.83718      0.76744      1.30227         0.000008      0.000051     -0.000377
      4.04656      4.00899      0.43319         0.000433      0.000197      0.000266
      2.49925      7.26760      2.86600        -0.000359     -0.000079      0.000040
      1.40364      5.18562      1.37223         0.000238     -0.000003      0.000441
      3.46080      4.77352      3.06290         0.000092     -0.000751      0.000253
      2.63128      7.87757      7.16887         0.000010      0.000551      0.000080
      6.10492      1.40092      4.71096        -0.000202     -0.000120     -0.000345
      5.10292      4.21449      5.20563        -0.000561     -0.000041      0.000158
      3.66496      2.18113      5.86830        -0.000375     -0.000915     -0.000016
      4.84868      6.36223      6.45832        -0.000527     -0.000225     -0.000144
      2.45585      5.44569      5.50939        -0.000409      0.001240     -0.000691
      4.94862      6.78392      3.60886        -0.000231     -0.000070     -0.000310
      2.35163      0.02745      0.06650         0.000313     -0.000492      0.000553
      3.82184      1.86118      3.57738         0.000040      0.000218     -0.000104
      6.50610      3.24196      6.82290         0.000732     -0.000192     -0.000116
      5.47197      4.74556      6.95347        -0.000211      0.000389     -0.000051
      5.42590      1.16369      2.92057         0.000720      0.000231      0.000687
      3.22434      2.35379      7.63519         0.000315      0.000365     -0.000458
      0.88493      3.52781      1.08979        -0.000072      0.000478     -0.001141
      2.42558      3.50165      4.37985         0.000057      0.000095      0.000043
      3.86074      6.08984      1.33799        -0.000086     -0.000364      0.000316
      3.42594      7.30299      5.09715        -0.000945     -0.000683      0.000257
 -----------------------------------------------------------------------------------
    total drift:                               -0.000644      0.000093     -0.001296
```

Strain 3 reversed is ε₃ = −1%.

```
point 1
DAV:  10    -0.282943042479E+03    0.60776E-07   -0.17128E-06  2504   0.256E-02
   1 F= -.28294304E+03 E0= -.28294304E+03  d E =-.772999E-24
  in kB       7.31103     8.22928    28.43941    -1.05671    -0.20529    -0.19033
  largest force 247.0 meV/Å
point 2
DAV:  12    -0.282952515294E+03   -0.22873E-06   -0.11392E-06  2200   0.199E-02
   1 F= -.28295252E+03 E0= -.28295252E+03  d E =-.314666E-15
  in kB       3.32283     5.89300    17.30951    -1.01718    -1.19463     0.74182
  largest force 13.3 meV/Å
point 3
DAV:  10    -0.282952571508E+03    0.10945E-05   -0.82669E-06  3648   0.269E-02
   1 F= -.28295257E+03 E0= -.28295257E+03  d E =-.122136E-10
  in kB       2.74040     5.41875    16.30143    -1.11032    -1.72376     0.86045
  largest force 9.6 meV/Å
point 4
DAV:   7    -0.282952621254E+03   -0.23881E-06   -0.29603E-06  2680   0.154E-02
   1 F= -.28295262E+03 E0= -.28295262E+03  d E =-.368674E-32
  in kB       2.96647     5.49091    16.68800    -1.11895    -1.59645     0.79552
  largest force 2.2 meV/Å
point 5
DAV:  14    -0.282952621208E+03   -0.20646E-08   -0.20097E-08  1568   0.194E-03
   1 F= -.28295262E+03 E0= -.28295262E+03  d E =-.313753E-31
  in kB       2.99983     5.53211    16.72327    -1.11796    -1.59585     0.79512
  largest force 3.3 meV/Å
```

The last point's cell, positions and forces are:

```
  volume of cell :      263.91
      direct lattice vectors                 reciprocal lattice vectors
     4.726860200 -0.001710600  0.000375100     0.211559073 -0.007738841 -0.062378752
     0.262269800  7.187776300 -0.002236400     0.000052358  0.139115281 -0.025375186
     2.342000400  1.415903800  7.767292000    -0.000010202  0.000040429  0.128740705

 POSITION                                       TOTAL-FORCE (eV/Angst)
 -----------------------------------------------------------------------------------
      4.06100      4.02467      7.57909         0.000197      0.001055     -0.000095
      1.31230      2.84403      2.59582        -0.000618      0.001141     -0.000755
      4.84066      0.77245      1.26877         0.000665      0.000210      0.000292
      4.05156      4.00336      0.44421        -0.001293     -0.000343     -0.000168
      2.49602      7.27460      2.81020        -0.000214     -0.000332     -0.000133
      1.42100      5.19419      1.34450        -0.000365     -0.000424      0.000507
      3.43260      4.84149      3.06229         0.000770     -0.002048     -0.002467
      2.62991      7.85890      7.02552         0.000049      0.000433      0.000610
      6.08933      1.40132      4.64169        -0.000480      0.000246     -0.000852
      5.07857      4.20026      5.06427        -0.000119      0.000601      0.001259
      3.68084      2.14146      5.73211        -0.000231      0.000126      0.001231
      4.82484      6.36203      6.33370         0.000498     -0.000395      0.000471
      2.38208      5.43106      5.48481         0.001693     -0.000447     -0.000204
      4.95764      6.78786      3.54598         0.000233      0.000013     -0.000137
      2.36833      0.03105      0.06028        -0.000406     -0.000369      0.000882
      3.80977      1.86979      3.46585        -0.000318     -0.000559     -0.000076
      6.51948      3.22942      6.66116        -0.000316      0.001126      0.000287
      5.50242      4.75728      6.78545        -0.000009     -0.000546     -0.000623
      5.42134      1.18020      2.87457         0.000384     -0.000052     -0.000011
      3.25046      2.35764      7.47513        -0.000452      0.000030     -0.000218
      0.90723      3.54108      1.05316         0.001717     -0.001123      0.000301
      2.44203      3.48558      4.31203        -0.000112      0.000697      0.000179
      3.88124      6.09269      1.31171        -0.000464      0.000389      0.000213
      3.38436      7.26514      4.98238        -0.000809      0.000572     -0.000492
 -----------------------------------------------------------------------------------
    total drift:                                0.001415     -0.000844     -0.000885
```

Strain 4 is ε₄ = 1.5%.

```
point 1
DAV:   9    -0.282950220665E+03    0.41128E-06   -0.75961E-06  3656   0.194E-02
   1 F= -.28295022E+03 E0= -.28295022E+03  d E =-.748753E-29
  in kB      -2.59058    -2.93330    -2.80461    -0.43693   -15.46396     1.27830
  largest force 277.1 meV/Å
point 2
DAV:  12    -0.282960173384E+03   -0.41450E-06   -0.39163E-07  2120   0.130E-02
   1 F= -.28296017E+03 E0= -.28296017E+03  d E =-.146159E-22
  in kB      -0.84456    -2.79313    -1.82195    -1.06013    -6.94658     2.52586
  largest force 13.3 meV/Å
point 3
DAV:   8    -0.282960308753E+03    0.98699E-06   -0.19646E-06  2648   0.126E-02
   1 F= -.28296031E+03 E0= -.28296031E+03  d E =-.119785E-13
  in kB      -0.97396    -2.75149    -1.91717    -0.89867    -7.42651     2.49342
  largest force 21.3 meV/Å
point 4
DAV:  12    -0.282943476502E+03    0.85056E-08   -0.76209E-06  3568   0.363E-02
   1 F= -.28294348E+03 E0= -.28294348E+03  d E =-.375229E-28
  in kB      -4.52752    -4.83083    -5.68171     0.33254   -12.51204     2.52791
  largest force 108.3 meV/Å
point 5
DAV:  14    -0.282959658798E+03   -0.43811E-06   -0.52789E-06  3184   0.182E-02
   1 F= -.28295966E+03 E0= -.28295966E+03  d E =-.114537E-22
  in kB      -1.80871    -3.27456    -2.82855    -0.68892    -8.42173     2.53169
  largest force 34.0 meV/Å
point 6
DAV:  14    -0.282960243118E+03   -0.13571E-07   -0.22516E-07  1784   0.717E-03
   1 F= -.28296024E+03 E0= -.28296024E+03  d E =-.807505E-15
  in kB      -1.33230    -3.06655    -2.31742    -0.85731    -7.69362     2.53230
  largest force 14.2 meV/Å
point 7
DAV:  14    -0.282960279678E+03   -0.71850E-08   -0.13195E-07  1568   0.488E-03
   1 F= -.28296028E+03 E0= -.28296028E+03  d E =-.397177E-32
  in kB      -1.28262    -3.03978    -2.27056    -0.88313    -7.59357     2.53001
  largest force 3.1 meV/Å
point 8
DAV:  14    -0.282960277274E+03   -0.14579E-07   -0.15849E-07  1568   0.615E-03
   1 F= -.28296028E+03 E0= -.28296028E+03  d E =-.895339E-28
  in kB      -1.29438    -3.03472    -2.29189    -0.89162    -7.60484     2.52456
  largest force 3.9 meV/Å
point 9
DAV:  14    -0.282957204507E+03   -0.14583E-06   -0.42938E-07  1904   0.104E-02
   1 F= -.28295720E+03 E0= -.28295720E+03  d E =-.674635E-28
  in kB      -1.85306    -2.48303    -3.41982    -1.41220    -8.22544     2.11937
  largest force 48.8 meV/Å
point 10
DAV:  14    -0.282960254337E+03   -0.10874E-06   -0.52164E-07  1880   0.115E-02
   1 F= -.28296025E+03 E0= -.28296025E+03  d E =-.443551E-25
  in kB      -1.32804    -2.98243    -2.36178    -0.92963    -7.62776     2.52012
  largest force 7.3 meV/Å
point 11
DAV:  14    -0.282960269366E+03   -0.10901E-07   -0.10496E-07  1568   0.428E-03
   1 F= -.28296027E+03 E0= -.28296027E+03  d E =-.117985E-24
  in kB      -1.31571    -3.01667    -2.32522    -0.92666    -7.60412     2.52687
  largest force 6.7 meV/Å
point 12
DAV:  14    -0.282960074026E+03   -0.10914E-06   -0.10195E-06  1736   0.137E-02
   1 F= -.28296007E+03 E0= -.28296007E+03  d E =-.918751E-24
  in kB      -0.94999    -3.20340    -1.80464    -0.80536    -7.25692     2.62825
  largest force 21.7 meV/Å
point 13
DAV:  14    -0.282960281861E+03   -0.13706E-06   -0.79547E-07  1736   0.123E-02
   1 F= -.28296028E+03 E0= -.28296028E+03  d E =-.214228E-24
  in kB      -1.22122    -2.99915    -2.21467    -0.91333    -7.54988     2.55030
  largest force 11.0 meV/Å
point 14
DAV:  14    -0.282960249178E+03   -0.13504E-07   -0.11479E-07  1592   0.558E-03
   1 F= -.28296025E+03 E0= -.28296025E+03  d E =-.492413E-24
  in kB      -1.13270    -3.12449    -2.08299    -0.87266    -7.38130     2.56529
  largest force 5.8 meV/Å
point 15
DAV:  14    -0.282960249241E+03   -0.32323E-08   -0.94428E-09  1532   0.164E-03
   1 F= -.28296025E+03 E0= -.28296025E+03  d E =-.493974E-24
  in kB      -1.13135    -3.12261    -2.08019    -0.87260    -7.38086     2.56654
  largest force 6.1 meV/Å
```

The last point's cell, positions and forces are:

```
  volume of cell :      266.56
      direct lattice vectors                 reciprocal lattice vectors
     4.726860200 -0.001707800  0.000366100     0.211559073 -0.007276089 -0.061700393
     0.262269800  7.187759400  0.051649300     0.000052359  0.139311527 -0.026166270
     2.342000400  1.474746900  7.856368800    -0.000010203 -0.000915522  0.127460164

 POSITION                                       TOTAL-FORCE (eV/Angst)
 -----------------------------------------------------------------------------------
      4.05739      4.08800      7.70005        -0.000434     -0.000206     -0.004021
      1.29595      2.84893      2.64017         0.003434     -0.000599     -0.001296
      4.84049      0.77631      1.29293         0.000709     -0.003534      0.001304
      4.05601      4.01273      0.45927         0.001247      0.000189     -0.004758
      2.49055      7.27886      2.90712        -0.002040     -0.001723      0.004842
      1.41618      5.19463      1.39704         0.001855      0.000043      0.000636
      3.45834      4.79134      3.07970         0.004001     -0.002314     -0.000152
      2.63871      7.93186      7.16551        -0.000600     -0.001396     -0.000431
      6.07898      1.41926      4.69543         0.000670      0.006052      0.000098
      5.09863      4.27200      5.16711         0.000720     -0.000919     -0.001133
      3.66481      2.23392      5.81250        -0.001940     -0.000661     -0.000442
      4.85217      6.42702      6.44244        -0.002350     -0.002438     -0.000112
      2.43500      5.48165      5.52541        -0.004581      0.001311     -0.001162
      4.93890      6.79465      3.63301         0.002112      0.002992      0.004779
      2.36327      0.03458      0.06009        -0.002083      0.000859      0.000353
      3.80486      1.87546      3.54134         0.000577      0.001773     -0.000127
      6.51151      3.29321      6.77116        -0.001589      0.000519     -0.000476
      5.49640      4.81305      6.90285        -0.001217      0.000118      0.001152
      5.41679      1.17755      2.90854         0.001350     -0.000761     -0.000894
      3.24096      2.42220      7.57385        -0.000169      0.000952     -0.000983
      0.90091      3.54106      1.08982        -0.002254      0.000338      0.002641
      2.40171      3.52848      4.36891         0.000865      0.000194     -0.001103
      3.87594      6.09634      1.37223         0.000842     -0.001013      0.002068
      3.41055      7.34112      5.10416         0.000875      0.000222     -0.000784
 -----------------------------------------------------------------------------------
    total drift:                                0.001640      0.000407      0.000139
```

Strain 4 reversed is ε₄ = −1.5%.

```
point 1
DAV:   9    -0.282950279040E+03   -0.22460E-06   -0.79260E-06  3416   0.241E-02
   1 F= -.28295028E+03 E0= -.28295028E+03  d E =-.772698E-18
  in kB      -3.73939    -2.90509    -3.26673     0.47326    15.32631    -1.12600
  largest force 277.0 meV/Å
point 2
DAV:  12    -0.282961315517E+03    0.73749E-06   -0.37146E-06  2712   0.325E-02
   1 F= -.28296132E+03 E0= -.28296132E+03  d E =-.504844E-31
  in kB      -5.74660    -3.70481    -5.33555     0.94086     6.37353    -2.21794
  largest force 22.0 meV/Å
point 3
DAV:  11    -0.282961183566E+03   -0.45754E-06   -0.34645E-06  2592   0.197E-02
   1 F= -.28296118E+03 E0= -.28296118E+03  d E =-.675797E-21
  in kB      -6.72366    -4.12429    -6.77842     0.92240     4.87467    -2.21425
  largest force 13.1 meV/Å
point 4
DAV:  11    -0.282961457407E+03   -0.10310E-05   -0.44678E-06  2624   0.185E-02
   1 F= -.28296146E+03 E0= -.28296146E+03  d E =-.190720E-26
  in kB      -6.05451    -3.88006    -5.86477     0.89265     5.98617    -2.27937
  largest force 15.4 meV/Å
point 5
DAV:  14    -0.282961378735E+03   -0.11330E-07   -0.10597E-07  1704   0.466E-03
   1 F= -.28296138E+03 E0= -.28296138E+03  d E =-.386095E-24
  in kB      -5.86483    -3.64643    -5.72022     0.85200     6.16715    -2.45386
  largest force 13.8 meV/Å
point 6
DAV:  14    -0.282961459597E+03   -0.93642E-08   -0.94909E-08  1568   0.450E-03
   1 F= -.28296146E+03 E0= -.28296146E+03  d E =-.404141E-24
  in kB      -5.98805    -3.78451    -5.78210     0.89861     6.15624    -2.32351
  largest force 4.7 meV/Å
point 7
DAV:  14    -0.282961460236E+03   -0.22857E-07   -0.14811E-07  1568   0.500E-03
   1 F= -.28296146E+03 E0= -.28296146E+03  d E =-.574366E-24
  in kB      -6.03720    -3.83506    -5.86165     0.86943     6.19686    -2.27198
  largest force 2.7 meV/Å
point 8
DAV:  14    -0.282961460298E+03   -0.16935E-08   -0.12054E-08  1556   0.155E-03
   1 F= -.28296146E+03 E0= -.28296146E+03  d E =-.600686E-24
  in kB      -6.03694    -3.83567    -5.86196     0.86964     6.19704    -2.27233
  largest force 2.6 meV/Å
```

The last point's cell, positions and forces are:

```
  volume of cell :      266.56
      direct lattice vectors                 reciprocal lattice vectors
     4.726860200 -0.001713400  0.000391700     0.211559072 -0.008202465 -0.061816483
     0.262269800  7.187793200 -0.056167300     0.000052357  0.138934686 -0.024079424
     2.342000400  1.357060700  7.835130200    -0.000010201  0.000996384  0.127460771

 POSITION                                       TOTAL-FORCE (eV/Angst)
 -----------------------------------------------------------------------------------
      4.05203      3.95855      7.63746         0.000520     -0.000149      0.000798
      1.31679      2.83781      2.59987         0.000244     -0.000044      0.000143
      4.84033      0.76587      1.27500        -0.000222      0.000483      0.000413
      4.04480      3.99928      0.42013         0.000599      0.000429     -0.000027
      2.50378      7.26621      2.76960         0.000373      0.000941     -0.000174
      1.41160      5.18550      1.31737         0.000267     -0.000150      0.001066
      3.42526      4.83597      3.05919         0.000292      0.000283      0.001528
      2.62286      7.80435      7.02839        -0.000501     -0.000762     -0.000109
      6.11385      1.38205      4.65643         0.000706      0.000115     -0.000615
      5.07407      4.14207      5.10210        -0.001377     -0.000615     -0.000449
      3.68372      2.07934      5.78458         0.000471     -0.001276     -0.000341
      4.81999      6.29833      6.34686        -0.001121     -0.000838      0.000078
      2.39185      5.38898      5.49129        -0.002160      0.000184     -0.001349
      4.96460      6.77985      3.51902        -0.000030      0.000184     -0.000402
      2.36010      0.02215      0.06656         0.000125     -0.000435      0.000259
      3.82677      1.85960      3.49653         0.000872      0.001472     -0.000515
      6.51882      3.17813      6.70575         0.000669     -0.000377     -0.000825
      5.48461      4.69253      6.83204        -0.000043      0.000001      0.000229
      5.42944      1.16958      2.88505         0.000108     -0.000122     -0.000211
      3.23834      2.28746      7.53320         0.000017      0.000193      0.000239
      0.89697      3.52707      1.05056        -0.000065      0.000142      0.000029
      2.46380      3.45619      4.32822        -0.000218      0.000197     -0.000099
      3.86982      6.08697      1.27849         0.000116     -0.000151      0.000060
      3.39081      7.21707      4.97273         0.000361      0.000294      0.000273
 -----------------------------------------------------------------------------------
    total drift:                                0.001315     -0.000281     -0.001325
```

Strain 5 is ε₅ = 1.5%.

```
point 1
DAV:   9    -0.282950168970E+03   -0.17233E-06   -0.78642E-06  3704   0.200E-02
   1 F= -.28295017E+03 E0= -.28295017E+03  d E =-.114914E-10
  in kB      -4.82097    -2.91553    -2.53125     1.14941     1.11792   -15.43388
  largest force 245.8 meV/Å
point 2
DAV:  12    -0.282960125059E+03   -0.72034E-07   -0.21602E-06  2216   0.148E-02
   1 F= -.28296013E+03 E0= -.28296013E+03  d E =-.153900E-19
  in kB      -4.89394    -3.36877    -4.01227     0.44666     2.31372    -7.34038
  largest force 17.1 meV/Å
point 3
DAV:   8    -0.282960204762E+03   -0.95386E-06   -0.16384E-06  2448   0.264E-02
   1 F= -.28296020E+03 E0= -.28296020E+03  d E =-.983821E-14
  in kB      -4.74843    -3.09174    -3.88010     0.41878     2.45337    -7.42073
  largest force 10.6 meV/Å
point 4
DAV:  15    -0.282920443180E+03   -0.78364E-06   -0.12933E-06  2112   0.136E-02
   1 F= -.28292044E+03 E0= -.28292044E+03  d E =-.236957E-22
  in kB      -4.17147    -0.57887    -2.78531    -0.20101     4.59051    -8.73921
  largest force 235.6 meV/Å
point 5
DAV:  14    -0.282959987233E+03   -0.49298E-06   -0.69324E-07  2192   0.147E-02
   1 F= -.28295999E+03 E0= -.28295999E+03  d E =-.132786E-26
  in kB      -4.68119    -2.90408    -3.74682     0.42765     2.55823    -7.62434
  largest force 22.9 meV/Å
point 6
DAV:  14    -0.282960159885E+03   -0.13766E-07   -0.12872E-07  1688   0.546E-03
   1 F= -.28296016E+03 E0= -.28296016E+03  d E =-.403306E-25
  in kB      -4.82386    -3.10506    -3.90212     0.40334     2.49477    -7.54541
  largest force 6.5 meV/Å
point 7
DAV:  14    -0.282960174059E+03   -0.68922E-08   -0.85018E-08  1568   0.413E-03
   1 F= -.28296017E+03 E0= -.28296017E+03  d E =-.165264E-24
  in kB      -4.81972    -3.12726    -3.88497     0.39137     2.51229    -7.53887
  largest force 9.4 meV/Å
point 8
DAV:  14    -0.282960194049E+03   -0.59099E-08   -0.13506E-07  1592   0.495E-03
   1 F= -.28296019E+03 E0= -.28296019E+03  d E =-.133359E-24
  in kB      -4.83994    -3.25409    -3.86086     0.34349     2.54513    -7.47180
  largest force 10.3 meV/Å
point 9
DAV:  14    -0.282960216071E+03   -0.94897E-08   -0.60295E-08  1568   0.304E-03
   1 F= -.28296022E+03 E0= -.28296022E+03  d E =-.184409E-24
  in kB      -4.82561    -3.16579    -3.88833     0.40152     2.48472    -7.49658
  largest force 4.5 meV/Å
point 10
DAV:  14    -0.282960216100E+03   -0.54388E-09   -0.45245E-09  1556   0.956E-04
   1 F= -.28296022E+03 E0= -.28296022E+03  d E =-.201057E-24
  in kB      -4.82669    -3.16642    -3.88915     0.40152     2.48485    -7.49691
  largest force 4.0 meV/Å
```

The last point's cell, positions and forces are:

```
  volume of cell :      266.56
      direct lattice vectors                 reciprocal lattice vectors
     4.726863000 -0.001710600  0.035830400     0.212034164 -0.007738843 -0.063345220
     0.262252900  7.187776300 -0.000292000     0.000240783  0.139115281 -0.025123240
     2.400843500  1.415903800  7.863314500    -0.000966157  0.000040429  0.127460545

 POSITION                                       TOTAL-FORCE (eV/Angst)
 -----------------------------------------------------------------------------------
      4.11522      4.03088      7.69690        -0.000465     -0.000492     -0.000716
      1.32403      2.83838      2.62737        -0.001164     -0.000194      0.000748
      4.85133      0.77277      1.32305        -0.000418     -0.000205      0.000389
      4.05233      4.01055      0.47010         0.000539      0.000186     -0.000585
      2.51995      7.26894      2.85115         0.000062      0.000280     -0.000305
      1.41333      5.19083      1.37335        -0.000816      0.000631     -0.000624
      3.46716      4.80869      3.09123        -0.001708      0.002640      0.002514
      2.68633      7.86956      7.12331        -0.000129     -0.001981     -0.000796
      6.12504      1.39347      4.72352         0.000746      0.000338     -0.000848
      5.14146      4.20620      5.17267         0.001035      0.001194     -0.000737
      3.72128      2.15936      5.82091        -0.000505      0.000163     -0.001001
      4.88286      6.36707      6.42849         0.002522     -0.000262     -0.001418
      2.45326      5.43015      5.53978        -0.000478     -0.001126      0.003533
      4.97825      6.78152      3.61660         0.001448      0.000380      0.000234
      2.36410      0.03160      0.07123        -0.000018      0.000071      0.000070
      3.83542      1.85546      3.54938         0.000001      0.000696     -0.000447
      6.57083      3.23854      6.79200        -0.000888     -0.001540      0.000739
      5.55627      4.76499      6.90580         0.000675     -0.000234     -0.000462
      5.44838      1.16509      2.93446         0.000180      0.000138     -0.000056
      3.30576      2.36632      7.57471        -0.000063     -0.000020     -0.000422
      0.89631      3.53586      1.08245        -0.000071      0.000395      0.000601
      2.45307      3.48264      4.35991         0.000192     -0.000110     -0.000177
      3.87434      6.09786      1.34723        -0.000481      0.000340     -0.000122
      3.43534      7.28085      5.07350        -0.000196     -0.001288     -0.000114
 -----------------------------------------------------------------------------------
    total drift:                                0.000134      0.000806      0.000865
```

Strain 5 reversed is ε₅ = −1.5%.

```
point 1
DAV:   9    -0.282949799134E+03    0.20809E-08   -0.82237E-06  3744   0.204E-02
   1 F= -.28294980E+03 E0= -.28294980E+03  d E =-.451677E-24
  in kB      -1.30239    -3.13495    -3.40070    -1.32652    -1.28483    15.64951
  largest force 244.7 meV/Å
point 2
DAV:  10    -0.282959973784E+03    0.88406E-06   -0.96199E-07  2248   0.219E-02
   1 F= -.28295997E+03 E0= -.28295997E+03  d E =-.128199E-13
  in kB      -1.17327    -2.76736    -1.78704    -0.54796    -2.43129     7.25661
  largest force 11.9 meV/Å
point 3
DAV:   6    -0.282960024511E+03    0.26432E-06   -0.22101E-06  2520   0.212E-02
   1 F= -.28296002E+03 E0= -.28296002E+03  d E =-.683255E-27
  in kB      -1.30586    -2.62491    -1.74751    -0.57154    -2.46207     7.32489
  largest force 5.7 meV/Å
point 4
DAV:   7    -0.282960009464E+03   -0.15356E-06   -0.12686E-06  1928   0.178E-02
   1 F= -.28296001E+03 E0= -.28296001E+03  d E =-.222673E-20
  in kB      -1.48724    -2.68006    -1.96779    -0.59653    -2.53228     7.38241
  largest force 7.3 meV/Å
point 5
DAV:  14    -0.282960018383E+03   -0.23652E-07   -0.16786E-07  1568   0.545E-03
   1 F= -.28296002E+03 E0= -.28296002E+03  d E =-.346789E-11
  in kB      -1.33011    -2.67785    -1.80984    -0.58577    -2.45393     7.32267
  largest force 2.2 meV/Å
point 6
DAV:  14    -0.282960018482E+03   -0.23028E-08   -0.21366E-08  1568   0.199E-03
   1 F= -.28296002E+03 E0= -.28296002E+03  d E =-.237975E-28
  in kB      -1.33107    -2.67926    -1.81064    -0.58691    -2.45393     7.32312
  largest force 2.2 meV/Å
```

The last point's cell, positions and forces are:

```
  volume of cell :      266.56
      direct lattice vectors                 reciprocal lattice vectors
     4.726857400 -0.001710600 -0.035072600     0.211107783 -0.007738840 -0.060171656
     0.262286700  7.187776300 -0.004226000    -0.000136061  0.139115281 -0.025122454
     2.283157300  1.415903800  7.828184500     0.000945752  0.000040428  0.127460391

 POSITION                                       TOTAL-FORCE (eV/Angst)
 -----------------------------------------------------------------------------------
      3.99164      4.01693      7.64532        -0.000052      0.000390     -0.000875
      1.28539      2.84527      2.61476         0.001633     -0.000039     -0.000759
      4.82663      0.76961      1.24795        -0.000171     -0.000105     -0.000060
      4.05009      4.00310      0.40248        -0.001489     -0.000131      0.000798
      2.47252      7.26797      2.83109         0.000617      0.000641      0.000517
      1.41340      5.18866      1.34321        -0.001003      0.000106      0.001366
      3.43253      4.79265      3.02498         0.000334      0.000544      0.001051
      2.57491      7.87029      7.07188         0.000501      0.001162      0.000508
      6.06625      1.40824      4.63059        -0.000180      0.000151     -0.000726
      5.03206      4.21163      5.09848        -0.002167     -0.000580      0.000201
      3.62767      2.16415      5.78124         0.000094     -0.001375     -0.001233
      4.78970      6.35960      6.36429        -0.000769     -0.000406     -0.000351
      2.38041      5.44985      5.45170         0.001523     -0.000551      0.000589
      4.92356      6.78719      3.53501         0.000578      0.000381      0.001475
      2.35606      0.02778      0.05882        -0.000426     -0.000723     -0.000944
      3.79351      1.87115      3.49619         0.001058      0.000794     -0.000909
      6.45838      3.23700      6.68568        -0.001245     -0.000955      0.000382
      5.41857      4.73973      6.83171         0.000549      0.000136     -0.000089
      5.39775      1.17781      2.86174         0.000390      0.000089     -0.000250
      3.17027      2.34667      7.53617         0.000275      0.000143     -0.000320
      0.89755      3.53261      1.06173         0.000183     -0.000076     -0.000252
      2.41484      3.50519      4.33347         0.000004      0.000168     -0.000231
      3.86987      6.08355      1.30227         0.000081      0.000020      0.000018
      3.37485      7.29090      5.00717        -0.000317      0.000215      0.000094
 -----------------------------------------------------------------------------------
    total drift:                                0.000136      0.000730     -0.000788
```

Strain 6 is ε₆ = 1.5%.

```
point 1
DAV:   9    -0.282948168454E+03   -0.47151E-06   -0.70166E-06  3544   0.189E-02
   1 F= -.28294817E+03 E0= -.28294817E+03  d E =-.213240E-30
  in kB      -0.56881    -5.51624    -1.65554   -16.83913    -0.55770     1.32926
  largest force 186.4 meV/Å
point 2
DAV:  10    -0.282958143927E+03    0.14604E-06   -0.35688E-06  2776   0.218E-02
   1 F= -.28295814E+03 E0= -.28295814E+03  d E =-.169010E-30
  in kB       1.02832    -3.87150    -1.59294    -8.64252    -1.01808     0.55299
  largest force 14.2 meV/Å
point 3
DAV:   7    -0.282958190249E+03    0.44940E-06   -0.30558E-06  2544   0.158E-02
   1 F= -.28295819E+03 E0= -.28295819E+03  d E =-.467495E-28
  in kB       0.75738    -4.06157    -1.48555    -9.06750    -0.92514     0.52831
  largest force 3.9 meV/Å
point 4
DAV:   6    -0.282958198373E+03   -0.14930E-06   -0.14302E-06  2152   0.221E-02
   1 F= -.28295820E+03 E0= -.28295820E+03  d E =-.288623E-27
  in kB       0.95656    -3.92291    -1.29654    -8.99197    -0.86916     0.50407
  largest force 6.1 meV/Å
point 5
DAV:  14    -0.282958206611E+03   -0.55097E-08   -0.16157E-07  1568   0.520E-03
   1 F= -.28295821E+03 E0= -.28295821E+03  d E =-.925847E-27
  in kB       0.93793    -3.94081    -1.38561    -8.91491    -0.93720     0.52557
  largest force 2.4 meV/Å
point 6
DAV:  14    -0.282958206699E+03   -0.59190E-08   -0.20890E-08  1568   0.192E-03
   1 F= -.28295821E+03 E0= -.28295821E+03  d E =-.136103E-26
  in kB       0.93662    -3.94184    -1.38708    -8.91378    -0.93776     0.52531
  largest force 2.2 meV/Å
```

The last point's cell, positions and forces are:

```
  volume of cell :      266.56
      direct lattice vectors                 reciprocal lattice vectors
     4.726847400  0.033740900  0.000378900     0.211629017 -0.009326058 -0.061754964
     0.316178100  7.189743300 -0.002259000    -0.000991064  0.139122714 -0.025121433
     2.352619700  1.433468800  7.845749500    -0.000010506  0.000040508  0.127453298

 POSITION                                       TOTAL-FORCE (eV/Angst)
 -----------------------------------------------------------------------------------
      4.08531      4.04573      7.67171         0.000971      0.000061     -0.000844
      1.31636      2.85072      2.62400        -0.000467     -0.001029      0.000784
      4.85140      0.81389      1.28414         0.001512      0.001125     -0.000167
      4.07144      4.03958      0.43788         0.000220      0.000544     -0.000453
      2.55947      7.29022      2.83713        -0.000943      0.000474     -0.000081
      1.42970      5.19128      1.36534         0.000670     -0.000245      0.000777
      3.48333      4.83068      3.06126        -0.000545     -0.001251     -0.001076
      2.70087      7.89431      7.09671         0.001039      0.000288     -0.000696
      6.10236      1.45117      4.67599         0.000404     -0.000142      0.000524
      5.12186      4.25485      5.13973        -0.000072     -0.001012      0.000402
      3.69302      2.18302      5.79432         0.000864      0.000179     -0.000152
      4.87650      6.39902      6.40051         0.000442      0.001057      0.000278
      2.46064      5.46147      5.48909        -0.000593      0.000642     -0.000565
      5.01542      6.82159      3.57377        -0.000863      0.000165      0.000647
      2.36875      0.03196      0.06211        -0.000916     -0.001547     -0.001286
      3.82003      1.89476      3.51397        -0.000054     -0.000617      0.000946
      6.54384      3.28902      6.74105        -0.000379      0.000620     -0.001109
      5.51418      4.79189      6.87896        -0.000365     -0.000228      0.001030
      5.42974      1.21733      2.89914         0.000430      0.000069     -0.000543
      3.26119      2.37655      7.55183        -0.000387      0.000597      0.001358
      0.91660      3.53425      1.07225         0.000428      0.000058      0.000742
      2.45127      3.51875      4.33974         0.000181      0.000537     -0.000659
      3.94295      6.12789      1.33603        -0.001470      0.000836      0.000090
      3.45588      7.30322      5.03685        -0.000105     -0.001179      0.000056
 -----------------------------------------------------------------------------------
    total drift:                                0.000175      0.000762     -0.001642
```

Strain 6 reversed is ε₆ = −1.5%.

```
point 1
DAV:   9    -0.282948646758E+03    0.54625E-06   -0.95425E-06  3656   0.231E-02
   1 F= -.28294865E+03 E0= -.28294865E+03  d E =-.399308E-13
  in kB      -5.38559    -0.04921    -4.62379    16.74369     0.35663    -1.13911
  largest force 185.5 meV/Å
point 2
DAV:  10    -0.282958629824E+03   -0.11095E-05   -0.11205E-05  4152   0.189E-02
   1 F= -.28295863E+03 E0= -.28295863E+03  d E =-.344893E-11
  in kB      -6.44442    -1.82803    -4.57412     8.61067     0.94103    -0.45325
  largest force 10.0 meV/Å
point 3
DAV:   7    -0.282958679007E+03   -0.59126E-06   -0.51678E-06  3120   0.274E-02
   1 F= -.28295868E+03 E0= -.28295868E+03  d E =-.706202E-23
  in kB      -6.75158    -1.99715    -4.90691     8.68036     0.81663    -0.40745
  largest force 9.0 meV/Å
point 4
DAV:   7    -0.282958650708E+03    0.74405E-06   -0.73465E-06  3760   0.288E-02
   1 F= -.28295865E+03 E0= -.28295865E+03  d E =-.225372E-22
  in kB      -6.56923    -1.92370    -4.65947     8.63895     1.02961    -0.41155
  largest force 3.3 meV/Å
point 5
DAV:  14    -0.282958664784E+03   -0.81181E-08   -0.12813E-07  1568   0.484E-03
   1 F= -.28295866E+03 E0= -.28295866E+03  d E =-.512609E-22
  in kB      -6.67266    -1.97816    -4.76974     8.60144     0.94642    -0.40763
  largest force 2.3 meV/Å
point 6
DAV:  14    -0.282958664835E+03   -0.18881E-08   -0.13828E-08  1568   0.170E-03
   1 F= -.28295866E+03 E0= -.28295866E+03  d E =-.737108E-22
  in kB      -6.67432    -1.97891    -4.77172     8.60153     0.94617    -0.40824
  largest force 2.3 meV/Å
```

The last point's cell, positions and forces are:

```
  volume of cell :      266.56
      direct lattice vectors                 reciprocal lattice vectors
     4.726873000 -0.037162100  0.000378900     0.211512930 -0.006152495 -0.061754964
     0.208361500  7.185809300 -0.002259000     0.001095786  0.139123499 -0.025121434
     2.331381100  1.398338800  7.845749500    -0.000009899  0.000040354  0.127453298

 POSITION                                       TOTAL-FORCE (eV/Angst)
 -----------------------------------------------------------------------------------
      4.02023      4.00203      7.66812         0.000874     -0.001083      0.001102
      1.29360      2.83239      2.61714        -0.000957      0.000265      0.000348
      4.82660      0.72729      1.28744         0.000150      0.001582     -0.000556
      4.03013      3.97440      0.43559         0.000679      0.000908      0.000087
      2.43372      7.24654      2.84632         0.000038      0.000356     -0.000937
      1.40244      5.18471      1.34864         0.000456     -0.001048      0.000175
      3.41636      4.77324      3.05739        -0.001445      0.001770      0.000332
      2.55996      7.84551      7.09909         0.000040     -0.000250     -0.000520
      6.08822      1.35144      4.67785         0.000047     -0.000145      0.000579
      5.05581      4.16414      5.12939        -0.000627     -0.000755      0.000345
      3.65329      2.14086      5.80649         0.000055      0.000077      0.000199
      4.79884      6.32875      6.39063        -0.000848     -0.000506      0.000240
      2.37673      5.41629      5.50821        -0.001745      0.000048     -0.000888
      4.88697      6.74818      3.57973         0.000727     -0.000661      0.000717
      2.35089      0.02866      0.06656         0.000413     -0.000720     -0.000231
      3.80901      1.83336      3.53064        -0.000696      0.000263     -0.000347
      6.48304      3.18512      6.73819         0.001197      0.000790      0.000027
      5.46080      4.71319      6.85827         0.000580     -0.000288     -0.000364
      5.41622      1.12571      2.89764        -0.000058     -0.000302     -0.000105
      3.21326      2.33568      7.55838         0.000537      0.000098      0.000067
      0.87625      3.53254      1.07090         0.000362     -0.000958     -0.000478
      2.41484      3.47007      4.35389         0.000152     -0.000296      0.000392
      3.79783      6.05449      1.31330        -0.000470      0.000383     -0.000299
      3.35287      7.26737      5.04370         0.000539      0.000469      0.000114
 -----------------------------------------------------------------------------------
    total drift:                               -0.000961     -0.000255     -0.000616
```

### From the stresses to their changes

With a finite basis, VASP's normal stresses carry an offset, which its energies don't, and which falls as one over the volume. It can be read from any strain that changes the volume, provided that both its cells settled and stayed in the same state. Between the two signs, Simpson's rule gives the work per volume as (σ₊ + 4σ₀ + σ₋)·ε/3, and the excess of that over the rise in energy per volume, divided by the change in relative volume, is the offset.

| strain | work (MPa) | rise in energy (MPa) | change in relative volume | offset (GPa) |
| --- | --- | --- | --- | --- |
| 1 | 6.39 | -0.49 | 0.020 | 0.344 |
| 2 | 6.27 | -0.77 | 0.020 | 0.352 |
| 3 | 5.95 | -1.01 | 0.020 | 0.348 |

Their median, 0.348 GPa, times the unstrained volume over the cell's own, is taken off every normal stress from here on. The values span 0.008 GPa. That leaves the unstrained cell with a stress of -0.013 -0.029 -0.018 0.006 -0.009 0.003 GPa.

Strain 1. Less the offset, the relaxed stress is 1.235 0.660 0.533 -0.145 0.115 -0.262 GPa, and the opposite strain's -1.353 -0.771 -0.628 0.190 -0.124 0.261. Half their difference is 1.294 0.716 0.581 -0.167 0.119 -0.262 GPa. From the first points, with the atoms clamped, it is 2.352 1.113 1.035 -0.041 0.118 -0.161 GPa. The atoms relaxed away from where the strain put them. Taking half the difference between the two signs, the root mean square and the largest shift of each element are, in mÅ: O 9.6 and 11.4; F 20.2 and 44.4; Al 13.4 and 19.8; Er 12.4 and 15.5.

Strain 2. Less the offset, the relaxed stress is 0.679 1.846 0.809 -0.020 0.012 0.056 GPa, and the opposite strain's -0.742 -1.941 -0.865 0.052 -0.034 -0.071. Half their difference is 0.710 1.893 0.837 -0.036 0.023 0.063 GPa. From the first points, with the atoms clamped, it is 1.107 2.903 1.110 -0.002 -0.007 0.182 GPa. The atoms relaxed away from where the strain put them. Taking half the difference between the two signs, the root mean square and the largest shift of each element are, in mÅ: O 12.0 and 15.7; F 16.6 and 31.7; Al 6.5 and 10.8; Er 12.0 and 16.2.

Strain 3. Less the offset, the relaxed stress is 0.514 0.787 1.792 -0.088 0.070 -0.119 GPa, and the opposite strain's -0.652 -0.905 -2.024 0.160 -0.080 0.112. Half their difference is 0.583 0.846 1.908 -0.124 0.075 -0.115 GPa. From the first points, with the atoms clamped, it is 1.034 1.115 3.064 -0.018 -0.028 -0.099 GPa. The atoms relaxed away from where the strain put them. Taking half the difference between the two signs, the root mean square and the largest shift of each element are, in mÅ: O 10.9 and 17.0; F 24.9 and 56.9; Al 16.1 and 22.4; Er 19.7 and 29.0.

Strain 4. Less the offset, the relaxed stress is -0.235 -0.036 -0.140 0.738 -0.257 0.087 GPa, and the opposite strain's 0.255 0.035 0.238 -0.620 0.227 -0.087. Half their difference is -0.245 -0.036 -0.189 0.679 -0.242 0.087 GPa. From the first points, with the atoms clamped, it is -0.057 0.001 -0.023 1.540 -0.120 0.046 GPa. The atoms relaxed away from where the strain put them. Taking half the difference between the two signs, the root mean square and the largest shift of each element are, in mÅ: O 11.7 and 17.6; F 26.9 and 54.7; Al 12.8 and 19.1; Er 24.9 and 31.8.

Strain 5. Less the offset, the relaxed stress is 0.134 -0.032 0.041 -0.248 0.750 -0.040 GPa, and the opposite strain's -0.215 -0.080 -0.167 0.245 -0.732 0.059. Half their difference is 0.175 0.024 0.104 -0.247 0.741 -0.049 GPa. From the first points, with the atoms clamped, it is 0.176 -0.011 -0.043 -0.120 1.554 -0.124 GPa. The atoms relaxed away from where the strain put them. Taking half the difference between the two signs, the root mean square and the largest shift of each element are, in mÅ: O 6.2 and 9.4; F 12.3 and 28.1; Al 14.9 and 21.8; Er 14.5 and 18.3.

Strain 6. Less the offset, the relaxed stress is -0.442 0.046 -0.210 0.094 -0.053 0.891 GPa, and the opposite strain's 0.319 -0.150 0.129 -0.095 0.041 -0.860. Half their difference is -0.381 0.098 -0.169 0.094 -0.047 0.876 GPa. From the first points, with the atoms clamped, it is -0.241 0.273 -0.148 0.046 -0.123 1.679 GPa. The atoms relaxed away from where the strain put them. Taking half the difference between the two signs, the root mean square and the largest shift of each element are, in mÅ: O 9.8 and 10.5; F 12.9 and 27.6; Al 9.5 and 13.8; Er 19.5 and 30.2.

### Checks

The energies give a second estimate of each strain's stiffness, ε·Cε/|ε|², which owes nothing to the stresses. It can be much noisier, since the number of plane waves changes in steps with the cell, and so is only a check against gross errors. The sag is the work done on a cell, by the trapezoid rule, less its rise in energy, as a mean over the two signs. It is near zero if the response is linear, and large if the atoms or electrons fell into another state.

| strain | stiffness from the stresses (GPa) | from the energies (GPa) | mean sag (meV/atom) | largest shift of an atom (mÅ) | largest stress that the fit misses (GPa) |
| --- | --- | --- | --- | --- | --- |
| 1 | 129.4 | 130.4 | -0.004 | 45.2 | 0.006 |
| 2 | 189.3 | 189.3 | 0.000 | 33.8 | 0.008 |
| 3 | 190.8 | 191.7 | -0.003 | 59.7 | 0.005 |
| 4 | 45.3 | 45.7 | -0.004 | 69.8 | 0.006 |
| 5 | 49.4 | 49.7 | -0.002 | 31.0 | 0.003 |
| 6 | 58.4 | 58.7 | -0.002 | 31.8 | 0.004 |

To test the k-mesh, strain 1's relaxed cells were calculated again on a 5×4×3 mesh, without relaxing further. Less the offset, the stress came out, in GPa, as:

```
strain 1          1.2348 0.6608 0.5340 -0.1454 0.1150 -0.2624
strain 1 reversed -1.3531 -0.7727 -0.6278 0.1898 -0.1240 0.2606
```

Divided by the strain's smallest component, 1%, the change in half their difference moves a constant by at most 0.10 GPa.

To test the strain's size, strain 6 was repeated at half of it.

For ε₆ = 0.75%, the points were:

```
point 1
DAV:   9    -0.282964156322E+03   -0.23648E-06   -0.76501E-06  3480   0.217E-02
   1 F= -.28296416E+03 E0= -.28296416E+03  d E =-.118046E-19
  in kB      -2.01785    -4.42493    -2.49939    -8.42774    -0.30178     0.70544
  largest force 92.9 meV/Å
point 2
DAV:   7    -0.282966692821E+03   -0.11312E-05   -0.11487E-05  3928   0.371E-02
   1 F= -.28296669E+03 E0= -.28296669E+03  d E =-.108315E-11
  in kB      -1.29029    -3.60713    -2.46280    -4.34359    -0.55361     0.35197
  largest force 7.9 meV/Å
point 3
DAV:   7    -0.282966647466E+03   -0.46353E-06   -0.33094E-06  2472   0.159E-02
   1 F= -.28296665E+03 E0= -.28296665E+03  d E =-.164555E-20
  in kB      -1.19040    -3.58888    -2.41068    -4.03077    -0.59384     0.37248
  largest force 13.7 meV/Å
point 4
DAV:   6    -0.282966694220E+03    0.31170E-06   -0.14627E-06  2048   0.218E-02
   1 F= -.28296669E+03 E0= -.28296669E+03  d E =-.178030E-13
  in kB      -1.23528    -3.60194    -2.38357    -4.24033    -0.54672     0.36749
  largest force 5.8 meV/Å
point 5
DAV:  14    -0.282966681620E+03   -0.11667E-07   -0.11160E-07  1592   0.507E-03
   1 F= -.28296668E+03 E0= -.28296668E+03  d E =-.266180E-27
  in kB      -1.33601    -3.61757    -2.48944    -4.36454    -0.67155     0.34734
  largest force 4.0 meV/Å
point 6
DAV:  14    -0.282966690714E+03   -0.15585E-07   -0.12503E-07  1568   0.500E-03
   1 F= -.28296669E+03 E0= -.28296669E+03  d E =-.308655E-26
  in kB      -1.25167    -3.59332    -2.39850    -4.30944    -0.58982     0.33753
  largest force 4.5 meV/Å
point 7
DAV:  14    -0.282966696971E+03   -0.10283E-07   -0.93933E-08  1568   0.405E-03
   1 F= -.28296670E+03 E0= -.28296670E+03  d E =-.788320E-26
  in kB      -1.29736    -3.62765    -2.43739    -4.33147    -0.59702     0.34213
  largest force 4.0 meV/Å
point 8
DAV:  14    -0.282966617779E+03   -0.16007E-09   -0.97116E-08  1616   0.421E-03
   1 F= -.28296662E+03 E0= -.28296662E+03  d E =-.138412E-25
  in kB      -1.52749    -3.84960    -2.61381    -4.52917    -0.56780     0.39824
  largest force 6.2 meV/Å
point 9
DAV:  14    -0.282966699836E+03   -0.28023E-07   -0.18042E-07  1568   0.586E-03
   1 F= -.28296670E+03 E0= -.28296670E+03  d E =-.186337E-25
  in kB      -1.37815    -3.69168    -2.49024    -4.45734    -0.57700     0.35046
  largest force 7.1 meV/Å
point 10
DAV:  14    -0.282966702641E+03   -0.57680E-08   -0.59450E-08  1568   0.347E-03
   1 F= -.28296670E+03 E0= -.28296670E+03  d E =-.206614E-25
  in kB      -1.33821    -3.62666    -2.43542    -4.46157    -0.55439     0.31471
  largest force 2.1 meV/Å
point 11
DAV:  14    -0.282966702668E+03    0.86038E-09   -0.70158E-09  1556   0.120E-03
   1 F= -.28296670E+03 E0= -.28296670E+03  d E =-.214768E-25
  in kB      -1.33961    -3.62714    -2.43634    -4.46189    -0.55470     0.31443
  largest force 1.9 meV/Å
```

For ε₆ = −0.75%, the points were:

```
point 1
DAV:   9    -0.282964150264E+03    0.65498E-06   -0.81524E-06  3376   0.260E-02
   1 F= -.28296415E+03 E0= -.28296415E+03  d E =-.162006E-15
  in kB      -4.41024    -1.67207    -3.95570     8.35774     0.15406    -0.52497
  largest force 92.7 meV/Å
point 2
DAV:   7    -0.282966612225E+03    0.74413E-07   -0.10043E-05  4008   0.451E-02
   1 F= -.28296661E+03 E0= -.28296661E+03  d E =-.123215E-13
  in kB      -5.09921    -2.65469    -4.02124     4.28444     0.46060    -0.14674
  largest force 12.4 meV/Å
point 3
DAV:   7    -0.282966445675E+03   -0.35288E-06   -0.72116E-06  3576   0.192E-02
   1 F= -.28296645E+03 E0= -.28296645E+03  d E =-.182446E-26
  in kB      -5.37621    -2.88212    -4.17730     3.64840     0.60217    -0.15963
  largest force 22.0 meV/Å
point 4
DAV:   7    -0.282966590832E+03    0.38140E-06   -0.19003E-06  2280   0.146E-02
   1 F= -.28296659E+03 E0= -.28296659E+03  d E =-.915484E-25
  in kB      -5.24516    -2.74650    -4.12568     4.03421     0.47194    -0.16841
  largest force 8.4 meV/Å
point 5
DAV:  14    -0.282966606508E+03   -0.10445E-07   -0.10199E-07  1568   0.443E-03
   1 F= -.28296661E+03 E0= -.28296661E+03  d E =-.108007E-23
  in kB      -5.20882    -2.70087    -4.11366     4.11997     0.45376    -0.14433
  largest force 5.1 meV/Å
point 6
DAV:  14    -0.282966621015E+03   -0.15129E-07   -0.11489E-07  1568   0.470E-03
   1 F= -.28296662E+03 E0= -.28296662E+03  d E =-.269444E-23
  in kB      -5.20482    -2.71102    -4.14097     4.26182     0.41919    -0.11461
  largest force 2.4 meV/Å
point 7
DAV:  14    -0.282966616641E+03   -0.20707E-07   -0.22138E-07  1568   0.603E-03
   1 F= -.28296662E+03 E0= -.28296662E+03  d E =-.341486E-23
  in kB      -5.24264    -2.73578    -4.23410     4.42828     0.31016    -0.08193
  largest force 1.9 meV/Å
point 8
DAV:  14    -0.282966616758E+03   -0.28576E-08   -0.26829E-08  1568   0.212E-03
   1 F= -.28296662E+03 E0= -.28296662E+03  d E =-.428465E-23
  in kB      -5.24356    -2.73648    -4.23523     4.42915     0.30954    -0.08177
  largest force 3.1 meV/Å
```

Less the offset, the relaxed stress is -0.214 0.014 -0.105 0.055 -0.031 0.446 GPa, and the opposite strain's 0.176 -0.075 0.075 -0.031 0.008 -0.443. Half their difference is -0.195 0.045 -0.090 0.043 -0.020 0.445 GPa. Doubled, that is -0.390 0.089 -0.180 0.086 -0.040 0.889 GPa, against the whole strain's -0.381 0.098 -0.169 0.094 -0.047 0.876. The difference has a part of 0.0099 GPa that is common to the three normal stresses, and at most 0.0133 GPa besides. The first is read as noise in the pressure, which any strain would have, and over a normal strain of 1% it is 0.99 GPa in a constant. The second holds noise as well as any curvature, and over the whole strain's smallest component, 1.5%, it is 0.89 GPa.

### The tensor

A least-squares fit of a tensor with the crystal's symmetry to all these stresses has 15 to spare. It leaves at most 0.84 GPa unexplained in a constant, and a standard deviation of 0.42 GPa. With the atoms relaxed it is, in GPa:

```
   129.4     71.3     58.2    -16.5     11.7    -25.6
    71.3    189.3     84.2     -2.7      1.8      6.5
    58.2     84.2    190.8    -12.5      7.1    -11.4
   -16.5     -2.7    -12.5     45.3    -16.3      6.0
    11.7      1.8      7.1    -16.3     49.4     -3.2
   -25.6      6.5    -11.4      6.0     -3.2     58.4
```

With the atoms clamped it is:

```
   235.2    111.0    103.5     -3.9     11.7    -16.1
   111.0    290.3    111.3      0.0     -0.7     18.2
   103.5    111.3    306.4     -1.6     -2.9     -9.9
    -3.9      0.0     -1.6    102.6     -8.0      3.0
    11.7     -0.7     -2.9     -8.0    103.6     -8.2
   -16.1     18.2     -9.9      3.0     -8.2    111.9
```

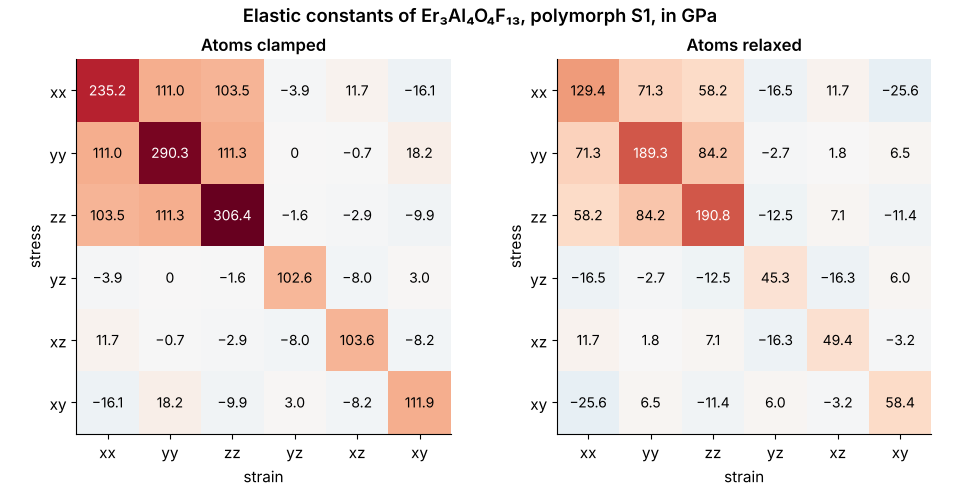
The elastic constants of polymorph S1 in GPa, with the atoms carried along by the strain (left) and after they relax (right). The atoms' own relaxation lowers the six diagonal constants by 35 to 56%.

The error bar of a constant is taken as the root of the summed squares of the fit's scatter, the change with the mesh and the change with the size of the strain, which is √(0.42² + 0.10² + 0.89²) = 0.99 GPa. A constant with an index of 1, 2 or 3 also has the noise in the pressure, which makes √(0.99² + 0.99²) = 1.40 GPa. It covers those alone, as far as the runs here test them. It leaves out the cutoff, the Fourier grids, the limit on forces, the stress left in the unstrained cell, the functional's error and the effect of temperature.

A crystal is mechanically stable if every strain costs energy, which needs all six eigenvalues to be positive in Kelvin's form, where each shear's row and column is multiplied by √2. They are 56.5, 62.0, 108.1, 112.1, 151.8 and 325.0 GPa. It is mechanically stable, since the tensor's least eigenvalue is 56.5 GPa, for a strain in the proportions ε₁ = 1, ε₂ = −0.63, ε₃ = 0.11, ε₄ = 0.95, ε₅ = 0.32, ε₆ = 0.87. This tests uniform strains only. The atoms relax within each strained cell's own size and symmetry, so an unstable vibration need not show.

### A polycrystal's moduli

The compliance is the tensor's inverse. In 1/TPa it is:

```
   12.04    -4.06    -1.36     2.60    -1.33     5.13
   -4.06     8.04    -2.58    -1.13     0.47    -3.03
   -1.36    -2.58     6.93     1.09    -0.16     0.92
    2.60    -1.13     1.09    26.21     7.86    -0.81
   -1.33     0.47    -0.16     7.86    23.14    -0.21
    5.13    -3.03     0.92    -0.81    -0.21    19.96
```

Voigt's bound gives every grain the same strain. With A = C₁₁ + C₂₂ + C₃₃ = 509.5, B = C₁₂ + C₁₃ + C₂₃ = 213.6 and D = C₄₄ + C₅₅ + C₆₆ = 153.0 GPa, the bulk modulus is (A + 2B)/9 = 104.1 GPa and the shear modulus (A − B + 3D)/15 = 50.3 GPa. Reuss's bound gives every grain the same stress. The same sums of the compliance are A′ = 27.01, B′ = -7.99 and D′ = 69.32 per TPa, so the bulk modulus is 1/(A′ + 2B′) = 90.8 GPa and the shear modulus 15/(4A′ − 4B′ + 3D′) = 43.1 GPa.

Hill's means of the two bounds are K = 97.4 GPa and G = 46.7 GPa. Young's modulus is then 9KG/(3K + G) = 120.8 GPa, and Poisson's ratio (3K − 2G)/(6K + 2G) = 0.293. The universal index of anisotropy comes from the ratios of the bounds, as 5 × 50.334/43.108 + 104.089/90.770 − 6 = 0.98, where an isotropic solid has 0.

Pugh's ratio K/G is 2.09. The larger it is, the more easily the crystal shears for its resistance to compression.

### How it depends on direction

Written with four indices, C_ijkl is the entry of Voigt's matrix, and S_ijkl is that of the compliance above, halved for each of its two pairs of indices that is a shear. Along a unit vector n, Young's modulus is 1/(S_ijkl n_i n_j n_k n_l), and the linear compressibility, by which a pressure shortens that direction, is S_ijkk n_i n_j. The shear modulus and Poisson's ratio also depend on a second direction at right angles, so the table has their ranges. The squares of the three sound speeds are the eigenvalues of C_ijkl n_j n_l over the density. The directions are those of the conventional cell.

| direction | Young's modulus (GPa) | linear compressibility (1/TPa) | shear modulus (GPa) | Poisson's ratio | sound speeds (km/s) |
| --- | --- | --- | --- | --- | --- |
| [1 0 0] | 83.1 | 6.63 | 43.2 to 50.1 | 0.07 to 0.38 | 2.88, 2.96, 4.93 |
| [0 1 0] | 128.0 | 1.52 | 37.3 to 47.3 | 0.32 to 0.49 | 2.70, 3.18, 5.77 |
| [0 0 1] | 116.1 | 3.52 | 36.4 to 65.0 | 0.17 to 0.42 | 2.57, 3.41, 5.62 |
| [1 1 0] | 139.2 | 4.51 | 29.2 to 32.3 | 0.13 to 0.24 | 2.27, 2.39, 5.59 |
| [1 −1 0] | 122.2 | 1.50 | 43.0 to 66.0 | 0.32 to 0.49 | 2.94, 3.47, 5.76 |
| [1 0 1] | 95.9 | 4.58 | 42.4 to 60.8 | 0.11 to 0.45 | 2.75, 3.32, 5.48 |
| [1 0 −1] | 136.4 | 3.78 | 31.5 to 55.8 | 0.08 to 0.40 | 2.36, 3.15, 5.55 |
| [0 1 1] | 103.9 | 3.88 | 40.8 to 56.2 | 0.04 to 0.56 | 2.80, 3.15, 5.34 |
| [0 1 −1] | 140.3 | 0.92 | 39.5 to 49.1 | 0.33 to 0.54 | 2.80, 3.06, 6.20 |
| [1 1 1] | 91.1 | 5.01 | 40.4 to 54.1 | 0.06 to 0.48 | 2.80, 3.19, 5.11 |
| [1 1 −1] | 101.6 | 2.24 | 38.4 to 54.1 | 0.23 to 0.54 | 2.78, 3.13, 5.60 |
| [1 −1 1] | 188.0 | 1.76 | 30.2 to 54.9 | 0.17 to 0.49 | 2.41, 3.11, 6.37 |
| [1 −1 −1] | 119.5 | 3.23 | 44.8 to 50.3 | 0.07 to 0.55 | 2.90, 3.08, 5.45 |

Over all directions, given as Cartesian unit vectors, Young's modulus runs from 73.0 GPa along (0.95, 0.25, -0.20) to 190.3 GPa along (0.64, -0.47, 0.61), and the linear compressibility runs from 0.30 per TPa along (-0.24, 0.86, -0.45) to 7.04 per TPa along (0.97, 0.25, -0.04). The shear modulus runs from 29.0 to 75.5 GPa, and Poisson's ratio from 0.03 to 0.66.

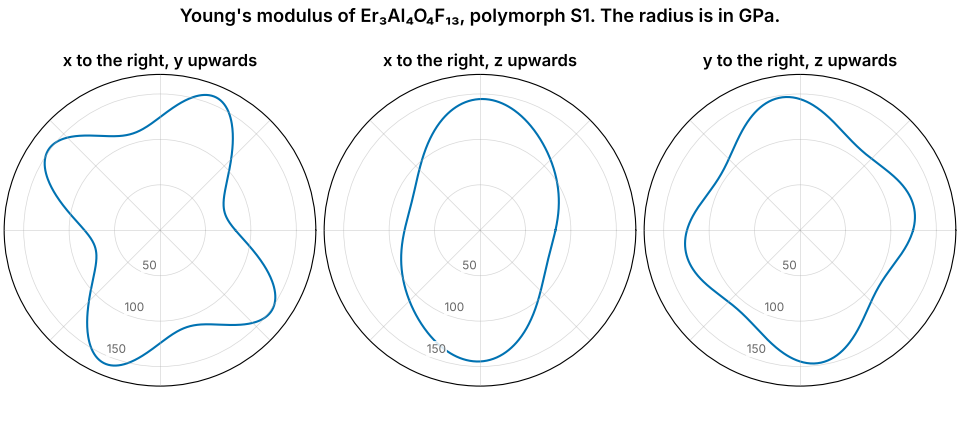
Young's modulus of polymorph S1 along each direction in the three Cartesian planes. An isotropic solid would give three equal circles. Over all directions, in these planes or not, it runs from 73.0 to 190.3 GPa.

### Sound and the Debye temperature

With the standard atomic masses, the cell's 920.68 u in 266.58 Å³ make a density ρ of 5.735 g/cm³. In a polycrystal the longitudinal speed is √((K + 4G/3)/ρ) = 5.277 km/s and the transverse √(G/ρ) = 2.854 km/s. With these as v_l and v_t, Debye's mean speed is v = [(2/v_t³ + 1/v_l³)/3]^(−1/3) = 3.185 km/s. Averaging the single crystal's own 1/v³ over directions gives 3.140 km/s instead. With 24 atoms in the cell, Debye's wave number is k_D = (6π² N/V)^(1/3) = 1.7469 per Å, and the Debye temperature is ħ k_D v/k_B = 425 K. It governs the lattice's heat capacity at low temperatures, and ignores the optical branches.

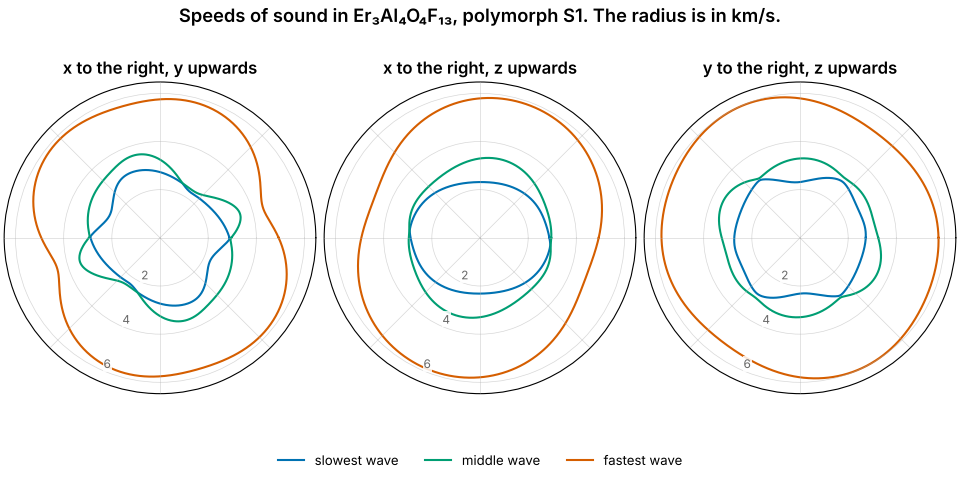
The phase speeds of the three sound waves of polymorph S1 along each direction in the three Cartesian planes. In these planes the slowest falls to 2.27 km/s, and the fastest reaches 5.99 km/s.

For error bars, the working above was repeated on 1,000 tensors. In each, every independent constant was shifted by a Gaussian draw with a standard deviation of 0.99 GPa. The noise in the pressure, 0.99 GPa, was drawn once for all the constants whose indices are both at most 3, and separately for each that has one such index. Half the range that holds the middle 68% of the results gives K = 97.4 ± 1.1 GPa, G = 46.7 ± 0.5 GPa, a Young's modulus of 120.8 ± 1.1 GPa, a Poisson's ratio of 0.293 ± 0.003, a longitudinal speed of 5.28 ± 0.02 km/s, a transverse speed of 2.85 ± 0.01 km/s and a Debye temperature of 425 ± 2 K. These leave out the uncertainty of Hill's mean itself, which the bounds put within ±6.7 GPa for K and ±3.6 GPa for G.

### Films

A film that is held to a substrate has an equal strain e in its plane and no stress on its faces. Its energy per volume is M e², where M is the plane's biaxial modulus, and its strain along the normal is proportional to e. The tensor gives these for the low-index planes:

| plane | biaxial modulus (GPa) | normal strain over e | energy at a misfit of 2% (meV/atom) |
| --- | --- | --- | --- |
| (1 0 0) | 202.2 | -1.13 | 5.6 |
| (0 1 0) | 121.0 | -0.87 | 3.4 |
| (0 0 1) | 176.2 | -0.73 | 4.9 |
| (1 1 0) | 186.2 | -1.12 | 5.2 |
| (1 0 1) | 205.2 | -0.93 | 5.7 |
| (1 0 −1) | 193.8 | -1.03 | 5.4 |
| (1 −1 0) | 193.8 | -0.64 | 5.4 |
| (0 1 1) | 186.1 | -0.81 | 5.2 |
| (0 1 −1) | 120.4 | -0.88 | 3.3 |
| (1 1 1) | 202.9 | -1.08 | 5.6 |
| (1 1 −1) | 160.2 | -1.07 | 4.4 |
| (1 −1 1) | 181.3 | -0.50 | 5.0 |
| (1 −1 −1) | 210.6 | -0.73 | 5.8 |

### How far to trust it

These are the constants of a perfect crystal at 0 K without vibrations. Warming usually softens a crystal, and pores soften a polycrystal much more. No error bar here covers the functional's own error. The cell has no centre of inversion, so a strain may polarise it. These constants are at zero electric field, and the sound speeds leave out the stiffening that such a polarisation would bring.

## Ideal strength of Er3Al4O4F13, polymorph S1

The ideal strength is the highest stress that a perfect crystal bears before it gives way. A real one fails at its flaws far sooner, but the ideal strength sets the limit, and shows which bonds go first and whether shear or tension is the easier way to fail.

The settings and the unstrained structure are those of the elastic constants: VASP with plane waves up to 600 eV and r²SCAN+rVV10, in a cell of 24 atoms with a 4×3×2 k-mesh. There is no spin polarisation or spin–orbit coupling. The 4f electrons of Er are frozen in the core, as in the trivalent ion, so any moment of theirs, its coupling to strain and any change of valence are left out. A load is applied in steps, each to the last one's relaxed cell. One strain is imposed, and the other five and the atoms relax until those stresses match the unstrained cell's, to forces under 10 meV/Å, or 20 after eight points. A relaxation starts from a guess in the open learned potential PET-OMat, where that stays near the start. That guess could break a bond too soon, so where the stress falls by over 3% straight after its highest, the step is done again without it. A load ends once its stress has fallen by about 2% from its highest, or after twelve steps, or at a step that doesn't settle. So only the first peak is found, which may be a slip or a change of structure rather than a fracture. The first pull is across the most widely spaced planes. The shear slides the most widely spaced planes along their shortest repeat, in one sense only. The cell keeps whatever symmetry the load leaves it, so a weaker way of failing that breaks that symmetry, or needs a larger cell, would be missed. The numbers of k-points and of points in the Fourier grids stay as they were, so along a stretch the k-mesh gets finer and the grids coarser.

For each point the listings have VASP's last cycle, its energy in eV and its stress, and then the largest force. The stress is in kbar, in the order xx, yy, zz, xy, yz, zx, and is positive in compression. In the tables it is multiplied by −0.1 and resolved on the load. It is the true stress, and the strain is the engineering one. Normal stresses first have the finite basis's offset taken off, which is 0.348 GPa, with tension positive, times the unstrained volume over the cell's own. The unstrained cell keeps a stress of -0.013 -0.029 -0.018 0.006 -0.009 0.003 GPa, with tension positive and in the order xx, yy, zz, yz, xz, xy. Indices are the conventional cell's, and Cartesian directions refer to the frame that has x along a and y in the plane of a and b. The unstrained cell's last point was:

```
DAV:  14    -0.282969415061E+03   -0.29959E-08   -0.13480E-08  1568   0.174E-03
   1 F= -.28296942E+03 E0= -.28296942E+03  d E =-.318470E-24
  in kB      -3.34781    -3.19613    -3.30411    -0.02972    -0.06106     0.09066
```

Gaps are followed on the k-mesh alone, whose points are in the calculated cell's reciprocal vectors, so the true one may be smaller.

The levels, in eV, are:

```
on the mesh  k = 0.0000 0.3333 0.0000  highest filled 2.1070  lowest empty 8.7619
on the mesh  k = 0.0000 0.0000 0.0000  highest filled 2.0929  lowest empty 8.3977
```

The gap is 8.3977 − 2.1070 = 6.2907 eV.

### The pull across (0 0 1)

In Cartesian axes the pull is along (0.00, 0.00, 1.00). Each step adds a strain of 3% to the last cell. At step 5 the stress fell when the relaxation started from the guess, so that run is set aside, and from that step on the listings are of runs without one.

Step 1:

```
point 1
DAV:   9    -0.282868852963E+03   -0.10969E-05   -0.81588E-06  3616   0.192E-02
   1 F= -.28286885E+03 E0= -.28286885E+03  d E =-.898015E-29
  in kB      -1.84846    -2.24168   -42.12536    -0.09227     0.02129     0.00695
  largest force 34.9 meV/Å
point 2
DAV:  10    -0.282869772769E+03    0.68443E-07   -0.14137E-06  2240   0.180E-02
   1 F= -.28286977E+03 E0= -.28286977E+03  d E =-.700862E-12
  in kB      -3.12364    -3.13202   -42.06823     0.00202    -0.06388     0.06612
  largest force 4.7 meV/Å
```

The last point's cell, positions and forces are:

```
  volume of cell :      270.36
      direct lattice vectors                 reciprocal lattice vectors
     4.705596995  0.010226473 -0.003904425     0.212481361 -0.008308284 -0.059754885
     0.279215339  7.110228487  0.004255051    -0.000326060  0.140669937 -0.024523626
     2.327677061  1.414076548  8.080334276     0.000102843 -0.000078090  0.123741297

 POSITION                                       TOTAL-FORCE (eV/Angst)
 -----------------------------------------------------------------------------------
      4.00496      3.99739      7.92761         0.000139      0.001054      0.000518
      1.29066      2.81716      2.69381         0.001802      0.001135     -0.000508
      4.81163      0.77920      1.32409         0.001626      0.001273     -0.000075
      4.01799      3.97146      0.44870        -0.000739     -0.001356      0.000214
      2.51457      7.20213      2.90445        -0.000760     -0.000446     -0.000037
      1.39340      5.13583      1.40074         0.000577     -0.000890      0.000914
      3.46035      4.70147      3.10039        -0.001030      0.001129      0.000306
      2.64078      7.80539      7.31259         0.002372      0.000029      0.002288
      6.09050      1.39462      4.77895         0.000979     -0.000561     -0.001386
      5.09739      4.20723      5.34101        -0.003150      0.001089      0.000407
      3.63884      2.20176      5.99386        -0.001224     -0.001970      0.000067
      4.87010      6.33090      6.59299        -0.002559     -0.000256      0.001577
      2.50608      5.40966      5.57281         0.002170      0.001709     -0.003775
      4.94994      6.70770      3.66587         0.000498      0.000292     -0.001689
      2.33645      0.02650      0.06116         0.000190      0.000944      0.000351
      3.81864      1.85493      3.67668        -0.000855      0.000159      0.000265
      6.45419      3.22268      6.98059         0.000124     -0.001153     -0.000006
      5.42963      4.70845      7.12091         0.001354      0.000377      0.001410
      5.40620      1.15159      2.95564         0.000904     -0.000579     -0.002410
      3.18315      2.33101      7.78673        -0.002636     -0.001735      0.001211
      0.87168      3.47446      1.12563         0.000692     -0.000744      0.001792
      2.39653      3.48886      4.45240        -0.000527     -0.000201     -0.001199
      3.83861      6.03144      1.37628         0.000292      0.000559      0.000147
      3.47716      7.25940      5.20746        -0.000238      0.000142     -0.000384
 -----------------------------------------------------------------------------------
    total drift:                               -0.002100      0.002407     -0.000620
```

The levels, in eV, are:

```
on the mesh  k = 0.0000 0.3333 0.0000  highest filled 1.9797  lowest empty 8.6137
on the mesh  k = 0.0000 0.0000 0.0000  highest filled 1.9638  lowest empty 8.1859
```

The gap is 8.1859 − 1.9797 = 6.2062 eV.

Step 2:

```
point 1
DAV:  10    -0.282602426818E+03    0.11481E-05   -0.96859E-07  2336   0.233E-02
   1 F= -.28260243E+03 E0= -.28260243E+03  d E =-.318872E-13
  in kB      -1.51773    -1.39201   -65.35225    -0.15999     0.05630     0.40157
  largest force 35.2 meV/Å
point 2
DAV:  11    -0.282603749708E+03   -0.10072E-06   -0.10106E-05  4040   0.239E-02
   1 F= -.28260375E+03 E0= -.28260375E+03  d E =-.312663E-31
  in kB      -3.26974    -3.17083   -67.82703     0.04340    -0.07636     0.05143
  largest force 8.9 meV/Å
```

The last point's cell, positions and forces are:

```
  volume of cell :      275.21
      direct lattice vectors                 reciprocal lattice vectors
     4.696728921  0.020216735 -0.000479542     0.212946080 -0.008799848 -0.058166886
     0.293917450  7.040956818  0.010817494    -0.000614054  0.142088555 -0.023933212
     2.332567017  1.412455163  8.325726942     0.000013063 -0.000185120  0.120137378

 POSITION                                       TOTAL-FORCE (eV/Angst)
 -----------------------------------------------------------------------------------
      3.97276      3.97889      8.20073        -0.004546      0.005466     -0.005409
      1.27488      2.79083      2.76300         0.000005     -0.000728     -0.001539
      4.79564      0.77562      1.37344         0.002893      0.000355      0.002165
      3.98680      3.93975      0.48361        -0.001990     -0.000186      0.000930
      2.53310      7.15271      2.93002         0.000472      0.001040      0.000501
      1.36998      5.08724      1.44887         0.001417     -0.000177      0.000329
      3.48203      4.62322      3.14271         0.000237     -0.000103      0.000387
      2.67552      7.73657      7.53428         0.001838      0.000624      0.001215
      1.42632      1.35694      4.89049         0.003656      0.000203      0.000536
      5.17546      4.18917      5.57900         0.001067     -0.000820      0.000058
      3.59798      2.26610      6.19445        -0.001016     -0.002737     -0.000163
      4.92209      6.28763      6.81744         0.001068     -0.001000     -0.000459
      2.61974      5.39151      5.61670         0.000426     -0.000248     -0.000478
      4.96434      6.64624      3.78053        -0.001390      0.000637      0.000035
      2.31479      0.02004      0.04539        -0.000861     -0.001615     -0.000253
      3.83810      1.85096      3.83653        -0.000155      0.000712      0.001914
      6.40488      3.18832      7.30024        -0.001963     -0.001005      0.001987
      5.40532      4.66339      7.40167        -0.002555      0.000574      0.001213
      5.40374      1.12610      3.01883        -0.001365     -0.001848     -0.001870
      3.15261      2.31451      8.03898         0.001441     -0.001666      0.001145
      0.84054      3.42420      1.18156         0.000339     -0.001369      0.000815
      2.37579      3.48359      4.53142        -0.000761      0.000076     -0.001061
      3.80404      5.98324      1.42613         0.000124      0.002301     -0.002785
      3.58245      7.24852      5.41047         0.001620      0.001513      0.000787
 -----------------------------------------------------------------------------------
    total drift:                               -0.004994      0.001524     -0.002555
```

The levels, in eV, are:

```
on the mesh  k = 0.0000 0.3333 0.0000  highest filled 1.8253  lowest empty 8.3865
on the mesh  k = 0.0000 0.0000 0.0000  highest filled 1.8087  lowest empty 7.9028
```

The gap is 7.9028 − 1.8253 = 6.0775 eV.

Step 3:

```
point 1
DAV:  10    -0.282234532625E+03    0.11484E-05   -0.76915E-07  2336   0.190E-02
   1 F= -.28223453E+03 E0= -.28223453E+03  d E =-.194690E-29
  in kB      -1.38465    -1.37252   -81.88257    -0.09664     0.21525     0.18357
  largest force 47.4 meV/Å
point 2
DAV:  10    -0.282236293887E+03   -0.61882E-06   -0.11306E-05  4504   0.285E-02
   1 F= -.28223629E+03 E0= -.28223629E+03  d E =-.250551E-20
  in kB      -3.07138    -2.89434   -82.38712    -0.04605    -0.09219     0.13617
  largest force 4.3 meV/Å
```

The last point's cell, positions and forces are:

```
  volume of cell :      280.81
      direct lattice vectors                 reciprocal lattice vectors
     4.693378019  0.022300878  0.009750897     0.213227036 -0.008964255 -0.056935390
     0.297132534  6.980143646  0.013785810    -0.000632715  0.143336430 -0.023275654
     2.350294375  1.403797614  8.580995162    -0.000241281 -0.000220091  0.116638691

 POSITION                                       TOTAL-FORCE (eV/Angst)
 -----------------------------------------------------------------------------------
      3.94834      3.95417      8.48464        -0.000881      0.002780     -0.002261
      1.25643      2.76275      2.82765         0.001641      0.002110     -0.002394
      4.78352      0.75280      1.43590         0.001653     -0.000140      0.000160
      3.95709      3.90548      0.52438        -0.002482     -0.000186     -0.000011
      2.53791      7.11317      2.93141         0.000519      0.002669     -0.001151
      1.34468      5.04160      1.49511        -0.000167      0.000590     -0.004205
      3.50768      4.55567      3.17251        -0.000997      0.000458     -0.001902
      2.71402      7.66172      7.75485         0.000885     -0.000359      0.000954
      1.48679      1.32762      5.00217         0.003682     -0.000578      0.001847
      5.31514      4.13609      5.85883        -0.001220      0.001083      0.002394
      3.53724      2.34777      6.40321        -0.000646     -0.001119     -0.000253
      4.96499      6.21924      7.05797         0.003446      0.000660      0.000193
      2.73876      5.39392      5.61481         0.000968      0.000971      0.003631
      4.97496      6.59921      3.91956         0.001016      0.000441     -0.000388
      2.58217      6.97920      0.03766        -0.000455      0.001223      0.000257
      3.86703      1.85450      4.00800        -0.003081      0.002390      0.001425
      6.34795      3.11382      7.69133        -0.000382     -0.001404      0.000209
      5.40352      4.60509      7.69915        -0.002151     -0.000629      0.001132
      5.40275      1.09173      3.09022        -0.001432     -0.003391     -0.002305
      3.13593      2.29236      8.31298        -0.001425     -0.002145      0.001521
      0.80556      3.38021      1.23595        -0.000231     -0.002281      0.003309
      2.36910      3.47505      4.59355         0.000884     -0.003558     -0.000697
      3.75794      5.93442      1.46476         0.000321      0.000360      0.000212
      3.69405      7.25147      5.64233         0.000535      0.000055     -0.001678
 -----------------------------------------------------------------------------------
    total drift:                               -0.000913      0.000068      0.001432
```

The levels, in eV, are:

```
on the mesh  k = 0.0000 0.3333 0.0000  highest filled 1.6488  lowest empty 8.0708
on the mesh  k = 0.0000 0.0000 0.0000  highest filled 1.6341  lowest empty 7.5659
```

The gap is 7.5659 − 1.6488 = 5.9171 eV.

Step 4:

```
point 1
DAV:  10    -0.281773924762E+03    0.11358E-05   -0.81764E-07  2360   0.194E-02
   1 F= -.28177392E+03 E0= -.28177392E+03  d E =-.178794E-14
  in kB      -1.45145    -1.79860   -99.37674     0.15820     0.21077     0.53242
  largest force 31.2 meV/Å
point 2
DAV:  11    -0.281775257857E+03   -0.67730E-06   -0.71127E-06  3576   0.252E-02
   1 F= -.28177526E+03 E0= -.28177526E+03  d E =-.729787E-26
  in kB      -3.07948    -2.90052  -100.21821    -0.03953    -0.07884     0.13820
  largest force 13.0 meV/Å
point 3
DAV:  11    -0.281775156871E+03    0.97225E-08   -0.20762E-06  2200   0.211E-02
   1 F= -.28177516E+03 E0= -.28177516E+03  d E =-.684645E-23
  in kB      -3.19718    -3.02486   -99.86118    -0.07479    -0.15681    -0.06347
  largest force 5.2 meV/Å
```

The last point's cell, positions and forces are:

```
  volume of cell :      285.12
      direct lattice vectors                 reciprocal lattice vectors
     4.675044737  0.020069279  0.024827866     0.214237414 -0.008977300 -0.055958457
     0.293009263  6.907840991  0.013577725    -0.000501887  0.144828674 -0.022565919
     2.368524073  1.386433784  8.845491184    -0.000600559 -0.000197112  0.113243652

 POSITION                                       TOTAL-FORCE (eV/Angst)
 -----------------------------------------------------------------------------------
      3.94077      3.90801      8.77042        -0.001820      0.001159     -0.003713
      1.23516      2.73346      2.89648        -0.000420      0.001234      0.001341
      4.75077      0.73870      1.48364         0.001214     -0.000376      0.000370
      3.92096      3.85331      0.56754         0.000194     -0.000087      0.000959
      2.52265      7.06527      2.96773         0.001091      0.000027      0.001825
      1.31937      4.98651      1.53742         0.000340     -0.000151      0.000042
      3.47686      4.49470      3.23485         0.002386     -0.002233      0.002673
      2.74751      7.56314      7.97814         0.000443     -0.000778     -0.004485
      1.54074      1.30506      5.16826         0.000334     -0.000689     -0.001188
      5.40129      4.08396      6.12839         0.001908      0.000302      0.001864
      3.53202      2.36662      6.62595        -0.003920      0.002252      0.002670
      4.98455      6.14559      7.30627         0.001242     -0.000884     -0.000793
      2.81736      5.36557      5.67537        -0.002154      0.001916     -0.000362
      4.96294      6.54260      4.03853        -0.001299     -0.000177     -0.001170
      2.55690      6.88477      0.05254         0.000821     -0.000942      0.002425
      3.87964      1.86217      4.17965         0.001063      0.000218     -0.000180
      6.31848      3.04471      8.01117        -0.002181     -0.002195      0.000620
      5.40485      4.54526      7.98495        -0.000781      0.000719     -0.001361
      5.36399      1.06273      3.14627        -0.001367      0.000930     -0.000633
      3.13452      2.24927      8.58028         0.001859     -0.001290     -0.001312
      0.78320      3.32010      1.28229         0.000110      0.000232      0.000217
      2.34158      3.44403      4.69774        -0.001869      0.001361      0.001269
      3.69946      5.85809      1.51942         0.001393     -0.000209     -0.000770
      3.77098      7.21455      5.85641         0.001412     -0.000338     -0.000310
 -----------------------------------------------------------------------------------
    total drift:                               -0.001454     -0.002605     -0.006117
```

The levels, in eV, are:

```
on the mesh  k = 0.0000 0.3333 0.0000  highest filled 1.5271  lowest empty 7.7825
on the mesh  k = 0.0000 0.0000 0.0000  highest filled 1.5163  lowest empty 7.2806
```

The gap is 7.2806 − 1.5271 = 5.7535 eV.

Step 5:

```
point 1
DAV:  10    -0.281089745305E+03    0.92585E-06   -0.81511E-07  2384   0.161E-02
   1 F= -.28108975E+03 E0= -.28108975E+03  d E =-.170219E-22
  in kB     -25.59541   -31.98225  -159.41853     1.12518     1.23202     0.66995
  largest force 528.2 meV/Å
point 2
DAV:  15    -0.281226386664E+03    0.15407E-06   -0.52639E-07  2240   0.139E-02
   1 F= -.28122639E+03 E0= -.28122639E+03  d E =-.302633E-22
  in kB      -2.53549    -1.66716  -106.08333    -0.60825    -0.16240     1.20388
  largest force 186.0 meV/Å
point 3
DAV:  13    -0.281238976528E+03    0.11430E-06   -0.18010E-06  2432   0.197E-02
   1 F= -.28123898E+03 E0= -.28123898E+03  d E =-.145361E-20
  in kB      -0.46567    -0.55937  -103.26469    -0.85501    -0.46263     0.88984
  largest force 129.1 meV/Å
point 4
DAV:  12    -0.281238610264E+03    0.81164E-06   -0.34429E-06  2816   0.207E-02
   1 F= -.28123861E+03 E0= -.28123861E+03  d E =-.486096E-25
  in kB      -1.75125    -2.13850  -101.86844    -0.05575     0.02144    -1.72639
  largest force 302.0 meV/Å
point 5
DAV:  12    -0.281243519725E+03   -0.28280E-06   -0.15170E-06  2336   0.218E-02
   1 F= -.28124352E+03 E0= -.28124352E+03  d E =-.168776E-18
  in kB      -2.77635    -3.05624  -103.92476    -0.01621     0.01264    -0.01609
  largest force 49.4 meV/Å
point 6
DAV:  12    -0.281246086872E+03    0.25501E-06   -0.68690E-07  2048   0.189E-02
   1 F= -.28124609E+03 E0= -.28124609E+03  d E =-.439949E-20
  in kB      -3.04034    -3.49596  -101.12329    -0.12329     0.18810    -0.27727
  largest force 47.3 meV/Å
point 7
DAV:  12    -0.281246954196E+03    0.45623E-06   -0.89699E-07  2184   0.219E-02
   1 F= -.28124695E+03 E0= -.28124695E+03  d E =-.582572E-23
  in kB      -2.99804    -2.86854   -98.05782    -0.11353    -0.06391    -1.07766
  largest force 36.8 meV/Å
point 8
DAV:   8    -0.281247455746E+03   -0.36645E-06   -0.53209E-06  3168   0.408E-02
   1 F= -.28124746E+03 E0= -.28124746E+03  d E =-.578947E-21
  in kB      -3.17203    -3.01363   -98.91088    -0.01880    -0.18566    -1.02247
  largest force 27.0 meV/Å
point 9
DAV:  12    -0.281244757199E+03   -0.49847E-06   -0.56704E-06  3424   0.205E-02
   1 F= -.28124476E+03 E0= -.28124476E+03  d E =-.279708E-19
  in kB      -3.28140    -2.98752  -101.34104    -0.06074    -0.10413    -0.37549
  largest force 48.4 meV/Å
point 10
DAV:  12    -0.281247344859E+03    0.41306E-06   -0.77580E-07  2120   0.206E-02
   1 F= -.28124734E+03 E0= -.28124734E+03  d E =-.824225E-21
  in kB      -3.13854    -2.95895   -99.28023    -0.06335    -0.09832    -0.74998
  largest force 14.7 meV/Å
```

The last point's cell, positions and forces are:

```
  volume of cell :      289.92
      direct lattice vectors                 reciprocal lattice vectors
     4.672609753  0.004696618  0.102410458     0.215289607 -0.008320817 -0.057857735
     0.270666524  6.824589494  0.025675510     0.000336141  0.146598623 -0.022060004
     2.512320120  1.371297993  9.151172174    -0.002410242 -0.000318195  0.109984996

 POSITION                                       TOTAL-FORCE (eV/Angst)
 -----------------------------------------------------------------------------------
      4.07786      3.86047      9.11119         0.000416      0.003099      0.005291
      1.22152      2.69529      2.96485        -0.001078      0.000835      0.000931
      4.73464      0.75480      1.57139        -0.001173     -0.001838     -0.000753
      3.89693      3.76118      0.63823        -0.000376      0.001053     -0.000486
      2.53767      7.01083      3.03207         0.000957     -0.001543     -0.004828
      1.27201      4.91225      1.60825        -0.001092      0.001483     -0.002791
      3.46107      4.44922      3.30881        -0.002538      0.002512     -0.002673
      2.81701      7.43295      8.39483        -0.002411     -0.004238      0.013897
      1.69715      1.31321      5.50037        -0.001378      0.000724      0.002887
      5.53862      4.04615      6.44804        -0.000529      0.000253     -0.003041
      3.80318      2.23171      7.06270         0.004238     -0.005583     -0.006318
      5.09128      6.07566      7.64146        -0.000365      0.001326     -0.000724
      2.97542      5.27101      5.80484         0.000294     -0.001837      0.001323
      5.01137      6.51836      4.24506        -0.001474      0.000708      0.007220
      2.51184      6.78498      0.15425         0.008972     -0.002607      0.005116
      3.93289      1.92032      4.48086        -0.006658      0.003346      0.004351
      6.47589      2.99184      8.32907        -0.001930      0.004492     -0.001569
      5.54022      4.47910      8.32286        -0.001250      0.000110      0.002046
      5.38069      1.00863      3.20316         0.007908     -0.003951     -0.011782
      3.28238      2.20950      8.86799        -0.001507     -0.002899      0.000385
      0.74485      3.24129      1.31907         0.002596     -0.000642     -0.001837
      2.30206      3.41386      4.78257        -0.001575     -0.001667     -0.001270
      3.68104      5.75793      1.54497        -0.001053      0.003321     -0.011406
      3.89872      7.13713      6.13084         0.001007      0.003542      0.006032
 -----------------------------------------------------------------------------------
    total drift:                               -0.000540     -0.000914      0.007686
```

The levels, in eV, are:

```
on the mesh  k = 0.0000 0.3333 0.0000  highest filled 1.4467  lowest empty 7.4175
on the mesh  k = 0.0000 0.0000 0.0000  highest filled 1.4401  lowest empty 6.9078
```

The gap is 6.9078 − 1.4467 = 5.4611 eV.

Step 6:

```
point 1
DAV:  11    -0.280553084750E+03    0.32190E-06   -0.53230E-07  2288   0.116E-02
   1 F= -.28055308E+03 E0= -.28055308E+03  d E =-.567672E-14
  in kB     -24.51716   -31.49963  -157.97438    -0.31318     0.79930    -0.84038
  largest force 561.8 meV/Å
point 2
DAV:  16    -0.280756190807E+03    0.88943E-07   -0.46254E-07  2168   0.128E-02
   1 F= -.28075619E+03 E0= -.28075619E+03  d E =-.104999E-14
  in kB      -3.59875    -5.74882  -104.56410    -3.25447     1.93487    -0.59677
  largest force 258.5 meV/Å
point 3
DAV:  14    -0.280853200063E+03   -0.36519E-06   -0.18964E-06  2408   0.302E-02
   1 F= -.28085320E+03 E0= -.28085320E+03  d E =-.173676E-28
  in kB       3.62552     3.18879   -78.71904    -6.17557     1.73816    -1.66361
  largest force 259.6 meV/Å
point 4
DAV:  15    -0.280905823706E+03    0.76414E-06   -0.21263E-06  2360   0.273E-02
   1 F= -.28090582E+03 E0= -.28090582E+03  d E =-.290390E-23
  in kB       1.49261     4.26974   -67.60474    -5.45922     2.05233    -0.47333
  largest force 260.4 meV/Å
point 5
DAV:  15    -0.280863601753E+03    0.26320E-06   -0.95804E-07  2320   0.170E-02
   1 F= -.28086360E+03 E0= -.28086360E+03  d E =-.348237E-11
  in kB      -4.85792    -2.83124   -54.76953     1.28624     1.55532    -5.10403
  largest force 830.6 meV/Å
point 6
DAV:  14    -0.280918816298E+03   -0.24533E-06   -0.21326E-06  2600   0.165E-02
   1 F= -.28091882E+03 E0= -.28091882E+03  d E =-.275256E-22
  in kB      -6.95337    -4.11900   -69.70821     0.30780     0.05836    -0.54647
  largest force 256.2 meV/Å
point 7
DAV:  10    -0.280931795106E+03    0.49742E-06   -0.60024E-06  3376   0.473E-02
   1 F= -.28093180E+03 E0= -.28093180E+03  d E =-.484690E-20
  in kB      -3.08644    -2.76227   -68.89577     0.43671    -0.24026     0.91382
  largest force 132.2 meV/Å
point 8
DAV:  10    -0.280934161025E+03    0.10934E-07   -0.53392E-06  3040   0.457E-02
   1 F= -.28093416E+03 E0= -.28093416E+03  d E =-.207503E-17
  in kB      -2.81561    -3.12420   -67.23718    -0.41442    -0.25790    -0.00164
  largest force 148.0 meV/Å
point 9
DAV:  10    -0.280935137209E+03    0.21557E-07   -0.81437E-07  2168   0.200E-02
   1 F= -.28093514E+03 E0= -.28093514E+03  d E =-.752152E-17
  in kB      -3.04588    -2.77894   -66.76977    -0.00161    -0.90583     0.36685
  largest force 58.2 meV/Å
point 10
DAV:  11    -0.280934741146E+03   -0.31042E-06   -0.11364E-06  2072   0.157E-02
   1 F= -.28093474E+03 E0= -.28093474E+03  d E =-.256362E-16
  in kB      -3.12830    -3.02847   -65.21469    -0.14019    -0.62899     0.96063
  largest force 121.5 meV/Å
point 11
DAV:  11    -0.280935470760E+03    0.10716E-05   -0.84520E-06  3368   0.293E-02
   1 F= -.28093547E+03 E0= -.28093547E+03  d E =-.482113E-16
  in kB      -3.13508    -2.97122   -66.40925    -0.12799    -0.59325     0.42350
  largest force 13.9 meV/Å
```

The last point's cell, positions and forces are:

```
  volume of cell :      295.11
      direct lattice vectors                 reciprocal lattice vectors
     4.649235106 -0.098913802  0.058412174     0.215710511 -0.002657099 -0.053956287
     0.115474397  6.776633770  0.127934253     0.003444792  0.147953529 -0.023642370
     2.374414272  1.450185530  9.421197409    -0.001384201 -0.001992647  0.106799203

 POSITION                                       TOTAL-FORCE (eV/Angst)
 -----------------------------------------------------------------------------------
      3.84794      3.87307      9.39446        -0.001174     -0.000473     -0.000667
      1.10062      2.61377      3.03158        -0.002079     -0.000867     -0.004353
      4.69508      0.61372      1.51904        -0.003033      0.001552     -0.000993
      3.77119      3.56184      0.66407        -0.000461     -0.001764     -0.001426
      2.47645      6.87803      3.13618        -0.002192      0.001752      0.000659
      1.16006      4.80235      1.70954         0.001645     -0.000279      0.002698
      3.28454      4.38606      3.40663         0.001307      0.000435     -0.000538
      2.40856      7.41476      8.91188        -0.003420      0.001138      0.003151
      1.59215      1.35638      5.78395         0.003173      0.002271     -0.000471
      5.38053      4.09237      6.69791         0.001772      0.002449      0.001194
      3.70562      2.14993      7.43755        -0.001885     -0.001482      0.013685
      4.78408      6.05681      7.94797        -0.002526     -0.001133      0.001363
      2.82318      5.37317      5.85060         0.001016      0.000332     -0.003373
      4.81703      6.64741      4.38458         0.005286      0.001226     -0.009946
      2.29301      6.69410      0.33527        -0.001432     -0.001543      0.002104
      3.77214      2.26086      4.93002        -0.004954      0.003788      0.005699
      6.26168      2.93825      8.53453        -0.000727     -0.001026      0.000014
      5.31000      4.43394      8.56597        -0.000029      0.001381      0.000808
      0.85487      0.89793      2.97807         0.003668     -0.007925      0.005658
      3.08040      2.21665      9.13387         0.002943     -0.002979     -0.011881
      0.64049      3.13298      1.35133         0.001322      0.000999     -0.002095
      2.01885      3.48460      4.92876         0.005414     -0.003897      0.000840
      3.51141      5.54229      1.54526        -0.002732     -0.002433     -0.002786
      3.81453      7.20742      6.31261        -0.000900      0.008479      0.000654
 -----------------------------------------------------------------------------------
    total drift:                                0.001984     -0.007724      0.011438
```

The levels, in eV, are:

```
on the mesh  k = 0.0000 0.0000 0.5000  highest filled 1.3469  lowest empty 7.0175
on the mesh  k = 0.0000 0.0000 0.0000  highest filled 1.3468  lowest empty 6.6117
```

The gap is 6.6117 − 1.3469 = 5.2648 eV.

The table follows the longest of each kind of bond that the unstrained crystal has, which are the contacts within 1.2 times an atom's nearest distance and under 1 Å longer than the sum of the covalent radii, or else under 1.1 times that sum, counting only a cation's distances to anions. Together, the steps are:

| strain (%) | stress (GPa) | energy (meV/atom) | volume (Å³/atom) | space group | gap on the mesh (eV) | longest Al–F (Å) | longest Al–O (Å) | longest Er–F (Å) | longest Er–O (Å) |
| --- | --- | --- | --- | --- | --- | --- | --- | --- | --- |
| 0.00 | -0.018 | 0.00 | 11.107 | P1 | 6.291 | 1.941 | 1.860 | 2.619 | 2.273 |
| 3.00 | 3.863 | 4.15 | 11.265 | P1 | 6.206 | 1.963 | 1.863 | 2.633 | 2.266 |
| 6.09 | 6.445 | 15.24 | 11.467 | P1 | 6.077 | 2.020 | 1.863 | 2.866 | 2.258 |
| 9.27 | 7.908 | 30.55 | 11.701 | P1 | 5.917 | 2.089 | 1.858 | 3.193 | 2.245 |
| 12.55 | 9.661 | 49.76 | 11.880 | P1 | 5.753 | 2.232 | 1.863 | 3.388 | 2.237 |
| 15.94 | 9.608 | 71.75 | 12.080 | P1 | 5.461 | 2.614 | 1.892 | 3.506 | 2.253 |
| 19.40 | 6.326 | 84.75 | 12.296 | P1 | 5.265 | 2.953 | 1.869 | 3.598 | 2.281 |

In the relaxed steps the other five stresses stay within 0.085 GPa of the unstrained cell's. The first step's rise in stress over its strain is 129.4 GPa, where the elastic tensor, calculated separately, gives 144.4 for a very small one. The work of a step is the mean of stress times volume at its two ends, times its logarithmic strain, summed over the components. Up to step 4 that comes to 49.4 meV per atom, against a rise in energy of 49.8.

The highest stress is 9.66 GPa, at step 4, so the peak lies at a strain between 9.3 and 15.9%. The curve doesn't bend steadily downwards before it, so the steps set no upper limit, and the strength is at least that. At step 5 the bond that has stretched most in proportion, which need not be the longest, is Er–F, from 2.38 Å at rest to 3.39.

### The pull along [0 1 0]

In Cartesian axes the pull is along (0.04, 1.00, 0.00). Each step adds a strain of 3% to the last cell. At step 6 the stress fell when the relaxation started from the guess, so that run is set aside, and from that step on the listings are of runs without one.

Step 1:

```
point 1
DAV:   9    -0.282877756229E+03   -0.68684E-06   -0.76559E-06  3608   0.220E-02
   1 F= -.28287776E+03 E0= -.28287776E+03  d E =-.207516E-21
  in kB      -2.16215   -38.69878    -2.73432    -0.87202     0.16679     0.08502
  largest force 49.3 meV/Å
point 2
DAV:  11    -0.282878684809E+03   -0.22506E-06   -0.73136E-06  3504   0.203E-02
   1 F= -.28287868E+03 E0= -.28287868E+03  d E =-.817347E-11
  in kB      -3.42739   -39.80021    -3.32086    -1.37490     0.02419     0.18895
  largest force 8.8 meV/Å
```

The last point's cell, positions and forces are:

```
  volume of cell :      268.10
      direct lattice vectors                 reciprocal lattice vectors
     4.659399564 -0.020741823 -0.000389422     0.214584155 -0.006865397 -0.062355658
     0.228420565  7.404903451 -0.029222157     0.000598572  0.134929031 -0.024872362
     2.301437585  1.420884626  7.763483213     0.000013017  0.000507536  0.128711413

 POSITION                                       TOTAL-FORCE (eV/Angst)
 -----------------------------------------------------------------------------------
      3.99839      4.09120      7.57472         0.000799     -0.003909      0.007879
      1.29744      2.91438      2.57436         0.000999      0.000325      0.000629
      4.76567      0.74821      1.26922        -0.001085      0.003261     -0.001610
      3.98920      4.11814      0.41276         0.001378     -0.001635      0.000938
      2.42968      7.48426      2.79309        -0.000365     -0.000842      0.000511
      1.40710      5.31959      1.32589        -0.000372     -0.000304     -0.000982
      3.37360      4.98628      3.04210        -0.000063     -0.001307     -0.000330
      2.52538      8.05490      7.00131        -0.003760     -0.005879     -0.001430
      6.00986      1.44487      4.62043        -0.000630     -0.001565      0.001002
      4.94711      4.24363      5.04306         0.001574      0.000773     -0.001998
      3.61862      2.13237      5.74174         0.000279      0.000616      0.000124
      4.68843      6.45498      6.30177         0.000451      0.001030     -0.000706
      2.29078      5.54431      5.45668        -0.005254      0.000722      0.000756
      4.84335      7.03167      3.55860        -0.000779      0.000464      0.001462
      2.32786      0.02015      0.07515         0.000485      0.000659     -0.001211
      3.74690      1.91873      3.44956         0.000558     -0.001621     -0.000609
      6.42323      3.29489      6.63852         0.001712      0.002178      0.000285
      5.41589      4.85346      6.74317         0.000617      0.000243     -0.000954
      5.33995      1.21418      2.86434         0.001072      0.000806     -0.001953
      3.20401      2.41140      7.47821         0.003330      0.005265     -0.000934
      0.90239      3.65084      1.04035        -0.000565      0.002511     -0.000213
      2.46109      3.55396      4.29510        -0.001442     -0.000059     -0.001254
      3.80167      6.24858      1.28022         0.000705     -0.002035      0.001124
      3.24980      7.44584      4.97968         0.000357      0.000304     -0.000527
 -----------------------------------------------------------------------------------
    total drift:                                0.000978      0.000532     -0.000769
```

The levels, in eV, are:

```
on the mesh  k = 0.0000 0.3333 0.0000  highest filled 2.1288  lowest empty 8.5200
on the mesh  k = 0.0000 0.0000 0.0000  highest filled 2.1207  lowest empty 8.2127
```

The gap is 8.2127 − 2.1288 = 6.0839 eV.

Step 2:

```
point 1
DAV:  10    -0.282626919780E+03    0.11347E-05   -0.14771E-06  2488   0.260E-02
   1 F= -.28262692E+03 E0= -.28262692E+03  d E =-.537486E-21
  in kB      -2.40413   -72.62282    -2.35645    -1.99156     0.73646     0.59118
  largest force 79.6 meV/Å
point 2
DAV:  12    -0.282633098170E+03    0.11183E-05   -0.64263E-06  3088   0.369E-02
   1 F= -.28263310E+03 E0= -.28263310E+03  d E =-.119654E-12
  in kB      -3.19769   -70.07942    -3.40709    -2.25782     0.20613     0.29298
  largest force 32.5 meV/Å
point 3
DAV:  10    -0.282633924791E+03   -0.34742E-06   -0.10601E-05  3856   0.231E-02
   1 F= -.28263392E+03 E0= -.28263392E+03  d E =-.501290E-22
  in kB      -3.42672   -67.89163    -3.34085    -2.27069    -0.14970     0.03566
  largest force 21.6 meV/Å
point 4
DAV:  11    -0.282633882591E+03   -0.32746E-06   -0.29525E-06  2784   0.185E-02
   1 F= -.28263388E+03 E0= -.28263388E+03  d E =-.655799E-30
  in kB      -3.25095   -64.66831    -3.03185    -2.24258    -0.28773    -0.00619
  largest force 15.8 meV/Å
point 5
DAV:   7    -0.282634059258E+03   -0.33828E-07   -0.64256E-06  3776   0.207E-02
   1 F= -.28263406E+03 E0= -.28263406E+03  d E =-.168827E-21
  in kB      -3.42421   -65.49707    -3.28185    -2.35244    -0.16992     0.04783
  largest force 13.5 meV/Å
point 6
DAV:  11    -0.282624808030E+03    0.82203E-06   -0.63967E-06  4192   0.248E-02
   1 F= -.28262481E+03 E0= -.28262481E+03  d E =-.306673E-23
  in kB      -4.41235   -76.18552    -4.97553    -3.01024     1.58808     0.72729
  largest force 105.2 meV/Å
point 7
DAV:  13    -0.282634124712E+03    0.50682E-06   -0.88547E-07  2232   0.187E-02
   1 F= -.28263412E+03 E0= -.28263412E+03  d E =-.194527E-14
  in kB      -3.49041   -66.47938    -3.43103    -2.45080    -0.00695     0.15611
  largest force 12.0 meV/Å
point 8
DAV:   6    -0.282634157144E+03    0.27290E-07   -0.62903E-06  3768   0.290E-02
   1 F= -.28263416E+03 E0= -.28263416E+03  d E =-.135774E-13
  in kB      -3.45395   -66.10937    -3.36574    -2.38090    -0.00481     0.12188
  largest force 10.8 meV/Å
point 9
DAV:   7    -0.282634155174E+03    0.23220E-06   -0.87624E-07  1880   0.159E-02
   1 F= -.28263416E+03 E0= -.28263416E+03  d E =-.240533E-13
  in kB      -3.52142   -66.27164    -3.39252    -2.34207    -0.05671     0.07446
  largest force 5.7 meV/Å
```

The last point's cell, positions and forces are:

```
  volume of cell :      269.93
      direct lattice vectors                 reciprocal lattice vectors
     4.639858093 -0.011078497 -0.028662757     0.215119595 -0.008171386 -0.062278763
     0.244039351  7.626971753 -0.157762958     0.000169240  0.130630522 -0.023094105
     2.246940071  1.338156061  7.585671650     0.000816358  0.002685912  0.131111861

 POSITION                                       TOTAL-FORCE (eV/Angst)
 -----------------------------------------------------------------------------------
      3.96253      4.08051      7.34603        -0.000584     -0.001017     -0.000761
      1.34550      3.00357      2.45951        -0.000166     -0.001551      0.000750
      4.77189      0.73699      1.16563         0.000181      0.000258      0.000991
      3.96204      4.23190      0.37604         0.000404     -0.000189     -0.000485
      2.45817      7.75430      2.53548        -0.001367     -0.001175      0.000968
      1.41977      5.46031      1.21800         0.001456      0.000928     -0.000361
      3.27428      5.36367      3.07293         0.001942     -0.004448     -0.003072
      2.39332      7.99717      6.67320        -0.001187     -0.000104     -0.000047
      1.40126      1.51298      4.46853        -0.001257      0.000504     -0.000563
      4.79029      4.18493      4.85213         0.000731     -0.000593     -0.000053
      3.55197      1.94927      5.57208        -0.001022      0.003755      0.003048
      4.54243      6.43403      6.04905         0.001939      0.000898     -0.001026
      2.12429      5.52142      5.33646         0.001701     -0.000650     -0.003173
      4.85383      7.35495      3.39972         0.000226      0.000252      0.001638
      2.57114      7.62978     -0.10888        -0.003042      0.004541     -0.000316
      3.77684      2.07731      3.19932        -0.001010     -0.003082      0.002006
      6.39291      3.28890      6.40065        -0.000036      0.000708      0.001846
      5.36489      4.87082      6.50115         0.000491      0.000773      0.000403
      5.33384      1.30617      2.74334        -0.000013     -0.000172      0.000206
      3.21750      2.40239      7.27242         0.000729      0.000160      0.000281
      0.92830      3.77977      0.96106        -0.000151      0.000658     -0.001434
      2.57105      3.56825      4.15809        -0.000257      0.000915      0.000345
      3.82856      6.44664      1.11268        -0.000001     -0.000600     -0.000747
      3.08928      7.41298      4.70832         0.000294     -0.000769     -0.000443
 -----------------------------------------------------------------------------------
    total drift:                                0.001000     -0.004939     -0.000250
```

The levels, in eV, are:

```
on the mesh  k = 0.0000 0.3333 0.0000  highest filled 2.0582  lowest empty 8.3194
on the mesh  k = 0.0000 0.0000 0.0000  highest filled 2.0549  lowest empty 7.9996
```

The gap is 7.9996 − 2.0582 = 5.9414 eV.

Step 3:

```
point 1
DAV:  10    -0.282254545833E+03    0.10802E-05   -0.11411E-06  2432   0.235E-02
   1 F= -.28225455E+03 E0= -.28225455E+03  d E =-.494165E-22
  in kB      -1.32134   -91.81330    -2.15684    -3.31246    -0.18405     0.17601
  largest force 33.9 meV/Å
point 2
DAV:  12    -0.282256980099E+03    0.88986E-06   -0.27283E-06  2520   0.244E-02
   1 F= -.28225698E+03 E0= -.28225698E+03  d E =-.217154E-19
  in kB      -3.39847   -93.06136    -3.43906    -3.22753    -0.07357     0.06238
  largest force 13.3 meV/Å
point 3
DAV:  11    -0.282257322049E+03   -0.59685E-06   -0.81588E-06  3792   0.210E-02
   1 F= -.28225732E+03 E0= -.28225732E+03  d E =-.561046E-18
  in kB      -3.66328   -92.90043    -3.74520    -3.24113     0.00209     0.02988
  largest force 23.7 meV/Å
point 4
DAV:  14    -0.282252633857E+03    0.48957E-06   -0.12538E-06  2264   0.248E-02
   1 F= -.28225263E+03 E0= -.28225263E+03  d E =-.434530E-17
  in kB      -3.93211   -92.25316    -4.35104    -3.18134     0.22871     0.08287
  largest force 116.0 meV/Å
point 5
DAV:  13    -0.282257764454E+03    0.28135E-06   -0.28714E-06  2592   0.237E-02
   1 F= -.28225776E+03 E0= -.28225776E+03  d E =-.101779E-12
  in kB      -3.69795   -92.97386    -3.51135    -3.37070     0.03263     0.01991
  largest force 12.7 meV/Å
point 6
DAV:  11    -0.282257997130E+03   -0.23193E-06   -0.96714E-06  3440   0.220E-02
   1 F= -.28225800E+03 E0= -.28225800E+03  d E =-.183905E-11
  in kB      -3.44539   -93.06104    -3.28076    -3.41082     0.18224     0.07911
  largest force 8.4 meV/Å
```

The last point's cell, positions and forces are:

```
  volume of cell :      274.08
      direct lattice vectors                 reciprocal lattice vectors
     4.609281556 -0.011714514 -0.015591573     0.216719978 -0.007612189 -0.063331049
     0.241533076  7.854797825 -0.117591005     0.000241776  0.126945443 -0.023903338
     2.253343115  1.415617157  7.540827658     0.000451865  0.001963837  0.132107747

 POSITION                                       TOTAL-FORCE (eV/Angst)
 -----------------------------------------------------------------------------------
      3.99314      4.27840      7.34419        -0.001275      0.000550     -0.002063
      1.31460      3.08598      2.46130         0.000835     -0.001363     -0.000936
      4.76005      0.76154      1.16533        -0.000415     -0.001982      0.000841
      3.94958      4.37101      0.38484         0.000814      0.001835     -0.000385
      2.44023      7.95991      2.58546        -0.003245      0.003905     -0.000509
      1.41751      5.61079      1.25370         0.001316     -0.000032      0.001701
      3.32100      5.45271      3.01213         0.001831     -0.002563      0.001120
      2.32867      8.15099      6.67489         0.000067      0.002894      0.003187
      1.38629      1.57314      4.44849        -0.003179      0.001669      0.000365
      4.76735      4.31247      4.85108         0.001311      0.000550     -0.001107
      3.49359      2.04516      5.59739         0.001823      0.002017     -0.001854
      4.50631      6.62100      6.02659         0.000684      0.001249      0.001511
      2.11159      5.71492      5.25117         0.002307      0.000307     -0.001244
      4.81168      7.61641      3.44810        -0.003324     -0.002156     -0.003936
      2.34193      0.05634      0.07161         0.000166      0.000397      0.000219
      3.72544      2.11774      3.20909        -0.000810     -0.003073      0.004639
      6.40818      3.49621      6.38596         0.000392     -0.000884      0.000403
      5.37317      5.07956      6.46960         0.000602      0.001371     -0.001058
      5.28678      1.36154      2.74972         0.003320     -0.006241     -0.000300
      3.29054      2.61111      7.27118        -0.003038      0.000557      0.001583
      0.93064      3.92316      0.98141         0.000112      0.000189     -0.001062
      2.56950      3.69002      4.13153        -0.005618     -0.001708      0.005959
      3.82049      6.64205      1.14565         0.002580      0.005755     -0.000900
      3.04735      7.67882      4.74495         0.002744     -0.003243     -0.006173
 -----------------------------------------------------------------------------------
    total drift:                                0.001490     -0.003073     -0.002071
```

The levels, in eV, are:

```
on the mesh  k = 0.0000 0.0000 0.0000  highest filled 1.9975  lowest empty 7.7607
```

The gap is 7.7607 − 1.9975 = 5.7632 eV.

Step 4:

```
point 1
DAV:  11    -0.281732050484E+03    0.13523E-06   -0.35667E-07  2240   0.109E-02
   1 F= -.28173205E+03 E0= -.28173205E+03  d E =-.871319E-25
  in kB      -2.22926  -113.40658    -1.73245    -4.00507     0.00551    -0.23019
  largest force 42.3 meV/Å
point 2
DAV:  12    -0.281735117194E+03    0.14275E-06   -0.46042E-06  2832   0.217E-02
   1 F= -.28173512E+03 E0= -.28173512E+03  d E =-.932248E-27
  in kB      -3.24503  -114.04926    -3.39418    -4.09429    -0.17365     0.18205
  largest force 11.5 meV/Å
point 3
DAV:   7    -0.281735285807E+03   -0.17846E-06   -0.95531E-06  3944   0.219E-02
   1 F= -.28173529E+03 E0= -.28173529E+03  d E =-.507797E-21
  in kB      -3.42597  -113.56396    -3.27928    -4.05246     0.01365     0.08889
  largest force 4.5 meV/Å
```

The last point's cell, positions and forces are:

```
  volume of cell :      277.60
      direct lattice vectors                 reciprocal lattice vectors
     4.581472312  0.019076278 -0.022730536     0.217992892 -0.009228415 -0.063687177
     0.294594908  8.089254296 -0.163791167    -0.000629092  0.123169306 -0.023429178
     2.237572711  1.428917166  7.451866011     0.000651120  0.002679098  0.133485339

 POSITION                                       TOTAL-FORCE (eV/Angst)
 -----------------------------------------------------------------------------------
      3.96833      4.39777      7.25667        -0.000634     -0.001081      0.000470
      1.31614      3.17626      2.42958        -0.001298      0.000563      0.000493
      4.76781      0.79631      1.13448        -0.000687     -0.002190      0.000659
      3.91784      4.53710      0.37944        -0.000744     -0.000370      0.000872
      2.53033      8.22726      2.44060        -0.001166      0.000627     -0.000608
      1.41129      5.74865      1.24001         0.000298     -0.000327     -0.001635
      3.31673      5.81149      3.03127         0.000424     -0.002707     -0.001039
      2.36556      8.29110      6.48514        -0.000872      0.001444      0.000390
      1.45174      1.60176      4.36999         0.002606      0.001113     -0.000430
      4.73003      4.42451      4.75019         0.000133     -0.000671      0.000704
      3.48812      2.19689      5.52074         0.000311     -0.002382     -0.001735
      4.47074      6.73312      5.89968        -0.000757      0.001073      0.000257
      2.09520      5.77333      5.19299         0.000931     -0.000826     -0.001056
      4.89000      7.91656      3.42563         0.001535      0.003286      0.002659
      2.36543      0.08477      0.02819        -0.002203     -0.000705     -0.000677
      3.71804      2.21487      3.11187        -0.000531      0.000911     -0.002179
      6.34965      3.62240      6.32659        -0.001548      0.000061      0.000815
      5.33992      5.20977      6.38407         0.000129     -0.000148      0.000608
      5.27263      1.45525      2.71032         0.000752     -0.000860     -0.000879
      3.31906      2.70539      7.18614         0.001278      0.000414      0.001626
      0.92701      4.04937      0.97318         0.000376      0.000996     -0.000483
      2.57743      3.74702      4.10295         0.000801      0.000541      0.000818
      3.88504      6.88600      1.04511         0.001372      0.000691      0.000372
      3.00645      7.70083      4.55208        -0.000509      0.000548     -0.000021
 -----------------------------------------------------------------------------------
    total drift:                                0.000964     -0.005514      0.001194
```

The levels, in eV, are:

```
on the mesh  k = 0.0000 0.0000 0.0000  highest filled 1.8934  lowest empty 7.5074
```

The gap is 7.5074 − 1.8934 = 5.6140 eV.

Step 5:

```
point 1
DAV:  10    -0.281146475886E+03    0.10520E-05   -0.85890E-07  2384   0.184E-02
   1 F= -.28114648E+03 E0= -.28114648E+03  d E =-.613778E-11
  in kB      -1.18772  -118.80778    -2.00521    -4.08770     0.07969    -0.28631
  largest force 28.2 meV/Å
point 2
DAV:   9    -0.281147817159E+03   -0.35698E-06   -0.10659E-05  4072   0.221E-02
   1 F= -.28114782E+03 E0= -.28114782E+03  d E =-.548841E-15
  in kB      -3.25252  -118.28660    -3.21866    -4.22984    -0.06726     0.06034
  largest force 6.9 meV/Å
```

The last point's cell, positions and forces are:

```
  volume of cell :      282.43
      direct lattice vectors                 reciprocal lattice vectors
     4.545917655  0.048366428 -0.023753192     0.219754041 -0.010369349 -0.063896781
     0.344367216  8.330541805 -0.167554690    -0.001395357  0.119625995 -0.023461975
     2.227526404  1.481352162  7.420518908     0.000671929  0.002667952  0.134027161

 POSITION                                       TOTAL-FORCE (eV/Angst)
 -----------------------------------------------------------------------------------
      3.95924      4.55375      7.24512         0.000273     -0.001339      0.001979
      1.29330      3.26140      2.42356        -0.003770     -0.001148     -0.000604
      4.76083      0.85326      1.14067         0.000777     -0.001977     -0.001931
      3.89988      4.69422      0.34333         0.001713     -0.001085     -0.004531
      2.60013      8.52198      2.41281        -0.000751      0.001136      0.000697
      1.40846      5.87516      1.26444        -0.003404     -0.003751     -0.000130
      3.41189      6.15061      2.96524         0.000543      0.001931     -0.000322
      2.40207      8.49676      6.41141         0.001426      0.001402      0.000571
      1.48210      1.68499      4.35538        -0.000244      0.001114      0.000027
      4.66778      4.55689      4.71559         0.000056     -0.001534      0.001445
      3.48850      2.35262      5.53300        -0.002432      0.000566      0.000792
      4.43263      6.88360      5.84030        -0.002258     -0.001023     -0.000630
      2.08091      5.88070      5.09822         0.002324     -0.001613     -0.001344
      4.95489      8.24359      3.49927         0.000099     -0.000727     -0.000839
      2.38659      0.13203      0.02569        -0.000389      0.001498     -0.001330
      3.68666      2.29326      3.10006         0.000879     -0.001117      0.002688
      6.30043      3.79081      6.31979        -0.001404      0.002066     -0.001805
      5.30810      5.38283      6.34547         0.000193     -0.000208     -0.000039
      5.24006      1.54743      2.71674         0.002007      0.001077     -0.001327
      3.35414      2.84769      7.19186         0.003112     -0.000725      0.003268
      0.92118      4.16990      0.98010         0.001680      0.002323      0.004148
      2.52932      3.78761      4.12932        -0.000984      0.000125     -0.002912
      3.95778      7.14766      1.00534         0.001572      0.005132      0.004386
      2.98731      7.83812      4.47412        -0.001018     -0.002124     -0.002258
 -----------------------------------------------------------------------------------
    total drift:                               -0.000488      0.008519     -0.000263
```

The levels, in eV, are:

```
on the mesh  k = 0.0000 0.0000 0.0000  highest filled 1.8194  lowest empty 7.2105
```

The gap is 7.2105 − 1.8194 = 5.3911 eV.

Step 6:

```
point 1
DAV:   9    -0.280379059069E+03   -0.66703E-06   -0.43563E-06  2888   0.186E-02
   1 F= -.28037906E+03 E0= -.28037906E+03  d E =-.222646E-13
  in kB     -28.26507  -175.45181   -28.12512    -4.77984     0.31988    -1.22390
  largest force 432.5 meV/Å
point 2
DAV:  15    -0.280538719492E+03   -0.12957E-06   -0.55979E-06  2944   0.210E-02
   1 F= -.28053872E+03 E0= -.28053872E+03  d E =-.567784E-21
  in kB      -3.53393  -121.61008    -2.68792    -2.55235     1.32778    -0.17462
  largest force 148.5 meV/Å
point 3
DAV:  13    -0.280560303343E+03   -0.42827E-06   -0.11524E-06  2216   0.202E-02
   1 F= -.28056030E+03 E0= -.28056030E+03  d E =-.653001E-19
  in kB      -0.43974  -107.07339    -4.32309    -0.35566     0.84704     0.52120
  largest force 261.7 meV/Å
point 4
DAV:  13    -0.280569356164E+03   -0.65530E-06   -0.15595E-06  2504   0.172E-02
   1 F= -.28056936E+03 E0= -.28056936E+03  d E =-.254089E-23
  in kB      -0.85471   -97.61737    -3.74876    -4.58445     0.12156    -0.56878
  largest force 132.7 meV/Å
point 5
DAV:  11    -0.280576498500E+03    0.31862E-06   -0.42236E-06  3176   0.236E-02
   1 F= -.28057650E+03 E0= -.28057650E+03  d E =-.104115E-21
  in kB      -2.82525   -94.42700    -2.37451    -5.00516    -0.89999    -0.13912
  largest force 150.3 meV/Å
point 6
DAV:  12    -0.280571505656E+03    0.95807E-06   -0.38493E-06  2920   0.285E-02
   1 F= -.28057151E+03 E0= -.28057151E+03  d E =-.157480E-18
  in kB      -4.00640   -89.50279    -2.92007    -1.63933    -0.00378    -0.69374
  largest force 344.0 meV/Å
point 7
DAV:  12    -0.280580978067E+03    0.32897E-06   -0.47014E-06  2968   0.197E-02
   1 F= -.28058098E+03 E0= -.28058098E+03  d E =-.264434E-17
  in kB      -3.38112   -95.73298    -2.79334    -4.21930    -1.12965    -0.41431
  largest force 67.5 meV/Å
point 8
DAV:  12    -0.280582496765E+03   -0.46094E-06   -0.15070E-06  2216   0.116E-02
   1 F= -.28058250E+03 E0= -.28058250E+03  d E =-.200242E-16
  in kB      -3.25375   -93.86220    -3.40954    -4.03310    -0.28658    -0.15451
  largest force 35.5 meV/Å
point 9
DAV:   8    -0.280583272004E+03   -0.51152E-06   -0.46147E-06  3048   0.399E-02
   1 F= -.28058327E+03 E0= -.28058327E+03  d E =-.422816E-17
  in kB      -2.89258   -91.13370    -3.00336    -3.81839    -0.37842    -0.12289
  largest force 35.3 meV/Å
point 10
DAV:   9    -0.280583945406E+03   -0.25994E-06   -0.76423E-07  2096   0.141E-02
   1 F= -.28058395E+03 E0= -.28058395E+03  d E =-.413735E-17
  in kB      -2.86908   -89.99488    -2.95237    -3.94032    -0.49709     0.00097
  largest force 29.0 meV/Å
point 11
DAV:  11    -0.280588315801E+03    0.10303E-06   -0.18468E-06  2392   0.306E-02
   1 F= -.28058832E+03 E0= -.28058832E+03  d E =-.494519E-18
  in kB      -0.55601   -82.58027    -2.55092    -3.81943    -1.00992     0.02820
  largest force 53.6 meV/Å
point 12
DAV:  12    -0.280591562824E+03    0.11136E-06   -0.14963E-06  2392   0.200E-02
   1 F= -.28059156E+03 E0= -.28059156E+03  d E =-.100928E-18
  in kB       6.06424   -71.55861    -1.78944    -2.71398    -1.59627     1.05661
  largest force 215.2 meV/Å
point 13
DAV:  10    -0.280591499636E+03    0.85002E-06   -0.93947E-06  3760   0.498E-02
   1 F= -.28059150E+03 E0= -.28059150E+03  d E =-.550319E-18
  in kB      -2.41217   -82.45014    -3.43910    -2.92624    -0.84152    -0.90695
  largest force 79.5 meV/Å
point 14
DAV:   9    -0.280597060394E+03   -0.33330E-06   -0.74585E-06  3696   0.503E-02
   1 F= -.28059706E+03 E0= -.28059706E+03  d E =-.190424E-17
  in kB      -2.46207   -79.95629    -3.79228    -2.53587    -0.66035    -1.21186
  largest force 65.2 meV/Å
point 15
DAV:  12    -0.280605653108E+03   -0.75591E-06   -0.69763E-06  3880   0.178E-02
   1 F= -.28060565E+03 E0= -.28060565E+03  d E =-.220500E-16
  in kB      -1.15598   -74.70159    -3.39757    -2.43097    -0.36266    -0.48682
  largest force 76.7 meV/Å
point 16
DAV:  12    -0.280606108604E+03   -0.10684E-05   -0.13743E-06  2360   0.145E-02
   1 F= -.28060611E+03 E0= -.28060611E+03  d E =-.253311E-15
  in kB       0.71912   -67.21077    -2.15153    -1.65497    -0.39592     0.63805
  largest force 216.6 meV/Å
point 17
DAV:  10    -0.280609902933E+03   -0.19039E-07   -0.55533E-07  2424   0.143E-02
   1 F= -.28060990E+03 E0= -.28060990E+03  d E =-.495835E-16
  in kB      -0.80939   -72.54080    -2.79976    -3.45077    -0.26457    -0.19686
  largest force 95.9 meV/Å
point 18
DAV:  10    -0.280614350055E+03   -0.42110E-06   -0.15312E-06  2312   0.264E-02
   1 F= -.28061435E+03 E0= -.28061435E+03  d E =-.925870E-16
  in kB      -1.76565   -70.47382    -3.35067    -3.46070    -0.58729    -0.45819
  largest force 51.8 meV/Å
```

The last point's cell, positions and forces are:

```
  volume of cell :      293.24
      direct lattice vectors                 reciprocal lattice vectors
     4.667123661  0.214152917 -0.102622105     0.213729092 -0.017500519 -0.060880516
     0.666965117  8.569688365 -0.121946179    -0.005899692  0.116799873 -0.024571298
     2.211294166  1.645316466  7.290082816     0.002909965  0.001707437  0.135904620

 POSITION                                       TOTAL-FORCE (eV/Angst)
 -----------------------------------------------------------------------------------
      4.07696      4.83898      7.06188         0.000741      0.003095     -0.001808
      1.42151      3.36512      2.38671         0.012128      0.022803     -0.004273
      5.03621      1.17965      1.04397        -0.003900     -0.018113      0.003801
      4.08656      4.74971      0.19661         0.001517     -0.008062      0.000861
      3.11111      9.12863      2.48946         0.007671     -0.000286     -0.000212
      1.44248      5.90198      1.38691         0.004643      0.003077      0.000379
      3.67626      6.74519      2.83586         0.001184      0.004243     -0.011853
      2.66576      8.79107      6.46729        -0.006308     -0.001991     -0.006043
      1.48480      1.79271      4.39139        -0.010930     -0.001192      0.001784
      4.72773      4.82563      4.55147         0.003256     -0.000274     -0.002964
      3.59706      2.52552      5.44101         0.006382     -0.010935      0.010211
      4.54633      7.15273      5.60189         0.002529      0.004009      0.005711
      2.09194      6.03910      4.85065         0.004972     -0.005912     -0.007478
      5.58636      8.59591      3.27054        -0.003570     -0.004128      0.002371
      2.60002      0.35590      0.08944        -0.014204      0.019059     -0.015370
      3.91575      2.54808      3.00780        -0.003518     -0.004471     -0.000429
      6.49836      4.12384      6.06764        -0.001193     -0.003766     -0.008070
      5.42290      5.66025      6.13982         0.006595      0.008495      0.013316
      5.50274      1.88816      2.61816        -0.015258     -0.024795     -0.000057
      3.50586      3.14928      7.05059         0.001390     -0.013285      0.000295
      0.98411      4.25214      0.93471        -0.003759     -0.001016     -0.003369
      2.65918      3.93210      4.04943        -0.001032      0.002883     -0.002934
      4.63452      7.83265      1.16661         0.027090      0.030215      0.032263
      2.94467      8.07264      4.45944        -0.016426      0.000346     -0.006132
 -----------------------------------------------------------------------------------
    total drift:                                0.001587     -0.029177      0.003964
```

The levels, in eV, are:

```
on the mesh  k = 0.0000 0.0000 0.0000  highest filled 1.7695  lowest empty 6.7082
```

The gap is 6.7082 − 1.7695 = 4.9387 eV.

The table follows the longest of each kind of bond that the unstrained crystal has, which are the contacts within 1.2 times an atom's nearest distance and under 1 Å longer than the sum of the covalent radii, or else under 1.1 times that sum, counting only a cation's distances to anions. Together, the steps are:

| strain (%) | stress (GPa) | energy (meV/atom) | volume (Å³/atom) | space group | gap on the mesh (eV) | longest Al–F (Å) | longest Al–O (Å) | longest Er–F (Å) | longest Er–O (Å) |
| --- | --- | --- | --- | --- | --- | --- | --- | --- | --- |
| 0.00 | -0.028 | 0.00 | 11.107 | P1 | 6.291 | 1.941 | 1.860 | 2.619 | 2.273 |
| 3.00 | 3.639 | 3.78 | 11.171 | P1 | 6.084 | 2.031 | 1.861 | 2.625 | 2.308 |
| 6.09 | 6.292 | 13.97 | 11.247 | P1 | 5.941 | 2.338 | 1.838 | 2.983 | 2.338 |
| 9.26 | 8.980 | 29.64 | 11.420 | P1 | 5.763 | 2.653 | 1.852 | 2.973 | 2.399 |
| 12.54 | 11.037 | 51.42 | 11.567 | P1 | 5.614 | 2.849 | 1.874 | 3.219 | 2.442 |
| 15.92 | 11.515 | 75.90 | 11.768 | P1 | 5.391 | 3.041 | 1.888 | 3.351 | 2.542 |
| 19.41 | 6.747 | 98.13 | 12.218 | P1 | 4.939 | 3.325 | 1.827 | 3.799 | 3.278 |

At step 6 the atoms were still moving when the relaxation stopped, with a force of 52 meV/Å, so that row is no relaxed state. In the relaxed steps the other five stresses stay within 0.022 GPa of the unstrained cell's. The first step's rise in stress over its strain is 122.3 GPa, where the elastic tensor, calculated separately, gives 128.0 for a very small one. The work of a step is the mean of stress times volume at its two ends, times its logarithmic strain, summed over the components. Up to step 5 that comes to 75.4 meV per atom, against a rise in energy of 75.9.

The stress was at its highest in the last relaxed step, and the next step did not settle, so that stress, 11.52 GPa at a strain of 15.9%, is only a lower bound on this path's strength. By the last relaxed step a new bond has formed, Al–F, from 2.25 Å at rest to 1.91, so the structure is rearranging and not only stretching. A contact that was no bond at rest counts as a new one once it comes from beyond 1.25 to within 1.15 times its atom's nearest distance at rest, or from beyond 1.5 to within 1.2, if it is then under 1 Å longer than the sum of the covalent radii.

### The pull along [1 0 0]

In Cartesian axes the pull is along (1.00, 0.00, 0.00). Each step adds a strain of 3% to the last cell.

Step 1:

```
point 1
DAV:   9    -0.282909692169E+03   -0.52761E-06   -0.92673E-06  3784   0.205E-02
   1 F= -.28290969E+03 E0= -.28290969E+03  d E =-.250191E-27
  in kB     -26.34073    -1.42708    -1.75266    -0.25765    -0.17435    -0.06345
  largest force 33.6 meV/Å
point 2
DAV:   9    -0.282910453464E+03    0.79704E-06   -0.15357E-06  2520   0.179E-02
   1 F= -.28291045E+03 E0= -.28291045E+03  d E =-.704224E-17
  in kB     -26.78690    -3.06284    -3.11539    -0.03043    -0.05571     0.04191
  largest force 12.7 meV/Å
point 3
DAV:  10    -0.282910304387E+03    0.55599E-06   -0.24501E-06  2232   0.175E-02
   1 F= -.28291030E+03 E0= -.28291030E+03  d E =-.125412E-12
  in kB     -26.48622    -3.25966    -3.39099    -0.02615    -0.02313     0.12217
  largest force 21.7 meV/Å
point 4
DAV:   8    -0.282910472809E+03    0.61911E-07   -0.26767E-06  2488   0.296E-02
   1 F= -.28291047E+03 E0= -.28291047E+03  d E =-.212950E-11
  in kB     -26.91471    -3.39740    -3.53246    -0.02742    -0.07847     0.11763
  largest force 26.5 meV/Å
point 5
DAV:   7    -0.282910457099E+03    0.75185E-06   -0.10387E-06  2008   0.154E-02
   1 F= -.28291046E+03 E0= -.28291046E+03  d E =-.719008E-11
  in kB     -26.83310    -3.26582    -3.38154    -0.01674    -0.07191     0.12079
  largest force 5.3 meV/Å
```

The last point's cell, positions and forces are:

```
  volume of cell :      271.01
      direct lattice vectors                 reciprocal lattice vectors
     4.868687688  0.030085476 -0.008703519     0.205339643 -0.008992841 -0.061580100
     0.316993451  7.123321408  0.016765532    -0.000913875  0.140484873 -0.025600969
     2.406923616  1.439924124  7.815638952     0.000230627 -0.000311372  0.127934934

 POSITION                                       TOTAL-FORCE (eV/Angst)
 -----------------------------------------------------------------------------------
      4.17668      4.03684      7.65772        -0.001284      0.000019      0.000348
      1.32669      2.82393      2.62112        -0.000769     -0.001554      0.000084
      5.00936      0.80575      1.27751        -0.000159     -0.000026      0.000357
      4.18932      3.99996      0.42861         0.000377      0.000790     -0.001816
      2.61208      7.21803      2.84895         0.000018     -0.001142      0.000910
      1.40311      5.15085      1.38421         0.000500      0.000925      0.001044
      3.57862      4.75948      3.02277         0.001939     -0.004179     -0.002650
      2.78166      7.84457      7.08282        -0.000162     -0.000124      0.000060
      6.29243      1.42615      4.65907        -0.000631     -0.001103      0.001160
      5.32795      4.23666      5.13953         0.001057      0.001342     -0.000367
      3.76213      2.22311      5.76804         0.000042      0.003804     -0.000392
      5.00854      6.35488      6.38512         0.003915      0.001953     -0.000305
      2.57189      5.44083      5.41344        -0.005072      0.000312      0.000055
      5.14355      6.74487      3.56429        -0.001179     -0.001963      0.000354
      2.42128      0.03013      0.06104         0.000024      0.000825     -0.000965
      3.94406      1.87334      3.50277         0.000429     -0.001254      0.001435
      6.73285      3.27904      6.74390        -0.000349      0.000476     -0.000207
      5.63493      4.74314      6.88596         0.000155      0.000207      0.000239
      5.58902      1.19004      2.90033         0.000329      0.000324     -0.001026
      3.34450      2.37066      7.52974         0.000071      0.000237      0.000616
      0.89958      3.50372      1.07035         0.000466      0.000337      0.000986
      2.47599      3.50633      4.31045        -0.000196     -0.000160     -0.000289
      4.05917      6.08816      1.33368         0.000060      0.000023     -0.000557
      3.57446      7.26392      5.02119         0.000422     -0.000068      0.000929
 -----------------------------------------------------------------------------------
    total drift:                                0.003569      0.000475     -0.001312
```

The levels, in eV, are:

```
on the mesh  k = 0.0000 0.3333 0.0000  highest filled 1.8774  lowest empty 8.6979
on the mesh  k = 0.0000 0.0000 0.0000  highest filled 1.8608  lowest empty 8.2305
```

The gap is 8.2305 − 1.8774 = 6.3531 eV.

Step 2:

```
point 1
DAV:  11    -0.282731051453E+03    0.39168E-07   -0.71563E-07  2264   0.144E-02
   1 F= -.28273105E+03 E0= -.28273105E+03  d E =-.409475E-27
  in kB     -50.04811    -1.22609    -1.43588    -0.09969    -0.01408     0.15266
  largest force 30.6 meV/Å
point 2
DAV:   8    -0.282731445405E+03   -0.47921E-06   -0.38095E-06  2712   0.235E-02
   1 F= -.28273145E+03 E0= -.28273145E+03  d E =-.105738E-10
  in kB     -51.02724    -3.21596    -3.32061    -0.00085    -0.07685     0.07032
  largest force 3.1 meV/Å
```

The last point's cell, positions and forces are:

```
  volume of cell :      275.25
      direct lattice vectors                 reciprocal lattice vectors
     5.014918489  0.052951312 -0.014978596     0.199324390 -0.009797734 -0.061636933
     0.359326384  7.065005449  0.038961542    -0.001575143  0.141767309 -0.026200706
     2.475785612  1.464178578  7.773566901     0.000391965 -0.000729424  0.128653628

 POSITION                                       TOTAL-FORCE (eV/Angst)
 -----------------------------------------------------------------------------------
      4.30850      4.05171      7.62846         0.002099     -0.000789      0.001766
      1.35216      2.80942      2.61751        -0.000826     -0.000081      0.000081
      5.18802      0.83348      1.26937         0.000291     -0.000426     -0.000654
      4.33109      3.98936      0.42481         0.000569      0.000184     -0.000672
      2.71935      7.17649      2.85390        -0.000386      0.000895     -0.000413
      1.38654      5.11659      1.41053         0.001073      0.000377     -0.000280
      3.69058      4.73881      2.99651        -0.000372      0.000351      0.000420
      2.92636      7.81898      7.06102        -0.000056      0.001022      0.000775
      6.49916      1.44409      4.63960         0.000576     -0.000638     -0.000731
      5.55524      4.25199      5.13196        -0.000106     -0.000683      0.000242
      3.85269      2.27220      5.72527        -0.001016     -0.000843      0.001937
      5.16294      6.34308      6.36945        -0.000455     -0.000374     -0.001085
      2.69237      5.43767      5.35455         0.000186      0.000019      0.002479
      5.33191      6.70764      3.56302         0.000319      0.000828     -0.000765
      2.84429      7.09294      0.09797        -0.000537      0.000515     -0.000659
      4.08026      1.87815      3.47546        -0.000632     -0.001090     -0.000306
      6.95919      3.31101      6.73243         0.001677      0.000781      0.000957
      5.79867      4.73674      6.88455        -0.000494     -0.000224     -0.000284
      5.76341      1.20228      2.90106         0.000095     -0.000333      0.000855
      3.46098      2.38667      7.49166         0.000081     -0.000516     -0.000757
      0.90500      3.47423      1.06342        -0.001648     -0.000103     -0.002604
      2.52498      3.51473      4.27341        -0.000525     -0.000021     -0.000018
      4.23933      6.08387      1.33847        -0.000016      0.000579     -0.000046
      3.72560      7.23736      4.99740         0.000103      0.000571     -0.000238
 -----------------------------------------------------------------------------------
    total drift:                                0.002013     -0.000704      0.002956
```

The levels, in eV, are:

```
on the mesh  k = 0.0000 0.3333 0.0000  highest filled 1.6918  lowest empty 8.5927
on the mesh  k = 0.0000 0.0000 0.0000  highest filled 1.6749  lowest empty 8.0405
```

The gap is 8.0405 − 1.6918 = 6.3487 eV.

Step 3:

```
point 1
DAV:  11    -0.282422920072E+03   -0.18178E-06   -0.18722E-06  2464   0.178E-02
   1 F= -.28242292E+03 E0= -.28242292E+03  d E =-.162523E-17
  in kB     -75.10838    -1.32068    -1.61094    -0.09364     0.22916     0.15721
  largest force 29.5 meV/Å
point 2
DAV:   8    -0.282423214885E+03   -0.19543E-06   -0.52296E-06  2960   0.252E-02
   1 F= -.28242321E+03 E0= -.28242321E+03  d E =-.418532E-27
  in kB     -75.92288    -3.16584    -3.31967    -0.00361    -0.02326     0.07137
  largest force 4.0 meV/Å
```

The last point's cell, positions and forces are:

```
  volume of cell :      279.33
      direct lattice vectors                 reciprocal lattice vectors
     5.165515349  0.063563056 -0.023923311     0.193429753 -0.010059074 -0.061656518
     0.385217044  7.008060707  0.065164873    -0.001884952  0.143046850 -0.026930033
     2.539293990  1.487512689  7.723628002     0.000615036 -0.001238055  0.129509068

 POSITION                                       TOTAL-FORCE (eV/Angst)
 -----------------------------------------------------------------------------------
      4.43364      4.06365      7.59154         0.000835     -0.000345      0.000304
      1.37263      2.79587      2.61291        -0.000875     -0.000496     -0.001038
      5.36983      0.84627      1.25632         0.000794     -0.000671      0.000185
      4.47270      3.96938      0.42078        -0.000036     -0.000911      0.000216
      2.80942      7.13661      2.85827        -0.000240      0.000676     -0.000082
      1.36666      5.08427      1.43389        -0.000289      0.000387      0.000823
      3.78324      4.71963      2.97308        -0.000074     -0.000065      0.000445
      3.05439      7.78940      7.03388         0.001057      0.001616      0.001305
      6.70962      1.44768      4.61444         0.000225     -0.001275     -0.001725
      5.76408      4.25536      5.11648         0.001295      0.001474      0.001032
      3.93436      2.31725      5.67456        -0.000595      0.000021      0.001825
      5.30154      6.32445      6.34899        -0.000735     -0.000234     -0.001027
      2.78881      5.43198      5.30831        -0.000111      0.000534      0.001696
      5.50619      6.65846      3.56330         0.001000     -0.000028     -0.000412
      2.93607      7.03212      0.12008        -0.000482      0.000506      0.000225
      4.22164      1.86931      3.44346        -0.001027     -0.000931     -0.000032
      7.17976      3.33063      6.70559         0.000223      0.000553      0.000471
      5.95894      4.72523      6.87107        -0.000392     -0.000437     -0.000141
      5.94091      1.20044      2.89593         0.000239     -0.000438      0.000728
      3.57302      2.39905      7.44590         0.000547     -0.000649     -0.000369
      0.90905      3.44504      1.05420        -0.001588     -0.000174     -0.003671
      2.56199      3.52229      4.24196         0.000046      0.000659     -0.000373
      4.40091      6.06708      1.33885         0.000069      0.000168      0.000455
      3.85923      7.20735      4.96945         0.000115      0.000058     -0.000837
 -----------------------------------------------------------------------------------
    total drift:                                0.000669      0.001255      0.004936
```

The levels, in eV, are:

```
on the mesh  k = 0.0000 0.3333 0.0000  highest filled 1.5314  lowest empty 8.4304
on the mesh  k = 0.0000 0.0000 0.0000  highest filled 1.5152  lowest empty 7.8244
```

The gap is 7.8244 − 1.5314 = 6.2930 eV.

Step 4:

```
point 1
DAV:  11    -0.281984515885E+03   -0.40315E-06   -0.31043E-06  2792   0.192E-02
   1 F= -.28198452E+03 E0= -.28198452E+03  d E =-.353415E-15
  in kB     -95.88410    -1.48586    -2.03642     0.00907    -0.07779     0.15601
  largest force 32.0 meV/Å
point 2
DAV:  10    -0.281985308560E+03    0.74126E-06   -0.46060E-06  2856   0.244E-02
   1 F= -.28198531E+03 E0= -.28198531E+03  d E =-.894543E-11
  in kB     -97.25751    -2.99932    -3.16780     0.03315    -0.07863     0.06649
  largest force 4.3 meV/Å
```

The last point's cell, positions and forces are:

```
  volume of cell :      283.25
      direct lattice vectors                 reciprocal lattice vectors
     5.320377067  0.047945130 -0.047122352     0.187496571 -0.009158949 -0.061259001
     0.376718086  6.957014046  0.112871808    -0.001549991  0.144281315 -0.028202124
     2.576634884  1.524639496  7.658402858     0.001176516 -0.002182816  0.130614251

 POSITION                                       TOTAL-FORCE (eV/Angst)
 -----------------------------------------------------------------------------------
      4.51817      4.08814      7.54082        -0.002109     -0.000337     -0.001207
      1.38148      2.78016      2.60785         0.001762     -0.001526     -0.001490
      5.55506      0.82544      1.22097         0.001367     -0.000591     -0.000344
      4.60264      3.92769      0.42092        -0.001170     -0.001737      0.003810
      2.86074      7.10507      2.87731         0.002527      0.002522     -0.000230
      1.32979      5.05385      1.46471        -0.000853      0.001198      0.000290
      3.81879      4.68872      2.95539         0.000277     -0.001483      0.001436
      3.14344      7.77532      7.00530         0.000672     -0.001502     -0.000007
      1.59405      1.37571      4.61810         0.000629      0.000192     -0.002404
      5.90799      4.26345      5.09130        -0.001567      0.000443      0.001761
      3.97296      2.39023      5.59688        -0.002564      0.000836      0.000604
      5.40824      6.31797      6.32695         0.000522      0.000350     -0.000755
      2.82615      5.45635      5.27520         0.001624     -0.000179      0.000824
      5.64335      6.56711      3.55455        -0.000261     -0.000416      0.000078
      3.00436      6.97801      0.15334        -0.001100      0.001492     -0.000854
      4.40360      1.81532      3.40581         0.000762      0.002205      0.001665
      7.35817      3.34549      6.64486         0.000102     -0.000449      0.001503
      6.08089      4.72015      6.84474        -0.000597      0.000114      0.000882
      6.12022      1.16244      2.87038         0.002574     -0.002942     -0.001063
      3.66253      2.41907      7.38188         0.001401     -0.001092     -0.000935
      0.90192      3.41564      1.04852        -0.000673      0.000796     -0.002901
      2.52392      3.55773      4.23733        -0.003756      0.001229     -0.001460
      4.53243      6.02262      1.34582         0.000400      0.001361      0.000703
      3.96083      7.19420      4.94174         0.000033     -0.000481      0.000092
 -----------------------------------------------------------------------------------
    total drift:                                0.001954      0.001463      0.001365
```

The levels, in eV, are:

```
on the mesh  k = 0.0000 0.3333 0.0000  highest filled 1.3778  lowest empty 8.1961
on the mesh  k = 0.0000 0.0000 0.0000  highest filled 1.3627  lowest empty 7.5758
```

The gap is 7.5758 − 1.3778 = 6.1980 eV.

Step 5:

```
point 1
DAV:  11    -0.281458072502E+03   -0.78929E-06   -0.24873E-06  2568   0.182E-02
   1 F= -.28145807E+03 E0= -.28145807E+03  d E =-.132338E-21
  in kB    -107.11888    -1.21943    -2.02975    -0.09196    -0.56796     0.30271
  largest force 38.4 meV/Å
point 2
DAV:  10    -0.281458923873E+03    0.81107E-07   -0.11515E-06  2144   0.253E-02
   1 F= -.28145892E+03 E0= -.28145892E+03  d E =-.304326E-26
  in kB    -107.67579    -2.91142    -3.09642     0.06058    -0.07488     0.01978
  largest force 6.8 meV/Å
```

The last point's cell, positions and forces are:

```
  volume of cell :      287.31
      direct lattice vectors                 reciprocal lattice vectors
     5.479936941 -0.003778446 -0.097203524     0.181412397 -0.006862034 -0.060137466
     0.322262516  6.925180105  0.181943042    -0.000433360  0.145210910 -0.030075605
     2.568232747  1.575057654  7.567681022     0.002340581 -0.003579317  0.132091518

 POSITION                                       TOTAL-FORCE (eV/Angst)
 -----------------------------------------------------------------------------------
      4.53230      4.12541      7.45600        -0.001494      0.002459     -0.003571
      1.38111      2.75956      2.58875         0.003358     -0.003219     -0.003048
      5.74655      0.75979      1.14403        -0.003493      0.004204     -0.001578
      4.71047      3.85670      0.41714        -0.000417     -0.001348      0.003191
      2.85721      7.10343      2.91073         0.003498      0.002894     -0.000571
      1.26075      5.02458      1.50769        -0.001242      0.001178      0.001420
      3.77214      4.65976      2.93284         0.000222     -0.002350      0.000535
      3.18388      7.78026      6.96524        -0.000592     -0.001611     -0.000098
      1.62287      1.36647      4.58952         0.000626     -0.000606     -0.001478
      5.94738      4.27807      5.03888        -0.003929     -0.001956      0.002659
      3.93045      2.49246      5.47332        -0.000016      0.001417     -0.000856
      5.46615      6.32972      6.28593        -0.000071      0.000843      0.000751
      2.78947      5.51733      5.25193        -0.000407      0.001314     -0.001785
      5.71682      6.43860      3.50382        -0.002786      0.000055     -0.001034
      2.72213      0.01711      0.01461        -0.001373      0.003308     -0.002661
      4.65088      1.72453      3.36842         0.004109      0.002343      0.003177
      7.44915      3.34774      6.53082        -0.002668      0.002620      0.000042
      6.13254      4.71827      6.78587         0.003275     -0.005053      0.003153
      6.30981      1.07665      2.80532         0.001357     -0.005337      0.001205
      3.72127      2.44226      7.28621         0.003486     -0.003232      0.002717
      0.87334      3.38457      1.03954         0.001106      0.001434     -0.002997
      2.37872      3.63439      4.24846        -0.001389      0.000228      0.000928
      4.63600      5.94223      1.35246         0.000139      0.001269      0.001112
      3.99949      7.20857      4.91055        -0.001301     -0.000853     -0.001212
 -----------------------------------------------------------------------------------
    total drift:                                0.005901      0.000304      0.002609
```

The levels, in eV, are:

```
on the mesh  k = 0.0000 0.3333 0.0000  highest filled 1.2208  lowest empty 7.9160
on the mesh  k = 0.0000 0.0000 0.0000  highest filled 1.2082  lowest empty 7.2905
```

The gap is 7.2905 − 1.2208 = 6.0697 eV.

Step 6:

```
point 1
DAV:  12    -0.280874816669E+03    0.23722E-06   -0.70975E-07  2248   0.177E-02
   1 F= -.28087482E+03 E0= -.28087482E+03  d E =-.554172E-18
  in kB    -112.03427    -1.78464    -1.95005    -0.03159    -0.52192     0.13638
  largest force 116.6 meV/Å
point 2
DAV:  13    -0.280879015891E+03   -0.94163E-06   -0.77100E-06  3288   0.200E-02
   1 F= -.28087902E+03 E0= -.28087902E+03  d E =-.882369E-22
  in kB    -108.55692    -2.66329    -3.05967    -0.04406    -0.11061     0.00579
  largest force 22.4 meV/Å
point 3
DAV:   9    -0.280878991597E+03    0.95284E-06   -0.12097E-06  1912   0.166E-02
   1 F= -.28087899E+03 E0= -.28087899E+03  d E =-.628559E-19
  in kB    -108.66311    -2.80602    -2.97246     0.08834    -0.06423     0.04226
  largest force 5.6 meV/Å
```

The last point's cell, positions and forces are:

```
  volume of cell :      291.87
      direct lattice vectors                 reciprocal lattice vectors
     5.645034910 -0.075049753 -0.131246290     0.175694405 -0.004179937 -0.060079776
     0.244504993  6.956463064  0.231035857     0.001185296  0.144765674 -0.031799703
     2.577358316  1.609918299  7.425095622     0.003068700 -0.004578347  0.134605893

 POSITION                                       TOTAL-FORCE (eV/Angst)
 -----------------------------------------------------------------------------------
      4.59260      4.14067      7.32020         0.000463     -0.001689     -0.001175
      1.36873      2.75469      2.55647         0.001525      0.001305      0.000065
      5.96127      0.69923      1.05993        -0.001065      0.002899     -0.000620
      4.84034      3.80256      0.37505         0.000224      0.000459      0.000253
      2.76379      7.16463      2.94331         0.001888     -0.000697      0.001033
      1.19846      5.00233      1.54436         0.000510     -0.000913     -0.001873
      3.72243      4.69046      2.85410         0.000068      0.000224     -0.000169
      3.26072      7.81114      6.89130        -0.002988      0.001877      0.000221
      1.62063      1.36634      4.56738         0.000668     -0.000550     -0.000060
      6.00765      4.35392      4.86381        -0.002218      0.003902     -0.003327
      3.90469      2.57026      5.36578        -0.002803      0.001061      0.001661
      5.49686      6.35049      6.19311         0.000292      0.000354      0.000557
      2.78765      5.55820      5.20744         0.000126     -0.000200      0.001004
      5.71998      6.41376      3.41286        -0.000243      0.001001     -0.001980
      3.12296      6.92407      0.25456         0.001307     -0.003926      0.001587
      4.84028      1.67837      3.33116        -0.000209      0.001091      0.002187
      7.41540      3.33720      6.35968        -0.003301     -0.001332      0.002261
      6.20264      4.72573      6.63194         0.003008     -0.001667     -0.000984
      6.47542      1.00552      2.75317         0.000215     -0.000986     -0.000168
      3.91333      2.41784      7.18632         0.002646     -0.002658     -0.000261
      0.84532      3.35517      1.00336        -0.000478      0.000910     -0.000004
      2.28382      3.69429      4.21760        -0.000686      0.000144      0.000043
      4.79111      5.86047      1.31309         0.000466     -0.000022      0.000061
      3.97512      7.25711      4.83899         0.000585     -0.000588     -0.000312
 -----------------------------------------------------------------------------------
    total drift:                               -0.003001      0.010874      0.012214
```

The levels, in eV, are:

```
on the mesh  k = 0.0000 0.3333 0.0000  highest filled 1.0970  lowest empty 7.6414
on the mesh  k = 0.0000 0.0000 0.0000  highest filled 1.0854  lowest empty 7.0135
```

The gap is 7.0135 − 1.0970 = 5.9165 eV.

Step 7:

```
point 1
DAV:  11    -0.280140746671E+03   -0.99669E-06   -0.31702E-06  2848   0.152E-02
   1 F= -.28014075E+03 E0= -.28014075E+03  d E =-.223457E-11
  in kB    -161.47263   -26.95558   -27.70959    -1.74621     1.54091    -2.96910
  largest force 490.7 meV/Å
point 2
DAV:  16    -0.280268497720E+03   -0.84589E-06   -0.79002E-07  2024   0.119E-02
   1 F= -.28026850E+03 E0= -.28026850E+03  d E =-.352846E-23
  in kB    -116.41256    -2.38396    -5.24552    -1.73821     0.83590    -0.25704
  largest force 220.7 meV/Å
point 3
DAV:  15    -0.280278350135E+03    0.14240E-06   -0.87153E-07  1976   0.163E-02
   1 F= -.28027835E+03 E0= -.28027835E+03  d E =-.216884E-21
  in kB    -114.70893    -3.01879    -3.99255     0.19317    -0.00211     0.64229
  largest force 100.9 meV/Å
point 4
DAV:  14    -0.280279743056E+03    0.70831E-07   -0.32930E-06  2392   0.185E-02
   1 F= -.28027974E+03 E0= -.28027974E+03  d E =-.146590E-20
  in kB    -112.65502    -4.93795    -3.46912     1.55422    -0.38226    -0.24321
  largest force 134.9 meV/Å
point 5
DAV:  14    -0.280281585269E+03    0.70319E-06   -0.93683E-07  1912   0.140E-02
   1 F= -.28028159E+03 E0= -.28028159E+03  d E =-.267311E-19
  in kB    -109.25320    -4.07152    -3.21643     0.87524    -0.22174     0.45083
  largest force 48.9 meV/Å
point 6
DAV:  15    -0.280276628323E+03    0.43617E-06   -0.78257E-07  2168   0.155E-02
   1 F= -.28027663E+03 E0= -.28027663E+03  d E =-.553143E-18
  in kB    -101.92130    -5.45608    -4.39201    -0.42927     0.32144     0.70466
  largest force 88.5 meV/Å
point 7
DAV:  14    -0.280279602014E+03    0.40833E-06   -0.66692E-07  1928   0.112E-02
   1 F= -.28027960E+03 E0= -.28027960E+03  d E =-.243862E-19
  in kB     -99.56495    -2.27768    -3.24095     0.33689     0.13415     0.99471
  largest force 55.9 meV/Å
point 8
DAV:  16    -0.280287252947E+03    0.20571E-06   -0.30098E-07  1952   0.955E-03
   1 F= -.28028725E+03 E0= -.28028725E+03  d E =-.199763E-19
  in kB     -95.51419    -3.40094    -4.79902     0.81725    -0.40540     0.16796
  largest force 142.1 meV/Å
point 9
DAV:  12    -0.280297077216E+03    0.62107E-06   -0.11740E-05  4136   0.471E-02
   1 F= -.28029708E+03 E0= -.28029708E+03  d E =-.974386E-22
  in kB     -90.40825    -7.20347    -7.14719     1.26285    -1.98166    -2.10969
  largest force 475.6 meV/Å
point 10
DAV:  15    -0.280307268492E+03    0.29177E-06   -0.10077E-06  2216   0.188E-02
   1 F= -.28030727E+03 E0= -.28030727E+03  d E =-.192243E-22
  in kB     -83.64837   -12.26454    -8.31047     1.93597    -5.01767    -5.53435
  largest force 883.5 meV/Å
point 11
DAV:  15    -0.280261176704E+03    0.10211E-05   -0.40307E-06  2936   0.378E-02
   1 F= -.28026118E+03 E0= -.28026118E+03  d E =-.393545E-29
  in kB     -81.54133     7.41455     1.60629     5.52582    -6.82177    -7.29871
  largest force 813.4 meV/Å
point 12
DAV:  13    -0.280377457464E+03   -0.39358E-06   -0.76916E-06  3824   0.472E-02
   1 F= -.28037746E+03 E0= -.28037746E+03  d E =-.258688E-28
  in kB     -83.64564   -10.16004    -7.62806     5.35318    -3.02733    -5.33400
  largest force 613.4 meV/Å
point 13
DAV:  13    -0.280460618989E+03    0.63669E-06   -0.76135E-07  2144   0.199E-02
   1 F= -.28046062E+03 E0= -.28046062E+03  d E =-.696610E-14
  in kB     -76.55031    -5.96010    -7.52949     3.27934    -1.58480    -3.19198
  largest force 322.7 meV/Å
point 14
DAV:  12    -0.280562739080E+03    0.94834E-06   -0.96028E-06  3840   0.443E-02
   1 F= -.28056274E+03 E0= -.28056274E+03  d E =-.299671E-16
  in kB     -67.02724    -4.87606    -7.39679     2.76608    -0.65846    -1.44527
  largest force 254.5 meV/Å
point 15
DAV:  13    -0.280697113287E+03    0.22745E-06   -0.89399E-06  3672   0.346E-02
   1 F= -.28069711E+03 E0= -.28069711E+03  d E =-.976592E-24
  in kB     -53.39135     0.57484    -8.93487     3.84874     1.42387     2.45525
  largest force 563.9 meV/Å
point 16
DAV:  14    -0.280670389850E+03    0.86583E-06   -0.19934E-06  2496   0.296E-02
   1 F= -.28067039E+03 E0= -.28067039E+03  d E =-.188194E-27
  in kB     -35.91502    20.55717    -1.00778     7.23482     4.06999     7.99073
  largest force 1188.8 meV/Å
point 17
DAV:  16    -0.280760336414E+03    0.27088E-07   -0.51816E-07  2120   0.118E-02
   1 F= -.28076034E+03 E0= -.28076034E+03  d E =-.980314E-11
  in kB     -50.53674     0.58571    -3.55708     3.46891     1.10919     2.79860
  largest force 438.9 meV/Å
point 18
DAV:  14    -0.280836596448E+03    0.54801E-06   -0.19039E-06  2256   0.218E-02
   1 F= -.28083660E+03 E0= -.28083660E+03  d E =-.245902E-11
  in kB     -50.52079     1.34339    -3.46943     6.54938     0.20320     0.67639
  largest force 250.6 meV/Å
```

The last point's cell, positions and forces are:

```
  volume of cell :      284.90
      direct lattice vectors                 reciprocal lattice vectors
     5.819691747 -0.160631121 -0.313705517     0.168649754 -0.000429272 -0.058785902
     0.147707143  7.119375208  0.371766429     0.001890040  0.142399127 -0.037851683
     2.389534093  1.787047196  6.842239309     0.007629623 -0.007756800  0.145512380

 POSITION                                       TOTAL-FORCE (eV/Angst)
 -----------------------------------------------------------------------------------
      4.58488      4.34108      6.76613         0.010750     -0.034059     -0.041597
      1.55593      2.58218      2.63760         0.069199     -0.003369      0.141759
      6.14339      1.00690      0.68092         0.056553      0.147608      0.024404
      5.14473      3.63296      0.13551        -0.008156     -0.058652     -0.091533
      2.19702      7.00144      2.91043        -0.080152      0.000497      0.022889
      0.95137      4.86960      1.84919         0.041824     -0.089164      0.135184
      3.62627      4.74734      2.23654        -0.010279     -0.062303      0.026415
      3.30790      8.08884      6.62283        -0.013412      0.051987     -0.005992
      7.27106      7.81217      4.57680         0.012921      0.070062      0.044658
      6.24137      5.29459      4.29227         0.060880      0.036057     -0.093115
      3.50292      2.83557      4.86207        -0.027012      0.053857     -0.001531
      5.53541      6.70325      6.15883         0.006903      0.018670      0.109747
      3.33658      5.67184      4.88637         0.061811      0.051597     -0.067572
      5.14524      6.76630      2.80969         0.025907      0.032939     -0.027692
      3.04527      0.06333      0.06809         0.019342      0.017726     -0.007470
      5.02368      1.83412      3.19922         0.038701     -0.045231      0.013753
      6.90320      3.41673      5.40049        -0.066501      0.006104     -0.069965
      6.10821      4.94069      6.03034         0.016846     -0.000296      0.053783
      6.42572      0.89459      2.51198         0.023251     -0.019236     -0.058987
      3.92832      2.65286      6.60036         0.109451      0.018709      0.071897
      0.84262      3.07012      1.04820        -0.009602      0.008982     -0.035808
      2.08121      4.34084      3.72627        -0.088853     -0.023707     -0.021342
      4.82375      5.73526      0.76522        -0.116268     -0.199572     -0.097245
      3.64631      7.67838      4.43924        -0.134103      0.020792     -0.024639
 -----------------------------------------------------------------------------------
    total drift:                               -0.062116      0.006328      0.039325
```

The levels, in eV, are:

```
on the mesh  k = 0.0000 0.0000 0.0000  highest filled 1.3505  lowest empty 7.3455
```

The gap is 7.3455 − 1.3505 = 5.9950 eV.

The table follows the longest of each kind of bond that the unstrained crystal has, which are the contacts within 1.2 times an atom's nearest distance and under 1 Å longer than the sum of the covalent radii, or else under 1.1 times that sum, counting only a cation's distances to anions. Together, the steps are:

| strain (%) | stress (GPa) | energy (meV/atom) | volume (Å³/atom) | space group | gap on the mesh (eV) | longest Al–F (Å) | longest Al–O (Å) | longest Er–F (Å) | longest Er–O (Å) |
| --- | --- | --- | --- | --- | --- | --- | --- | --- | --- |
| 0.00 | -0.013 | 0.00 | 11.107 | P1 | 6.291 | 1.941 | 1.860 | 2.619 | 2.273 |
| 3.00 | 2.341 | 2.46 | 11.292 | P1 | 6.353 | 1.926 | 1.867 | 2.817 | 2.280 |
| 6.09 | 4.765 | 9.92 | 11.469 | P1 | 6.349 | 1.920 | 1.873 | 3.013 | 2.287 |
| 9.28 | 7.260 | 22.76 | 11.639 | P1 | 6.293 | 1.937 | 1.880 | 3.191 | 2.291 |
| 12.56 | 9.398 | 41.00 | 11.802 | P1 | 6.198 | 1.972 | 1.882 | 3.348 | 2.291 |
| 15.93 | 10.444 | 62.94 | 11.971 | P1 | 6.070 | 2.081 | 1.876 | 3.501 | 2.287 |
| 19.42 | 10.548 | 87.10 | 12.161 | P1 | 5.917 | 2.463 | 1.857 | 3.701 | 2.286 |
| 23.12 | 4.727 | 88.87 | 11.871 | P1 | 5.995 | 3.120 | 1.856 | 4.113 | 2.820 |

At step 7 the atoms were still moving when the relaxation stopped, with a force of 251 meV/Å, so that row is no relaxed state. In the relaxed steps the other five stresses stay within 0.017 GPa of the unstrained cell's. The first step's rise in stress over its strain is 78.5 GPa, where the elastic tensor, calculated separately, gives 83.1 for a very small one. The work of a step is the mean of stress times volume at its two ends, times its logarithmic strain, summed over the components. Up to step 6 that comes to 85.9 meV per atom, against a rise in energy of 87.1.

The stress was at its highest in the last relaxed step, and the next step did not settle, so that stress, 10.55 GPa at a strain of 19.4%, is only a lower bound on this path's strength.

### The shear on (0 0 −1) along [1 0 0]

In Cartesian axes the plane's normal is (0.00, 0.00, -1.00), and the side that it faces slides along (1.00, 0.00, 0.00). Each step adds a strain of 4% to the last cell. At step 6 the stress fell when the relaxation started from the guess, so that run is set aside, and from that step on the listings are of runs without one.

Step 1:

```
point 1
DAV:   9    -0.282949645447E+03    0.80869E-07   -0.10983E-05  3896   0.263E-02
   1 F= -.28294965E+03 E0= -.28294965E+03  d E =-.374993E-24
  in kB      -3.84573    -3.87038    -4.11901     0.40429     0.67484     8.27225
  largest force 62.1 meV/Å
point 2
DAV:  12    -0.282951703942E+03    0.87051E-07   -0.63775E-07  1904   0.120E-02
   1 F= -.28295170E+03 E0= -.28295170E+03  d E =-.115997E-24
  in kB      -3.38841    -3.17085    -3.24308    -0.06838    -0.10365     8.92763
  largest force 7.6 meV/Å
```

The last point's cell, positions and forces are:

```
  volume of cell :      264.53
      direct lattice vectors                 reciprocal lattice vectors
     4.716610931 -0.003349627  0.000378685     0.212014610 -0.008961707 -0.053988550
     0.259217837  7.215847226 -0.179822239     0.000099787  0.138034440 -0.021903304
     2.023280540  1.227007253  7.741807393    -0.000008053  0.003206623  0.128662687

 POSITION                                       TOTAL-FORCE (eV/Angst)
 -----------------------------------------------------------------------------------
      3.74109      3.78822      7.48729        -0.000174     -0.003031      0.002577
      1.29507      2.87316      2.53266         0.001574      0.002048      0.002134
      4.79494      0.74355      1.21324        -0.001366      0.001253     -0.000520
      4.01564      3.98548      0.40826         0.001202      0.002298     -0.003237
      2.41885      7.35801      2.55286        -0.001130      0.000772      0.000523
      1.41300      5.19740      1.19732         0.000428     -0.000870     -0.002040
      3.16214      5.09008      3.18324        -0.002881     -0.001719      0.002565
      2.29157      7.65805      6.78282        -0.002296     -0.001355     -0.002220
      1.28046      1.36986      4.55624        -0.000956      0.000084      0.001036
      4.65399      3.98921      4.99759         0.002692      0.001311     -0.000917
      3.47524      1.80736      5.67140         0.000008      0.000060     -0.000995
      4.45881      6.13936      6.20888        -0.000188      0.000231     -0.001624
      1.98502      5.24348      5.46666        -0.007175     -0.001723      0.001924
      4.84465      6.85724      3.37109         0.001104     -0.000587     -0.000292
      2.62062      7.19707     -0.10299         0.001162     -0.000309     -0.000688
      3.76931      1.96945      3.31048        -0.001283     -0.003916      0.000537
      6.24124      3.02737      6.52675         0.003292      0.001103      0.000040
      5.18116      4.54478      6.68594         0.001639     -0.001109     -0.000638
      5.33316      1.22098      2.81828         0.001707      0.002557     -0.001798
      2.92655      2.09414      7.39722        -0.000209      0.000938      0.000496
      0.91111      3.52847      0.96897         0.000677     -0.001419      0.002609
      2.46159      3.36306      4.29175         0.000089      0.001026      0.001025
      3.83730      6.10204      1.18739        -0.000072      0.003347     -0.000524
      3.08141      6.97651      4.74270         0.002159     -0.000988      0.000025
 -----------------------------------------------------------------------------------
    total drift:                                0.001454     -0.000486      0.002303
```

The levels, in eV, are:

```
on the mesh  k = 0.0000 0.3333 0.0000  highest filled 2.1843  lowest empty 8.6101
on the mesh  k = 0.0000 0.0000 0.0000  highest filled 2.1684  lowest empty 8.3652
```

The gap is 8.3652 − 2.1843 = 6.1809 eV.

Step 2:

```
point 1
DAV:  10    -0.282823819148E+03   -0.10173E-06   -0.25884E-06  2640   0.312E-02
   1 F= -.28282382E+03 E0= -.28282382E+03  d E =-.170406E-19
  in kB      -2.59929    -2.80347    -2.85458     0.00954    -0.04409    29.31807
  largest force 34.9 meV/Å
point 2
DAV:  11    -0.282824686602E+03    0.66914E-06   -0.27972E-06  2200   0.206E-02
   1 F= -.28282469E+03 E0= -.28282469E+03  d E =-.136106E-16
  in kB      -3.14571    -3.18004    -3.23261     0.01076     0.00186    28.76351
  largest force 11.1 meV/Å
point 3
DAV:   8    -0.282824679663E+03   -0.20973E-06   -0.20953E-06  2584   0.306E-02
   1 F= -.28282468E+03 E0= -.28282468E+03  d E =-.185219E-16
  in kB      -3.31119    -3.14735    -3.23192    -0.06179    -0.07769    28.56755
  largest force 11.2 meV/Å
point 4
DAV:  13    -0.282808342087E+03    0.58395E-06   -0.21834E-06  2520   0.206E-02
   1 F= -.28280834E+03 E0= -.28280834E+03  d E =-.350231E-17
  in kB      -4.57087    -3.63755    -4.07384    -0.40549    -0.47306    26.98958
  largest force 134.4 meV/Å
point 5
DAV:  14    -0.282824448589E+03    0.27241E-06   -0.21840E-06  2272   0.166E-02
   1 F= -.28282445E+03 E0= -.28282445E+03  d E =-.273373E-16
  in kB      -3.56265    -3.29031    -3.39547    -0.02068    -0.09603    28.52904
  largest force 17.2 meV/Å
point 6
DAV:   7    -0.282824650196E+03    0.31688E-06   -0.10405E-05  4272   0.308E-02
   1 F= -.28282465E+03 E0= -.28282465E+03  d E =-.239534E-16
  in kB      -3.31659    -3.14468    -3.22420     0.00724    -0.06351    28.52808
  largest force 10.7 meV/Å
point 7
DAV:   6    -0.282824663439E+03    0.12442E-06   -0.33912E-06  2544   0.209E-02
   1 F= -.28282466E+03 E0= -.28282466E+03  d E =-.264094E-16
  in kB      -3.37829    -3.20088    -3.30315    -0.01961    -0.06245    28.52946
  largest force 5.8 meV/Å
```

The last point's cell, positions and forces are:

```
  volume of cell :      266.19
      direct lattice vectors                 reciprocal lattice vectors
     4.750689933  0.003281310  0.000386323     0.210505990 -0.009484217 -0.045470059
     0.278352931  7.197728026 -0.212664243    -0.000093803  0.138308759 -0.021241361
     1.727667584  1.191384451  7.749825570    -0.000013068  0.003795826  0.128454541

 POSITION                                       TOTAL-FORCE (eV/Angst)
 -----------------------------------------------------------------------------------
      3.47218      3.73376      7.50202         0.000153      0.000222      0.000164
      1.19629      2.87175      2.53131         0.000371     -0.000025      0.000133
      4.77615      0.73403      1.19559         0.000172      0.000126      0.000368
      4.05263      3.98050      0.39231         0.000243     -0.000055     -0.000479
      2.32998      7.33721      2.53552         0.000464     -0.000376     -0.000028
      1.42701      5.17945      1.15307        -0.004438      0.001860      0.003254
      3.07495      5.06573      3.17044         0.004377     -0.001784     -0.002330
      2.04737      7.61060      6.71949        -0.000752      0.000280     -0.000332
      1.12387      1.36608      4.54510         0.000993      0.000480     -0.000201
      4.43862      3.96119      5.02179        -0.000584     -0.000110     -0.000323
      3.27399      1.77262      5.68545         0.000585     -0.000053      0.000057
      4.25693      6.09123      6.20985        -0.001125     -0.000427      0.001021
      1.78543      5.21704      5.39833        -0.002209      0.000873     -0.002654
      4.74774      6.84262      3.32148         0.001136     -0.000204      0.000861
      2.64142      7.17512     -0.10764        -0.000537     -0.000232      0.000229
      3.67986      1.98472      3.29039         0.000316     -0.000964      0.000512
      6.02419      3.00393      6.51972         0.000481      0.000376     -0.000888
      4.92128      4.47993      6.70657         0.000027      0.000009      0.000036
      5.24372      1.23419      2.81353         0.000164      0.000050      0.000010
      2.62770      2.03181      7.40617         0.000190      0.000013      0.000027
      0.91067      3.51870      0.94904        -0.000168     -0.000033      0.000162
      2.34312      3.34314      4.29881         0.000026     -0.000190      0.000272
      3.82836      6.07975      1.19370         0.000116      0.000029      0.000020
      2.92628      6.92399      4.70713        -0.000001      0.000136      0.000109
 -----------------------------------------------------------------------------------
    total drift:                               -0.000432      0.000945     -0.001050
```

The levels, in eV, are:

```
on the mesh  k = 0.0000 0.3333 0.0000  highest filled 2.0637  lowest empty 8.5506
on the mesh  k = 0.0000 0.0000 0.0000  highest filled 2.0421  lowest empty 8.2854
```

The gap is 8.2854 − 2.0637 = 6.2217 eV.

Step 3:

```
point 1
DAV:  10    -0.282583477427E+03   -0.36039E-06   -0.39430E-06  2920   0.345E-02
   1 F= -.28258348E+03 E0= -.28258348E+03  d E =-.906114E-25
  in kB      -2.25791    -2.39419    -2.60721    -0.38325     0.16070    43.22849
  largest force 55.5 meV/Å
point 2
DAV:  14    -0.282585986632E+03    0.30771E-06   -0.11923E-06  1928   0.171E-02
   1 F= -.28258599E+03 E0= -.28258599E+03  d E =-.742185E-21
  in kB      -2.99916    -3.16945    -3.20478     0.07164     0.02808    42.51224
  largest force 14.1 meV/Å
point 3
DAV:  10    -0.282586144791E+03    0.26513E-06   -0.14120E-06  1952   0.154E-02
   1 F= -.28258614E+03 E0= -.28258614E+03  d E =-.609350E-19
  in kB      -3.17135    -2.97211    -3.09973     0.01592     0.00652    42.14580
  largest force 11.8 meV/Å
point 4
DAV:   8    -0.282586107373E+03    0.36957E-06   -0.19925E-06  2520   0.313E-02
   1 F= -.28258611E+03 E0= -.28258611E+03  d E =-.139765E-18
  in kB      -3.34120    -3.18703    -3.29713    -0.00766    -0.03614    42.35061
  largest force 12.1 meV/Å
point 5
DAV:   7    -0.282586073852E+03    0.44284E-06   -0.32129E-06  2928   0.213E-02
   1 F= -.28258607E+03 E0= -.28258607E+03  d E =-.275651E-18
  in kB      -3.16699    -2.85548    -3.01548    -0.06396    -0.09035    42.25406
  largest force 14.1 meV/Å
point 6
DAV:   7    -0.282586101693E+03    0.64472E-06   -0.12398E-06  2016   0.163E-02
   1 F= -.28258610E+03 E0= -.28258610E+03  d E =-.345856E-18
  in kB      -3.58469    -3.40371    -3.49248    -0.00623    -0.05036    42.32368
  largest force 5.1 meV/Å
```

The last point's cell, positions and forces are:

```
  volume of cell :      269.32
      direct lattice vectors                 reciprocal lattice vectors
     4.798883899  0.020852940  0.000369483     0.208430042 -0.010452341 -0.036843437
     0.316244219  7.163514298 -0.243210178    -0.000602100  0.138925195 -0.020549258
     1.436374458  1.159509041  7.796883994    -0.000028659  0.004334024  0.127617113

 POSITION                                       TOTAL-FORCE (eV/Angst)
 -----------------------------------------------------------------------------------
      3.19455      3.68197      7.57230        -0.000250     -0.000316      0.000864
      1.09940      2.85774      2.53831        -0.000866      0.000123      0.000466
      4.76756      0.72306      1.18613         0.000660     -0.000292      0.000945
      4.09027      3.96825      0.39120         0.000205      0.000175      0.001283
      2.27241      7.29434      2.53507        -0.001020     -0.001061      0.000998
      1.42698      5.15099      1.12791         0.001273     -0.002580     -0.000930
      3.05615      5.00939      3.13976         0.001111     -0.000937     -0.001633
      1.84172      7.55558      6.66720         0.001332      0.000922      0.001496
      0.98960      1.36613      4.54582        -0.000137     -0.000662      0.000020
      4.24927      3.95178      5.09414        -0.001133      0.000699      0.000900
      3.08338      1.77059      5.73781        -0.001404      0.000419     -0.000628
      4.08821      6.04501      6.26423        -0.000453     -0.000321     -0.000237
      1.64508      5.21177      5.28760         0.003105      0.001602     -0.003656
      4.70065      6.82084      3.28999        -0.000821      0.000636      0.000108
      2.67239      7.14246     -0.10534         0.000323      0.000380      0.000166
      3.60977      1.99124      3.30012        -0.001044      0.000549     -0.002965
      5.81776      3.00066      6.56056        -0.000545      0.000622      0.001796
      4.64737      4.40587      6.79623         0.000584     -0.000136     -0.000067
      5.17663      1.24437      2.81668        -0.000128      0.000324     -0.000376
      2.32165      1.97318      7.45506         0.000045     -0.000067      0.000180
      0.89630      3.49989      0.94750         0.000243      0.000152     -0.000109
      2.23190      3.32951      4.30780        -0.000233     -0.000650      0.000363
      3.82330      6.04659      1.21780         0.000281     -0.000038      0.000330
      2.83867      6.88566      4.69801        -0.001128      0.000459      0.000688
 -----------------------------------------------------------------------------------
    total drift:                               -0.000921     -0.000915     -0.000389
```

The levels, in eV, are:

```
on the mesh  k = 0.0000 0.3333 0.5000  highest filled 1.8901  lowest empty 8.5723
on the mesh  k = 0.0000 0.0000 0.0000  highest filled 1.8428  lowest empty 8.1538
```

The gap is 8.1538 − 1.8901 = 6.2637 eV.

Step 4:

```
point 1
DAV:  10    -0.282260770680E+03   -0.60620E-06   -0.51158E-06  3040   0.378E-02
   1 F= -.28226077E+03 E0= -.28226077E+03  d E =-.461214E-13
  in kB      -2.25230    -1.93209    -1.98123    -0.36279     0.09074    52.88097
  largest force 29.6 meV/Å
point 2
DAV:  11    -0.282261610086E+03    0.11640E-06   -0.17475E-06  1960   0.183E-02
   1 F= -.28226161E+03 E0= -.28226161E+03  d E =-.461660E-23
  in kB      -3.19443    -3.09453    -3.14801     0.05020    -0.10649    52.73834
  largest force 3.9 meV/Å
```

The last point's cell, positions and forces are:

```
  volume of cell :      272.94
      direct lattice vectors                 reciprocal lattice vectors
     4.844942145  0.019531868  0.000257089     0.206444992 -0.010585805 -0.028331910
     0.327149010  7.134691150 -0.281949805    -0.000560960  0.139407363 -0.019702231
     1.134958515  1.114509467  7.853636356    -0.000026897  0.005005146  0.126623159

 POSITION                                       TOTAL-FORCE (eV/Angst)
 -----------------------------------------------------------------------------------
      2.90101      3.62348      7.63263         0.001323     -0.000407     -0.000440
      1.00459      2.83387      2.52523        -0.003816      0.000855      0.000516
      4.75411      0.66430      1.17723         0.001073     -0.002122      0.000889
      4.12606      3.95947      0.39828         0.003355      0.001931      0.000422
      2.17575      7.24743      2.54090        -0.001886     -0.000891     -0.000479
      1.49112      5.10645      1.07530         0.000330     -0.001055     -0.000215
      2.98817      4.96310      3.15402        -0.000474      0.001327     -0.000179
      1.60851      7.48347      6.59896         0.000156     -0.000297      0.002476
      0.83991      1.36977      4.54319         0.001232     -0.000466     -0.001432
      4.05470      3.91875      5.16479        -0.000106     -0.002347     -0.001272
      2.87729      1.74903      5.78712         0.000282     -0.000333     -0.001944
      3.88287      5.98576      6.31950        -0.001132      0.000478     -0.001556
      1.46729      5.16780      5.21523         0.000746      0.000579     -0.001373
      4.61145      6.79304      3.25970        -0.000015      0.000557     -0.001915
      2.66907      7.12720     -0.11532         0.000767      0.001235      0.001434
      3.53362      1.99516      3.28623        -0.002246      0.000365     -0.002361
      5.56968      2.94825      6.64062         0.000465      0.000739      0.001952
      4.37403      4.32659      6.88124        -0.000422      0.000698      0.000508
      5.09788      1.23133      2.81052         0.000272      0.000278      0.000880
      1.99782      1.90590      7.51269        -0.000975     -0.000663      0.000541
      0.88700      3.48730      0.93367        -0.001223      0.000243      0.000280
      2.11249      3.28875      4.31057         0.000796      0.001060     -0.000052
      3.73705      6.00151      1.24732         0.002184     -0.000804      0.001165
      2.69673      6.83123      4.70492        -0.000684     -0.000959      0.002153
 -----------------------------------------------------------------------------------
    total drift:                                0.001405     -0.001055     -0.000844
```

The levels, in eV, are:

```
on the mesh  k = 0.0000 0.3333 0.5000  highest filled 1.8335  lowest empty 8.4221
on the mesh  k = 0.0000 0.0000 0.0000  highest filled 1.8072  lowest empty 7.9376
```

The gap is 7.9376 − 1.8335 = 6.1041 eV.

Step 5:

```
point 1
DAV:  10    -0.281875765349E+03   -0.40335E-06   -0.42634E-06  2992   0.348E-02
   1 F= -.28187577E+03 E0= -.28187577E+03  d E =-.200224E-32
  in kB      -1.70768    -1.37451    -1.15311    -0.36763     0.03482    57.56681
  largest force 40.7 meV/Å
point 2
DAV:  11    -0.281877351235E+03    0.46714E-06   -0.57264E-06  2832   0.264E-02
   1 F= -.28187735E+03 E0= -.28187735E+03  d E =-.756674E-21
  in kB      -3.12997    -3.11183    -3.11782     0.05937    -0.06097    58.03073
  largest force 8.7 meV/Å
```

The last point's cell, positions and forces are:

```
  volume of cell :      277.83
      direct lattice vectors                 reciprocal lattice vectors
     4.909339715  0.015682443  0.000129042     0.203727740 -0.010592141 -0.019955505
     0.337233000  7.104210755 -0.327984018    -0.000446467  0.139919168 -0.018706112
     0.830799502  1.061279943  7.918400344    -0.000021813  0.005795693  0.125513642

 POSITION                                       TOTAL-FORCE (eV/Angst)
 -----------------------------------------------------------------------------------
      2.59031      3.56149      7.68087        -0.005030     -0.000630     -0.002751
      0.93303      2.79691      2.49184         0.000433     -0.001567     -0.001082
      4.76830      0.58588      1.17826         0.004264      0.001240     -0.001254
      4.16315      3.95431      0.40561         0.001159     -0.000749     -0.000087
      2.09514      7.20609      2.55490        -0.001105      0.000936     -0.000917
      1.53769      5.05663      1.03029         0.001061      0.000415      0.000804
      2.93460      4.92973      3.17299        -0.002518      0.000349      0.002971
      1.37090      7.40289      6.53332         0.002338      0.001464      0.002634
      0.69303      1.39067      4.54278        -0.000804     -0.000683      0.000019
      3.88613      3.87993      5.24093         0.000186      0.000155      0.001902
      2.68087      1.70795      5.82704         0.000966     -0.001602     -0.008495
      3.65561      5.91910      6.38699        -0.000573     -0.001524      0.000200
      1.29674      5.08457      5.14359        -0.000356     -0.000145      0.001286
      4.55015      6.77022      3.23118         0.001185      0.000891     -0.002690
      2.65936      7.11597     -0.12457        -0.001759     -0.000180      0.002097
      3.49427      2.00794      3.23327        -0.000137     -0.000123     -0.001195
      5.28875      2.86005      6.77700         0.003836      0.000256      0.000274
      4.09908      4.24069      6.97326        -0.002631      0.002329     -0.000371
      5.05590      1.20998      2.80446        -0.000556     -0.001093     -0.001254
      1.66647      1.83287      7.58518        -0.001236     -0.001468      0.002783
      0.86342      3.47292      0.90903        -0.000101      0.001622      0.000212
      2.03832      3.22966      4.28104         0.001534      0.001693      0.002606
      3.67311      5.96580      1.26785        -0.001560     -0.000704     -0.001899
      2.53978      6.75917      4.72085         0.001405     -0.000881      0.004209
 -----------------------------------------------------------------------------------
    total drift:                                0.004714     -0.001007     -0.004410
```

The levels, in eV, are:

```
on the mesh  k = 0.0000 0.3333 0.5000  highest filled 1.7465  lowest empty 8.1740
on the mesh  k = 0.0000 0.0000 0.0000  highest filled 1.7332  lowest empty 7.6392
```

The gap is 7.6392 − 1.7465 = 5.8927 eV.

Step 6:

```
point 1
DAV:  10    -0.281344547871E+03    0.10864E-05   -0.78146E-06  3536   0.453E-02
   1 F= -.28134455E+03 E0= -.28134455E+03  d E =-.191268E-11
  in kB       4.42924    -1.83378     8.02649    -0.71249    -4.88776    95.63946
  largest force 649.4 meV/Å
point 2
DAV:  16    -0.281475579573E+03   -0.50532E-06   -0.39651E-06  2744   0.146E-02
   1 F= -.28147558E+03 E0= -.28147558E+03  d E =-.335822E-17
  in kB       0.61711    -3.22495     0.83732    -2.36143    -1.08870    60.21034
  largest force 109.6 meV/Å
point 3
DAV:  12    -0.281494426802E+03    0.11668E-05   -0.52129E-06  3112   0.464E-02
   1 F= -.28149443E+03 E0= -.28149443E+03  d E =-.603373E-15
  in kB      -3.46438    -3.90850    -3.42037    -1.74215     0.00214    50.42664
  largest force 141.7 meV/Å
point 4
DAV:  13    -0.281512517341E+03    0.53671E-06   -0.21078E-06  2648   0.213E-02
   1 F= -.28151252E+03 E0= -.28151252E+03  d E =-.386116E-19
  in kB      -4.70116    -1.86833    -3.45968     0.14852     0.75369    43.37081
  largest force 168.1 meV/Å
point 5
DAV:  14    -0.281535111569E+03    0.49158E-06   -0.14158E-06  2216   0.225E-02
   1 F= -.28153511E+03 E0= -.28153511E+03  d E =-.683862E-13
  in kB      -4.74686     0.05376    -3.05122     1.84336     1.04822    36.45480
  largest force 142.9 meV/Å
point 6
DAV:  14    -0.281550813907E+03    0.36028E-06   -0.42029E-06  3008   0.243E-02
   1 F= -.28155081E+03 E0= -.28155081E+03  d E =-.309970E-21
  in kB      -3.73298    -0.95852    -2.73020     1.93384     0.85304    32.16587
  largest force 159.8 meV/Å
point 7
DAV:  20    -0.281541346235E+03    0.10656E-06   -0.67177E-07  1904   0.153E-02
   1 F= -.28154135E+03 E0= -.28154135E+03  d E =-.499593E-21
  in kB      -9.01737     2.50719    -7.82928     2.47383     2.05313    21.31295
  largest force 459.2 meV/Å
point 8
DAV:  12    -0.281563904601E+03    0.49506E-07   -0.21970E-06  2624   0.209E-02
   1 F= -.28156390E+03 E0= -.28156390E+03  d E =-.337304E-13
  in kB      -2.94598    -2.45513    -3.42061     0.20311     0.21763    30.90261
  largest force 100.0 meV/Å
point 9
DAV:  11    -0.281573012642E+03   -0.11306E-05   -0.67521E-06  3232   0.253E-02
   1 F= -.28157301E+03 E0= -.28157301E+03  d E =-.707109E-15
  in kB      -2.92435    -3.55738    -4.06666    -0.33345    -0.67631    27.80157
  largest force 93.1 meV/Å
point 10
DAV:  14    -0.281580866493E+03   -0.59602E-06   -0.14695E-06  2240   0.231E-02
   1 F= -.28158087E+03 E0= -.28158087E+03  d E =-.304343E-17
  in kB      -3.96874    -4.82402    -5.50716    -1.50502    -0.52655    22.75040
  largest force 137.5 meV/Å
point 11
DAV:  12    -0.281586254463E+03   -0.94845E-06   -0.11842E-06  2352   0.171E-02
   1 F= -.28158625E+03 E0= -.28158625E+03  d E =-.104558E-15
  in kB      -2.89522    -3.51114    -4.88996    -1.26578    -1.39757    21.82312
  largest force 214.0 meV/Å
point 12
DAV:  13    -0.281611845287E+03    0.11820E-05   -0.25812E-06  2648   0.229E-02
   1 F= -.28161185E+03 E0= -.28161185E+03  d E =-.665396E-13
  in kB      -3.73181    -2.52867    -3.82777    -2.70055    -0.81975    17.75889
  largest force 175.1 meV/Å
point 13
DAV:  14    -0.281636788112E+03   -0.14894E-06   -0.48437E-07  2192   0.111E-02
   1 F= -.28163679E+03 E0= -.28163679E+03  d E =-.416884E-11
  in kB      -1.96330    -3.10688     0.03881    -1.55522     0.41509    17.07610
  largest force 221.5 meV/Å
point 14
DAV:  12    -0.281627243804E+03    0.10590E-05   -0.84264E-06  3248   0.251E-02
   1 F= -.28162724E+03 E0= -.28162724E+03  d E =-.160239E-11
  in kB       1.16919     0.97729     1.79383    -0.18268    -1.83634    23.25399
  largest force 322.0 meV/Å
point 15
DAV:  13    -0.281649119226E+03    0.93240E-06   -0.21815E-06  2456   0.219E-02
   1 F= -.28164912E+03 E0= -.28164912E+03  d E =-.761891E-25
  in kB      -4.10106    -4.42468    -5.44510    -1.29808    -0.18676    16.79207
  largest force 113.6 meV/Å
point 16
DAV:  12    -0.281650288664E+03    0.87858E-06   -0.14268E-06  2320   0.227E-02
   1 F= -.28165029E+03 E0= -.28165029E+03  d E =-.295907E-31
  in kB      -2.02069    -1.37030    -2.71600    -0.53941    -0.66117    17.19347
  largest force 68.7 meV/Å
point 17
DAV:  12    -0.281650566911E+03   -0.69511E-06   -0.67033E-07  2176   0.160E-02
   1 F= -.28165057E+03 E0= -.28165057E+03  d E =-.841400E-28
  in kB      -3.37541    -2.77479    -1.98387    -0.00599    -0.08390    16.09993
  largest force 108.2 meV/Å
point 18
DAV:  13    -0.281652236711E+03    0.24855E-06   -0.68714E-07  1904   0.116E-02
   1 F= -.28165224E+03 E0= -.28165224E+03  d E =-.334823E-26
  in kB      -3.06571    -3.51627    -3.64919    -0.20122    -0.15656    17.19789
  largest force 41.9 meV/Å
```

The last point's cell, positions and forces are:

```
  volume of cell :      286.43
      direct lattice vectors                 reciprocal lattice vectors
     5.117474915 -0.062374053 -0.000294640     0.195311360 -0.007943998 -0.011936624
     0.252560462  6.988811429 -0.518670394     0.001728934  0.141920471 -0.014860943
     0.519039273  0.825451116  7.943358323     0.000120137  0.009266560  0.124920533

 POSITION                                       TOTAL-FORCE (eV/Angst)
 -----------------------------------------------------------------------------------
      2.06587      3.27316      7.50620         0.015117      0.002175     -0.001912
      0.97978      2.53638      2.26898        -0.019942      0.022356     -0.029256
      4.89157      0.22853      1.22865        -0.006707     -0.004073     -0.012236
      4.17901      3.79368      0.43957         0.009650     -0.001467     -0.002302
      1.90845      7.00470      2.65670         0.000805      0.000777      0.006743
      1.45363      4.91458      0.95531        -0.004772     -0.004134      0.004570
      3.03794      4.67243      2.99749        -0.001034      0.008963      0.007918
      1.21108      7.20429      6.08730        -0.000384     -0.005004     -0.001717
      0.41308      1.68027      4.50582        -0.011105      0.013249      0.003245
      3.74976      3.86831      5.30643         0.002110      0.004520      0.019462
      2.87246      1.34209      5.40120         0.004914     -0.033070     -0.004800
      3.34663      5.68040      6.69458         0.007249     -0.002383     -0.001453
      1.24668      4.73258      4.81413        -0.003196     -0.002043      0.001569
      4.48827      6.59020      3.10623        -0.016300     -0.000325      0.019416
      2.23500      0.16617      0.32136         0.000538     -0.000024      0.000742
      3.62299      1.89867      2.81100        -0.013689      0.010854     -0.003177
      4.81475      2.41623      7.03679         0.001879      0.006649      0.002940
      3.73354      3.85745      7.08116        -0.003662     -0.013159     -0.002109
      5.18134      1.01211      2.83128        -0.010512     -0.005974     -0.002839
      1.17686      1.56750      7.70027        -0.003685     -0.010023      0.007626
      0.69744      3.39274      0.81440        -0.000156     -0.016581      0.026513
      2.16936      2.88533      4.03261         0.025205      0.000804     -0.012635
      3.49355      5.81867      1.11313         0.017165      0.014265      0.001831
      2.73908      6.25011      4.66039         0.010513      0.013648     -0.028140
 -----------------------------------------------------------------------------------
    total drift:                               -0.003058      0.000067     -0.000762
```

The levels, in eV, are:

```
on the mesh  k = 0.0000 0.0000 0.5000  highest filled 1.3705  lowest empty 7.7051
on the mesh  k = 0.0000 0.0000 0.0000  highest filled 1.3690  lowest empty 7.1664
```

The gap is 7.1664 − 1.3705 = 5.7959 eV.

The table follows the longest of each kind of bond that the unstrained crystal has, which are the contacts within 1.2 times an atom's nearest distance and under 1 Å longer than the sum of the covalent radii, or else under 1.1 times that sum, counting only a cation's distances to anions. Together, the steps are:

| strain (%) | stress (GPa) | energy (meV/atom) | volume (Å³/atom) | space group | gap on the mesh (eV) | longest Al–F (Å) | longest Al–O (Å) | longest Er–F (Å) | longest Er–O (Å) |
| --- | --- | --- | --- | --- | --- | --- | --- | --- | --- |
| 0.00 | 0.009 | 0.00 | 11.107 | P1 | 6.291 | 1.941 | 1.860 | 2.619 | 2.273 |
| 3.99 | 0.893 | 0.74 | 11.022 | P1 | 6.181 | 1.928 | 1.882 | 2.894 | 2.262 |
| 8.02 | 2.853 | 6.03 | 11.091 | P1 | 6.222 | 1.909 | 1.902 | 2.970 | 2.258 |
| 12.12 | 4.232 | 15.97 | 11.222 | P1 | 6.264 | 1.920 | 1.922 | 3.004 | 2.253 |
| 16.27 | 5.274 | 29.49 | 11.373 | P1 | 6.104 | 1.943 | 1.944 | 3.087 | 2.272 |
| 20.57 | 5.803 | 45.50 | 11.576 | P1 | 5.893 | 2.034 | 1.962 | 3.271 | 2.280 |
| 25.62 | 1.720 | 54.88 | 11.935 | P1 | 5.796 | 2.866 | 1.933 | 3.912 | 2.241 |

At step 6 the atoms were still moving when the relaxation stopped, with a force of 42 meV/Å, so that row is no relaxed state. In the relaxed steps the other five stresses stay within 0.027 GPa of the unstrained cell's. The first step's rise in stress over its strain is 22.1 GPa, where the elastic tensor, calculated separately, gives 43.2 for a very small one. The work of a step is the mean of stress times volume at its two ends, times its logarithmic strain, summed over the components. Up to step 5 that comes to 45.6 meV per atom, against a rise in energy of 45.5.

The stress was at its highest in the last relaxed step, and the next step did not settle, so that stress, 5.80 GPa at a strain of 20.6%, is only a lower bound on this path's strength. By the last relaxed step a new bond has formed, Er–F, from 2.86 Å at rest to 2.18, so the structure is rearranging and not only stretching. A contact that was no bond at rest counts as a new one once it comes from beyond 1.25 to within 1.15 times its atom's nearest distance at rest, or from beyond 1.5 to within 1.2, if it is then under 1 Å longer than the sum of the covalent radii.

### All the loads

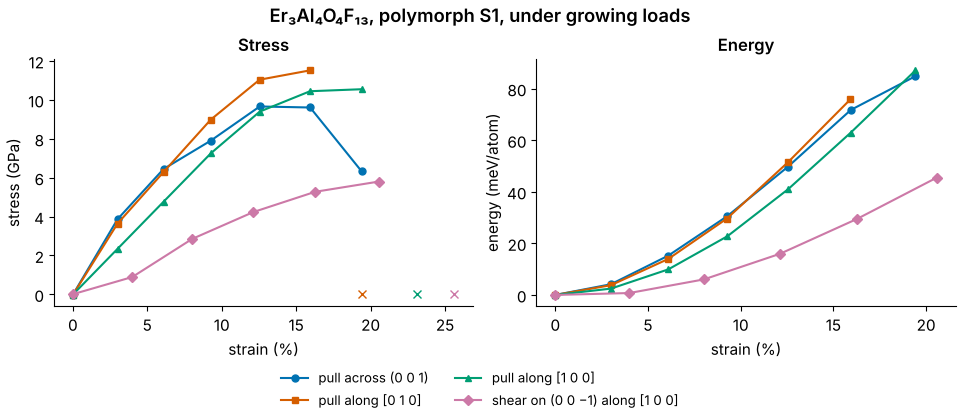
The stress (left) and the energy (right) of polymorph S1 along each load, with the other strains and the atoms relaxed at every step. A curve's peak, which lies near its highest point, is its ideal strength. A curve that ends without a peak gives only a lower bound on its strength. A cross at zero stress marks the strain of a further step, which isn't drawn since its atoms didn't settle.

In the pull along [0 1 0], the atoms were still moving when the last step stopped, with a force of 52 meV/Å. By then the volume had changed by +3.8% in that step and one Er–F contact had come from 3.17 Å at rest to a bond's 2.22, so the structure may have been changing into another. In the pull along [1 0 0], the atoms were still moving when the last step stopped, with a force of 251 meV/Å. By then one Er–F contact had come from 3.58 Å at rest to a bond's 2.25, so the structure may have been changing into another. In the shear on (0 0 −1) along [1 0 0], the atoms were still moving when the last step stopped, with a force of 42 meV/Å. By then the volume had changed by +3.1% in that step and one Er–F contact had come from 2.86 Å at rest to a bond's 2.26, so the structure may have been changing into another. These strengths are for a perfect crystal at 0 K, with its symmetry kept, and along these loads alone. The weakest direction may be another, and vibrations and flaws would lower them all. Their ranges come from the steps' size alone, and leave out the k-mesh and the functional's error.

## Permittivity and Born charges: polymorph S1 of Er3Al4O4F13

### The electrons' response

A steady field polarises the electrons while the nuclei stay where they are. Density-functional perturbation theory gives that response, local fields included, here in r²SCAN in our DFT code, starting from a mesh of 4×3×3 k-points. The cell is the one that was relaxed for the vibrations, in r²SCAN+rVV10, and the axes are its Cartesian ones. The gap in this run is 6.36 eV.

It printed the following, with the sites numbered from 0 in the order O1, O2, O3, O4, F1, F2, F3, F4, F5, F6, F7, F8, F9, F10, F11, F12, F13, Al1, Al2, Al3, Al4, Er1, Er2, Er3.

```
  ε∞ (high-frequency dielectric tensor):
        2.427727     0.019173     0.005393
        0.019173     2.542531     0.003538
        0.005393     0.003538     2.498377
  Born effective charges Z* (e; rows j = field, columns β = displacement):
    site 0:
        -1.77881   -0.26020    0.31495
        -0.28474   -1.82373   -0.06822
         0.31988   -0.08542   -1.63503
    site 1:
        -1.47908   -0.25224   -0.54567
        -0.26458   -1.75345   -0.05074
        -0.48940    0.00704   -2.19329
    site 2:
        -1.55131   -0.54133    0.09166
        -0.53521   -2.04590   -0.01415
        -0.00027   -0.07781   -1.93317
    site 3:
        -1.81215    0.11056   -0.33914
         0.14024   -1.96114   -0.35049
        -0.31519   -0.33589   -1.68088
    site 4:
        -1.27699    0.35128   -0.04090
         0.36138   -1.00385   -0.19609
        -0.00493   -0.14051   -1.26529
    site 5:
        -1.36464   -0.05088   -0.02799
        -0.05995   -1.28568   -0.06061
        -0.06802   -0.02845   -0.73466
    site 6:
        -0.94552   -0.33472    0.38817
        -0.35676   -1.38677    0.61217
         0.38018    0.54838   -1.49032
    site 7:
        -0.89492   -0.13083    0.30559
        -0.14810   -1.09961   -0.13844
         0.30473   -0.19096   -1.61994
    site 8:
        -1.22588    0.03849   -0.25421
         0.05286   -1.24139    0.08471
        -0.22716    0.12771   -1.04464
    site 9:
        -1.35136    0.09573    0.07223
         0.05412   -0.87675   -0.23791
         0.06645   -0.19309   -1.22270
    site 10:
        -0.80918    0.01482   -0.10392
         0.05133   -1.30123   -0.10360
        -0.10457   -0.03693   -1.37371
    site 11:
        -1.14301    0.39717   -0.36201
         0.33707   -1.25456    0.35306
        -0.34333    0.36529   -1.14540
    site 12:
        -1.03496   -0.38765    0.21744
        -0.35863   -1.73349   -0.02562
         0.23467   -0.04220   -1.06337
    site 13:
        -1.15731   -0.15264    0.25197
        -0.08667   -1.00630   -0.04155
         0.27780   -0.01873   -1.29968
    site 14:
        -1.39546    0.47163   -0.35328
         0.44090   -1.09601    0.28039
        -0.34519    0.27033   -1.00590
    site 15:
        -1.37561    0.27223    0.34745
         0.25831   -1.23581   -0.00670
         0.33160   -0.04722   -0.94959
    site 16:
        -1.13268    0.34116   -0.08831
         0.35204   -1.16285    0.04114
        -0.06548    0.04857   -1.22311
    site 17:
         3.04431   -0.05704   -0.05338
         0.14113    2.84628    0.14225
        -0.06123   -0.03263    3.11338
    site 18:
         2.99710    0.12802    0.09055
         0.01649    2.83596    0.12119
         0.00914    0.08306    2.74161
    site 19:
         2.77146    0.01113    0.07456
        -0.02687    3.09299   -0.07702
         0.12097   -0.01419    3.03751
    site 20:
         2.53388   -0.18312    0.16800
        -0.16874    2.78441   -0.06377
         0.11828   -0.11252    2.70104
    site 21:
         3.46617    0.10898    0.04642
         0.10824    3.73363    0.13568
         0.00128    0.05962    3.83315
    site 22:
         3.52187    0.11013   -0.16265
         0.08420    4.08474   -0.09947
        -0.11443   -0.01910    3.57612
    site 23:
         3.39408   -0.10068   -0.03752
        -0.10806    3.89052   -0.23621
        -0.02578   -0.13437    3.87784
  Z* charge neutrality: 1.053e-4 e pre-enforcement
```

The principal values of the electronic permittivity ε∞ are 2.424, 2.498 and 2.546, with a mean of 2.490. Their square roots, 1.557, 1.581 and 1.596, are the refractive indices well below the gap and above the vibrations.

The log of the vibrations tells of the 4f electrons.

### Born charges

A Born charge Z*(αβ) is the dipole along α that appears for each Å that the atom moves along β, which is also the force along β in a field along α. The charges have to sum to zero over the cell. Our DFT code's raw ones missed that by 0.00011 e, which it took off itself. The printed tensors come to the following in e, for one atom of each site:

| Site | Atoms | Mean | Principal values of the symmetric part |
| --- | --- | --- | --- |
| O1 | 1 | -1.746 | -2.14 -1.82 -1.28 |
| O2 | 1 | -1.809 | -2.49 -1.80 -1.13 |
| O3 | 1 | -1.843 | -2.39 -1.94 -1.20 |
| O4 | 1 | -1.818 | -2.22 -2.00 -1.24 |
| F1 | 1 | -1.182 | -1.55 -1.28 -0.72 |
| F2 | 1 | -1.128 | -1.40 -1.26 -0.73 |
| F3 | 1 | -1.274 | -2.23 -0.86 -0.74 |
| F4 | 1 | -1.205 | -1.75 -1.17 -0.69 |
| F5 | 1 | -1.171 | -1.44 -1.20 -0.87 |
| F6 | 1 | -1.150 | -1.44 -1.24 -0.77 |
| F7 | 1 | -1.161 | -1.43 -1.27 -0.79 |
| F8 | 1 | -1.181 | -1.90 -0.85 -0.79 |
| F9 | 1 | -1.277 | -1.90 -1.21 -0.73 |
| F10 | 1 | -1.154 | -1.51 -1.09 -0.86 |
| F11 | 1 | -1.166 | -1.94 -0.80 -0.76 |
| F12 | 1 | -1.187 | -1.70 -1.13 -0.74 |
| F13 | 1 | -1.173 | -1.52 -1.20 -0.80 |
| Al1 | 1 | 3.001 | 2.82 3.03 3.15 |
| Al2 | 1 | 2.858 | 2.68 2.85 3.05 |
| Al3 | 1 | 2.967 | 2.74 3.03 3.13 |
| Al4 | 1 | 2.673 | 2.41 2.65 2.96 |
| Er1 | 1 | 3.678 | 3.43 3.70 3.91 |
| Er2 | 1 | 3.728 | 3.41 3.66 4.11 |
| Er3 | 1 | 3.721 | 3.36 3.73 4.07 |

The mean Born charges are -1.80 on O (nominally -2), -1.19 on F (nominally -1), +2.87 on Al (nominally +3) and +3.71 on Er (nominally +3). A Born charge differs from the ion's own charge because electrons shift along the bonds as their lengths change. The nominal charges are only those assumed for the formula, and needn't be the ions' own.

### The lattice's part

In a slow field the ions move too, along the modes that were calculated for the vibrations at Γ. A mode with the mass-weighted eigenvector e has the dipole p(α) = Σ Z*(αβ) e(β)/√m, summed over the atoms, and adds 4π(e²/4πε₀) p(α) p(β)/(V ω²) to the permittivity, where e²/4πε₀ = 14.400 eV Å.

For the mode that adds most, at 68 cm⁻¹ (A), |p|² is 0.04514 e²/amu, ω² is 0.01720 eV/Å²/amu and V is 265.71 Å³. So it adds 4π × 14.400 × 0.04514/(265.71 × 0.01720) = 1.787 to the trace, or 0.596 to the mean. All the real modes that carry a dipole follow.

| cm⁻¹ | Symmetry | Dipole p (e/√amu) | Δε xx | yy | zz | yz | xz | xy | Mean |
| --- | --- | --- | --- | --- | --- | --- | --- | --- | --- |
| 68.4 | A | -0.1269 0.1147 0.1261 | 0.637 | 0.521 | 0.629 | 0.572 | -0.633 | -0.576 | 0.596 |
| 88.4 | A | 0.0514 0.0761 0.1107 | 0.063 | 0.137 | 0.291 | 0.200 | 0.135 | 0.093 | 0.163 |
| 95.9 | A | -0.0429 -0.1085 -0.0553 | 0.037 | 0.237 | 0.062 | 0.121 | 0.048 | 0.094 | 0.112 |
| 107.2 | A | 0.2193 0.0032 -0.0613 | 0.775 | 0.000 | 0.061 | -0.003 | -0.217 | 0.011 | 0.279 |
| 116.5 | A | -0.2312 0.0172 -0.1556 | 0.729 | 0.004 | 0.330 | -0.037 | 0.490 | -0.054 | 0.354 |
| 124.7 | A | 0.0700 -0.0328 -0.2317 | 0.058 | 0.013 | 0.639 | 0.090 | -0.193 | -0.027 | 0.237 |
| 133.1 | A | 0.0737 -0.0137 -0.0703 | 0.057 | 0.002 | 0.052 | 0.010 | -0.054 | -0.011 | 0.037 |
| 144.8 | A | 0.1481 0.0660 0.0188 | 0.194 | 0.038 | 0.003 | 0.011 | 0.025 | 0.086 | 0.078 |
| 150.0 | A | -0.3563 0.2017 -0.0547 | 1.044 | 0.335 | 0.025 | -0.091 | 0.160 | -0.591 | 0.468 |
| 165.1 | A | 0.2228 0.2536 0.2733 | 0.337 | 0.437 | 0.508 | 0.471 | 0.414 | 0.384 | 0.427 |
| 173.4 | A | -0.0506 0.0290 -0.1265 | 0.016 | 0.005 | 0.099 | -0.023 | 0.039 | -0.009 | 0.040 |
| 180.2 | A | -0.0478 0.0697 0.0219 | 0.013 | 0.028 | 0.003 | 0.009 | -0.006 | -0.019 | 0.014 |
| 183.4 | A | -0.1483 -0.1078 0.3368 | 0.121 | 0.064 | 0.624 | -0.200 | -0.275 | 0.088 | 0.270 |
| 191.7 | A | 0.2149 0.1472 -0.3350 | 0.233 | 0.109 | 0.566 | -0.249 | -0.363 | 0.159 | 0.303 |
| 199.7 | A | -0.0804 -0.2696 0.0098 | 0.030 | 0.338 | 0.000 | -0.012 | -0.004 | 0.101 | 0.123 |
| 201.5 | A | -0.0633 -0.2761 -0.2022 | 0.018 | 0.348 | 0.187 | 0.255 | 0.058 | 0.080 | 0.184 |
| 217.5 | A | 0.0150 0.1991 -0.0958 | 0.001 | 0.155 | 0.036 | -0.075 | -0.006 | 0.012 | 0.064 |
| 219.1 | A | -0.1745 -0.0069 0.1712 | 0.117 | 0.000 | 0.113 | -0.005 | -0.115 | 0.005 | 0.077 |
| 221.8 | A | 0.0959 -0.0198 -0.1438 | 0.035 | 0.001 | 0.078 | 0.011 | -0.052 | -0.007 | 0.038 |
| 227.3 | A | 0.4656 -0.1715 0.0385 | 0.777 | 0.105 | 0.005 | -0.024 | 0.064 | -0.286 | 0.296 |
| 235.8 | A | -0.0258 0.1227 0.0925 | 0.002 | 0.050 | 0.029 | 0.038 | -0.008 | -0.011 | 0.027 |
| 239.5 | A | -0.0923 0.0357 0.1134 | 0.028 | 0.004 | 0.042 | 0.013 | -0.034 | -0.011 | 0.024 |
| 251.9 | A | 0.2792 0.5284 -0.0630 | 0.227 | 0.815 | 0.012 | -0.097 | -0.051 | 0.430 | 0.351 |
| 263.6 | A | -0.0680 -0.0696 0.2887 | 0.012 | 0.013 | 0.222 | -0.054 | -0.052 | 0.013 | 0.082 |
| 276.1 | A | -0.0764 -0.0667 -0.2144 | 0.014 | 0.011 | 0.112 | 0.035 | 0.040 | 0.012 | 0.046 |
| 277.1 | A | -0.1462 -0.0269 -0.0856 | 0.052 | 0.002 | 0.018 | 0.006 | 0.030 | 0.009 | 0.024 |
| 289.9 | A | -0.0726 -0.1090 0.0190 | 0.012 | 0.026 | 0.001 | -0.005 | -0.003 | 0.017 | 0.013 |
| 291.8 | A | -0.0264 -0.0605 -0.0366 | 0.002 | 0.008 | 0.003 | 0.005 | 0.002 | 0.003 | 0.004 |
| 296.9 | A | 0.0188 0.0955 -0.1066 | 0.001 | 0.019 | 0.024 | -0.021 | -0.004 | 0.004 | 0.015 |
| 308.9 | A | -0.0849 0.0356 0.2064 | 0.014 | 0.002 | 0.083 | 0.014 | -0.034 | -0.006 | 0.033 |
| 312.9 | A | -0.0988 0.0654 0.0301 | 0.018 | 0.008 | 0.002 | 0.004 | -0.006 | -0.012 | 0.009 |
| 316.7 | A | 0.0124 0.3277 0.0243 | 0.000 | 0.198 | 0.001 | 0.015 | 0.001 | 0.008 | 0.067 |
| 324.6 | A | -0.0295 0.0373 0.0024 | 0.002 | 0.002 | 0.000 | 0.000 | 0.000 | -0.002 | 0.001 |
| 331.8 | A | 0.1613 0.0640 0.1448 | 0.044 | 0.007 | 0.035 | 0.016 | 0.039 | 0.017 | 0.029 |
| 337.1 | A | -0.2231 -0.4074 -0.0024 | 0.081 | 0.271 | 0.000 | 0.002 | 0.001 | 0.148 | 0.117 |
| 349.9 | A | 0.2686 -0.1254 0.1615 | 0.109 | 0.024 | 0.039 | -0.031 | 0.066 | -0.051 | 0.057 |
| 355.9 | A | 0.0768 -0.1160 0.1051 | 0.009 | 0.020 | 0.016 | -0.018 | 0.012 | -0.013 | 0.015 |
| 367.5 | A | 0.1281 0.1891 -0.0908 | 0.022 | 0.049 | 0.011 | -0.024 | -0.016 | 0.033 | 0.028 |
| 373.7 | A | -0.1057 0.2117 0.2779 | 0.015 | 0.059 | 0.102 | 0.078 | -0.039 | -0.030 | 0.059 |
| 377.6 | A | 0.3133 0.1214 -0.1280 | 0.128 | 0.019 | 0.021 | -0.020 | -0.052 | 0.049 | 0.056 |
| 386.4 | A | -0.0715 0.1160 -0.0476 | 0.006 | 0.017 | 0.003 | -0.007 | 0.004 | -0.010 | 0.009 |
| 404.2 | A | -0.2064 0.0458 0.4147 | 0.048 | 0.002 | 0.195 | 0.022 | -0.097 | -0.011 | 0.082 |
| 409.8 | A | 0.1422 -0.2668 0.1235 | 0.022 | 0.079 | 0.017 | -0.036 | 0.019 | -0.042 | 0.039 |
| 414.8 | A | -0.1379 0.0600 0.0737 | 0.020 | 0.004 | 0.006 | 0.005 | -0.011 | -0.009 | 0.010 |
| 424.3 | A | 0.1069 -0.2894 0.4868 | 0.012 | 0.086 | 0.244 | -0.145 | 0.054 | -0.032 | 0.114 |
| 431.8 | A | 0.3870 0.0602 0.0841 | 0.149 | 0.004 | 0.007 | 0.005 | 0.032 | 0.023 | 0.053 |
| 433.4 | A | -0.0351 0.1255 -0.2071 | 0.001 | 0.016 | 0.042 | -0.026 | 0.007 | -0.004 | 0.020 |
| 443.4 | A | -0.4369 0.4954 0.1742 | 0.180 | 0.231 | 0.029 | 0.081 | -0.072 | -0.204 | 0.146 |
| 455.3 | A | 0.2133 -0.2722 0.1565 | 0.041 | 0.066 | 0.022 | -0.038 | 0.030 | -0.052 | 0.043 |
| 459.0 | A | 0.0014 -0.4762 0.0691 | 0.000 | 0.199 | 0.004 | -0.029 | 0.000 | -0.001 | 0.068 |
| 469.3 | A | 0.0898 -0.2530 0.1031 | 0.007 | 0.054 | 0.009 | -0.022 | 0.008 | -0.019 | 0.023 |
| 480.1 | A | -0.1427 0.0773 0.4165 | 0.016 | 0.005 | 0.139 | 0.026 | -0.048 | -0.009 | 0.054 |
| 492.6 | A | -0.0412 -0.1937 -0.0225 | 0.001 | 0.029 | 0.000 | 0.003 | 0.001 | 0.006 | 0.010 |
| 502.6 | A | 0.1974 -0.1423 -0.4624 | 0.029 | 0.015 | 0.157 | 0.048 | -0.067 | -0.021 | 0.067 |
| 507.5 | A | -0.2154 -0.3476 -0.0747 | 0.033 | 0.087 | 0.004 | 0.019 | 0.012 | 0.054 | 0.041 |
| 533.2 | A | -0.2104 0.1053 -0.5149 | 0.029 | 0.007 | 0.173 | -0.035 | 0.071 | -0.014 | 0.070 |
| 553.1 | A | -0.4007 -0.5210 -0.2205 | 0.097 | 0.164 | 0.029 | 0.070 | 0.053 | 0.126 | 0.097 |
| 571.0 | A | -0.3051 -0.2949 0.0417 | 0.053 | 0.049 | 0.001 | -0.007 | -0.007 | 0.051 | 0.034 |
| 579.8 | A | 0.2198 -0.0163 -0.2820 | 0.027 | 0.000 | 0.044 | 0.003 | -0.034 | -0.002 | 0.024 |
| 589.0 | A | -0.6110 0.2420 -0.1371 | 0.199 | 0.031 | 0.010 | -0.018 | 0.045 | -0.079 | 0.080 |
| 627.0 | A | 0.2502 -0.4404 0.0458 | 0.029 | 0.091 | 0.001 | -0.010 | 0.005 | -0.052 | 0.041 |
| 652.6 | A | -0.1104 0.1220 -0.2686 | 0.005 | 0.006 | 0.031 | -0.014 | 0.013 | -0.006 | 0.014 |
| 656.0 | A | 0.1086 -0.3480 -0.1207 | 0.005 | 0.052 | 0.006 | 0.018 | -0.006 | -0.016 | 0.021 |
| 705.8 | A | 0.1298 0.4250 0.0096 | 0.006 | 0.067 | 0.000 | 0.002 | 0.000 | 0.021 | 0.024 |
| 726.0 | A | 0.5878 0.5524 0.0655 | 0.121 | 0.107 | 0.002 | 0.013 | 0.014 | 0.114 | 0.077 |
| 778.6 | A | 0.4892 -0.0537 -0.0286 | 0.073 | 0.001 | 0.000 | 0.000 | -0.004 | -0.008 | 0.025 |
| 807.5 | A | 0.1623 -0.2529 -0.4013 | 0.007 | 0.018 | 0.046 | 0.029 | -0.018 | -0.012 | 0.024 |
| 836.2 | A | 0.2789 -0.3614 0.3561 | 0.021 | 0.035 | 0.034 | -0.034 | 0.026 | -0.027 | 0.030 |
| 866.2 | A | -0.0727 -0.0111 -0.9137 | 0.001 | 0.000 | 0.206 | 0.002 | 0.016 | 0.000 | 0.069 |

With ε∞, the static permittivity is:

```
 9.751  -0.072  -0.541
-0.072   8.551   0.916
-0.541   0.916   9.040
```

Its principal values are 7.81, 9.30 and 10.24, with a mean of 9.11, of which the lattice gives 73%. It is the value at fixed cell shape, harmonic and at 0 K.

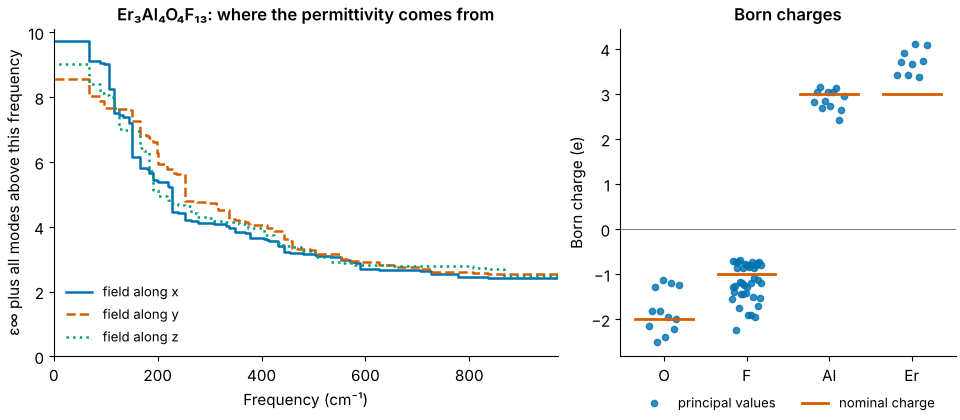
Left: the diagonal entries of the permittivity of polymorph S1 of Er3Al4O4F13, as ε∞ plus what each real polar mode adds, summed from the highest mode down, so that they reach the static values at zero frequency. Right: the three principal values of the Born charge of each site, by element.

### Longitudinal modes

A long longitudinal wave of polarisation carries its own field, which stiffens it. For a wave along the unit vector q, the dynamical matrix gains 4π(e²/4πε₀) (q·p)(q·p)′/(V q·ε∞·q) between any two polar modes. The table has the polar modes' frequencies in cm⁻¹, in order, without that field and for waves along each axis. A row needn't be one mode throughout, since the field mixes them.

| No field | q along x | q along y | q along z |
| --- | --- | --- | --- |
| 68.4 | 70.4 | 70.3 | 70.5 |
| 88.4 | 88.6 | 89.0 | 89.7 |
| 95.9 | 96.0 | 97.4 | 96.2 |
| 107.2 | 109.8 | 107.2 | 107.5 |
| 116.5 | 121.1 | 116.6 | 117.9 |
| 124.7 | 125.4 | 124.8 | 129.3 |
| 133.1 | 133.4 | 133.1 | 133.9 |
| 144.8 | 145.4 | 145.0 | 144.8 |
| 150.0 | 158.2 | 152.2 | 150.2 |
| 165.1 | 170.9 | 168.9 | 168.3 |
| 173.4 | 173.9 | 173.4 | 174.2 |
| 180.2 | 180.3 | 180.4 | 180.2 |
| 183.4 | 185.1 | 184.0 | 187.0 |
| 191.7 | 195.6 | 192.4 | 198.6 |
| 199.7 | 200.3 | 200.5 | 199.7 |
| 201.5 | 202.0 | 208.3 | 209.9 |
| 217.5 | 217.5 | 219.1 | 217.8 |
| 219.1 | 219.9 | 220.1 | 220.7 |
| 221.8 | 222.1 | 221.9 | 226.8 |
| 227.3 | 235.8 | 229.1 | 229.1 |
| 235.8 | 238.6 | 236.6 | 236.8 |
| 239.5 | 243.7 | 239.6 | 241.7 |
| 251.9 | 262.4 | 263.3 | 252.2 |
| 263.6 | 267.4 | 271.5 | 269.1 |
| 276.1 | 276.3 | 276.8 | 277.0 |
| 277.1 | 282.1 | 277.6 | 283.5 |
| 289.9 | 290.8 | 290.7 | 290.0 |
| 291.8 | 292.0 | 292.2 | 291.9 |
| 296.9 | 297.0 | 297.6 | 298.0 |
| 308.9 | 309.5 | 309.0 | 312.4 |
| 312.9 | 313.8 | 313.0 | 313.5 |
| 316.7 | 316.7 | 321.6 | 316.8 |
| 324.6 | 324.6 | 324.7 | 324.6 |
| 331.8 | 332.8 | 331.9 | 333.3 |
| 337.1 | 340.0 | 346.1 | 337.1 |
| 349.9 | 354.1 | 351.8 | 351.2 |
| 355.9 | 357.0 | 357.3 | 356.6 |
| 367.5 | 368.3 | 369.2 | 367.7 |
| 373.7 | 374.0 | 376.0 | 376.2 |
| 377.6 | 384.0 | 379.8 | 379.4 |
| 386.4 | 387.4 | 387.5 | 386.6 |
| 404.2 | 406.0 | 404.3 | 408.5 |
| 409.8 | 410.9 | 412.2 | 411.3 |
| 414.8 | 415.9 | 415.0 | 415.1 |
| 424.3 | 424.6 | 426.9 | 430.9 |
| 431.8 | 433.4 | 431.9 | 432.2 |
| 433.4 | 436.2 | 433.8 | 439.9 |
| 443.4 | 452.6 | 449.1 | 448.1 |
| 455.3 | 459.0 | 456.2 | 457.2 |
| 459.0 | 466.0 | 467.2 | 459.6 |
| 469.3 | 471.5 | 479.4 | 469.7 |
| 480.1 | 482.7 | 484.7 | 487.8 |
| 492.6 | 492.7 | 495.8 | 492.6 |
| 502.6 | 504.1 | 503.3 | 507.4 |
| 507.5 | 511.9 | 520.2 | 515.4 |
| 533.2 | 535.2 | 533.9 | 549.1 |
| 553.1 | 558.9 | 564.9 | 566.3 |
| 571.0 | 573.8 | 579.7 | 571.3 |
| 579.8 | 581.0 | 581.3 | 587.0 |
| 589.0 | 617.7 | 597.8 | 601.9 |
| 627.0 | 640.6 | 639.4 | 627.2 |
| 652.6 | 653.9 | 653.0 | 655.2 |
| 656.0 | 658.9 | 668.8 | 662.0 |
| 705.8 | 706.4 | 712.5 | 705.8 |
| 726.0 | 747.2 | 763.9 | 726.2 |
| 778.6 | 799.4 | 779.1 | 778.6 |
| 807.5 | 813.6 | 813.1 | 812.3 |
| 836.2 | 848.0 | 852.3 | 839.3 |
| 866.2 | 867.1 | 866.3 | 922.8 |

The Lyddane–Sachs–Teller relation checks the bookkeeping: the product of the squared frequencies with the field, over that without it, has to equal ε(0)/ε∞ along q. Along x the product is 4.017, and 9.751/2.428 = 4.017. Along y the product is 3.363, and 8.551/2.543 = 3.363. Along z the product is 3.618, and 9.040/2.498 = 3.618.

Over all directions the highest polar vibration reaches 924 cm⁻¹, against 866 without the field.

### Error bars

The response was calculated again on the same structure on a mesh of 6×4×4, to see how much rests on the k-points. That run printed:

```
  ε∞ (high-frequency dielectric tensor):
        2.428112     0.019266     0.005487
        0.019266     2.542738     0.003625
        0.005487     0.003625     2.498505
  Born effective charges Z* (e; rows j = field, columns β = displacement):
    site 0:
        -1.77880   -0.26021    0.31496
        -0.28473   -1.82374   -0.06821
         0.31988   -0.08542   -1.63502
    site 1:
        -1.47906   -0.25222   -0.54569
        -0.26458   -1.75343   -0.05075
        -0.48939    0.00705   -2.19331
    site 2:
        -1.55128   -0.54134    0.09169
        -0.53520   -2.04590   -0.01413
        -0.00026   -0.07781   -1.93315
    site 3:
        -1.81214    0.11057   -0.33917
         0.14025   -1.96114   -0.35050
        -0.31519   -0.33588   -1.68088
    site 4:
        -1.27698    0.35127   -0.04090
         0.36138   -1.00384   -0.19609
        -0.00493   -0.14051   -1.26529
    site 5:
        -1.36466   -0.05089   -0.02797
        -0.05996   -1.28568   -0.06059
        -0.06802   -0.02845   -0.73464
    site 6:
        -0.94553   -0.33473    0.38819
        -0.35677   -1.38678    0.61218
         0.38018    0.54838   -1.49032
    site 7:
        -0.89492   -0.13083    0.30558
        -0.14810   -1.09961   -0.13844
         0.30473   -0.19097   -1.61994
    site 8:
        -1.22588    0.03850   -0.25420
         0.05286   -1.24140    0.08471
        -0.22716    0.12771   -1.04464
    site 9:
        -1.35136    0.09574    0.07223
         0.05411   -0.87675   -0.23792
         0.06644   -0.19309   -1.22270
    site 10:
        -0.80918    0.01482   -0.10393
         0.05133   -1.30123   -0.10360
        -0.10457   -0.03693   -1.37371
    site 11:
        -1.14301    0.39717   -0.36202
         0.33707   -1.25456    0.35306
        -0.34333    0.36529   -1.14540
    site 12:
        -1.03497   -0.38766    0.21744
        -0.35863   -1.73350   -0.02561
         0.23467   -0.04221   -1.06337
    site 13:
        -1.15731   -0.15263    0.25196
        -0.08667   -1.00630   -0.04156
         0.27780   -0.01873   -1.29968
    site 14:
        -1.39546    0.47163   -0.35329
         0.44090   -1.09601    0.28039
        -0.34519    0.27032   -1.00589
    site 15:
        -1.37561    0.27224    0.34745
         0.25832   -1.23581   -0.00670
         0.33160   -0.04722   -0.94958
    site 16:
        -1.13269    0.34116   -0.08832
         0.35203   -1.16286    0.04112
        -0.06549    0.04857   -1.22312
    site 17:
         3.04432   -0.05703   -0.05336
         0.14115    2.84628    0.14227
        -0.06123   -0.03263    3.11340
    site 18:
         2.99709    0.12800    0.09054
         0.01648    2.83595    0.12119
         0.00914    0.08305    2.74161
    site 19:
         2.77146    0.01113    0.07457
        -0.02687    3.09299   -0.07703
         0.12097   -0.01419    3.03751
    site 20:
         2.53388   -0.18312    0.16800
        -0.16875    2.78443   -0.06378
         0.11828   -0.11252    2.70103
    site 21:
         3.46616    0.10896    0.04643
         0.10824    3.73361    0.13569
         0.00128    0.05961    3.83316
    site 22:
         3.52186    0.11015   -0.16267
         0.08419    4.08475   -0.09949
        -0.11444   -0.01909    3.57610
    site 23:
         3.39407   -0.10068   -0.03752
        -0.10806    3.89052   -0.23622
        -0.02578   -0.13436    3.87784
  Z* charge neutrality: 1.053e-4 e pre-enforcement
```

Its mean ε∞ is 2.4898, and its Born charges differ from the first run's by at most 0.001 e.

The response was calculated again on the same structure in HSE06, from a mesh of 3×2×2, to see how much rests on the functional. That run printed:

```
  ε∞ (high-frequency dielectric tensor):
        2.367695     0.017198     0.004389
        0.017198     2.473275     0.003295
        0.004389     0.003295     2.434697
  Born effective charges Z* (e; rows j = field, columns β = displacement):
    site 0:
        -1.78519   -0.26440    0.32015
        -0.28507   -1.82033   -0.06673
         0.32066   -0.08501   -1.62837
    site 1:
        -1.48087   -0.24772   -0.53277
        -0.25901   -1.75573   -0.04373
        -0.48490    0.01072   -2.19522
    site 2:
        -1.55050   -0.53308    0.09122
        -0.52621   -2.03226   -0.01546
         0.00414   -0.07481   -1.94076
    site 3:
        -1.82143    0.11130   -0.34167
         0.13362   -1.95745   -0.34922
        -0.31494   -0.33241   -1.68069
    site 4:
        -1.28233    0.35328   -0.03908
         0.36212   -1.00646   -0.19413
        -0.00674   -0.14000   -1.26478
    site 5:
        -1.36155   -0.05514   -0.02817
        -0.06002   -1.29268   -0.06288
        -0.06744   -0.03142   -0.73536
    site 6:
        -0.94706   -0.32636    0.37887
        -0.35024   -1.38218    0.59808
         0.37250    0.53993   -1.48594
    site 7:
        -0.89814   -0.13378    0.30002
        -0.14916   -1.10922   -0.14105
         0.30010   -0.19101   -1.61221
    site 8:
        -1.22227    0.03807   -0.25482
         0.05169   -1.23405    0.08195
        -0.22989    0.12199   -1.05683
    site 9:
        -1.34711    0.09247    0.06777
         0.05478   -0.87720   -0.23454
         0.06485   -0.19371   -1.22805
    site 10:
        -0.81040    0.01699   -0.09986
         0.05024   -1.29438   -0.10465
        -0.10337   -0.04384   -1.38017
    site 11:
        -1.13980    0.39301   -0.35608
         0.33812   -1.25902    0.35267
        -0.33933    0.36399   -1.13851
    site 12:
        -1.03459   -0.38117    0.21579
        -0.35493   -1.72108   -0.02286
         0.23474   -0.03949   -1.06411
    site 13:
        -1.15578   -0.15385    0.25109
        -0.09085   -1.01049   -0.03490
         0.27429   -0.01389   -1.29851
    site 14:
        -1.39240    0.46855   -0.34996
         0.44034   -1.09744    0.27907
        -0.33800    0.26532   -1.00059
    site 15:
        -1.37799    0.27243    0.34920
         0.25694   -1.22881   -0.01050
         0.33767   -0.04844   -0.95833
    site 16:
        -1.13980    0.34960   -0.09124
         0.35615   -1.16208    0.04195
        -0.06721    0.05095   -1.21603
    site 17:
         3.05328   -0.05487   -0.04983
         0.13690    2.84804    0.13255
        -0.05963   -0.03499    3.10046
    site 18:
         2.99367    0.11836    0.08498
         0.01522    2.83474    0.11755
         0.00762    0.07719    2.75977
    site 19:
         2.77556    0.01340    0.07912
        -0.02734    3.09388   -0.07396
         0.11289   -0.01271    3.03457
    site 20:
         2.53697   -0.18558    0.15979
        -0.16924    2.78038   -0.06379
         0.12246   -0.11151    2.69813
    site 21:
         3.46701    0.10360    0.04441
         0.10552    3.72487    0.14355
         0.00041    0.07371    3.84380
    site 22:
         3.52657    0.10375   -0.16322
         0.07908    4.08302   -0.09338
        -0.11674   -0.01351    3.56268
    site 23:
         3.39415   -0.09886   -0.03570
        -0.10867    3.87595   -0.23556
        -0.02418   -0.13705    3.88507
  Z* charge neutrality: 3.592e-5 e pre-enforcement
```

Its mean ε∞ is 2.4252, and its Born charges differ from the first run's by at most 0.019 e.

The mean of ε∞ is 2.49 ± 0.01. None of the tests changes it in these digits. With the field's response in HSE06 instead it is 2.43, which the error bar leaves out.

The mean static permittivity is 9.11 ± 0.05. Worked out again, it changes by 0.048 with every frequency raised by 0.30%, as the tests moved the first frozen mode, with its noise added in quadrature. With the field's response in HSE06 instead it is 9.05, which the error bar leaves out.

The error bars are numerical, and rounded up. They leave out the functional's own error, which is usually the larger, and all effects of temperature.

```
Our DFT code, r²SCAN, ε∞ and the Born charges: 24 atoms (P1 at rest), 4×3×3 k-points, 500 eV, 25 s on one NVIDIA H100 GPU
Our DFT code, HSE06, ε∞ and the Born charges: 24 atoms (P1 at rest), 3×2×2 k-points, 500 eV, 25 s on one NVIDIA H100 GPU
Our DFT code, r²SCAN, ε∞ and the Born charges on the finer mesh: 24 atoms (P1 at rest), 6×4×4 k-points, 500 eV, 50 s on one NVIDIA H100 GPU
```

### Limits

The static value is harmonic, at 0 K and fixed cell shape, and leaves out any conduction by ions or electrons.

Further known sources of error: the PAW files or their frozen cores; a numerical error that none of the above covers.

## Thermal expansion and heat capacity of polymorph S1

The phonons here are calculated in the learned interatomic potential that was used for the structure search.

A harmonic crystal doesn't expand. A real one does because its frequencies change with strain, so that straining it can lower the phonons' free energy at the cost of some elastic energy. Two routes are taken. The first expands to first order about the static structure, which gives every direction. The second finds the least of the free energy over several volumes, which also gives the bulk modulus against temperature, but it keeps the static shape of the cell at each volume. Neither includes the change of frequency that the phonons' own amplitudes bring.

### Polymorph S1

The structure (P1, 24 atoms) was taken from DFT and relaxed again in the learned potential, since phonons need a structure at rest in the forces that are used. Its volume went from 11.109 to 11.312 Å³ per atom, a change of 1.8%, and the furthest that an atom moved within the cell was 0.055 Å. The conventional cell is then a = 4.758, b = 7.242 and c = 8.348 Å, with α = 79.5°, β = 73.8° and γ = 87.8°.

The force constants come from moving each of the 24 atoms of the primitive cell by ±0.02 Å along three axes, in a supercell of 3384 atoms whose shortest repeat is 34.7 Å. On a mesh of 12×8×8 wave vectors, which avoids Γ, the frequencies reach 27.29 THz and average 10.76 THz. The lowest is 0.33 THz, so none is imaginary.

The mesh's modes are spread as follows, per atom of the crystal. Each mode is divided among the elements by their shares of its kinetic energy.

| Frequency (THz) | All | O | F | Al | Er |
| --- | --- | --- | --- | --- | --- |
| 0.00 to 0.91 | 0.0036 | 0.0002 | 0.0009 | 0.0004 | 0.0020 |
| 0.91 to 1.82 | 0.0508 | 0.0022 | 0.0117 | 0.0039 | 0.0329 |
| 1.82 to 2.73 | 0.1102 | 0.0039 | 0.0222 | 0.0072 | 0.0769 |
| 2.73 to 3.64 | 0.1576 | 0.0056 | 0.0374 | 0.0103 | 0.1043 |
| 3.64 to 4.55 | 0.1390 | 0.0087 | 0.0671 | 0.0131 | 0.0501 |
| 4.55 to 5.46 | 0.1896 | 0.0130 | 0.1228 | 0.0153 | 0.0384 |
| 5.46 to 6.37 | 0.1936 | 0.0153 | 0.1405 | 0.0161 | 0.0217 |
| 6.37 to 7.28 | 0.1967 | 0.0200 | 0.1416 | 0.0205 | 0.0146 |
| 7.28 to 8.19 | 0.1462 | 0.0138 | 0.1127 | 0.0134 | 0.0063 |
| 8.19 to 9.10 | 0.1963 | 0.0259 | 0.1420 | 0.0220 | 0.0065 |
| 9.10 to 10.01 | 0.1653 | 0.0278 | 0.1108 | 0.0216 | 0.0050 |
| 10.01 to 10.92 | 0.1221 | 0.0232 | 0.0781 | 0.0179 | 0.0029 |
| 10.92 to 11.82 | 0.1540 | 0.0225 | 0.1031 | 0.0260 | 0.0023 |
| 11.82 to 12.73 | 0.1825 | 0.0254 | 0.1130 | 0.0410 | 0.0031 |
| 12.73 to 13.64 | 0.1378 | 0.0187 | 0.0895 | 0.0276 | 0.0020 |
| 13.64 to 14.55 | 0.1431 | 0.0182 | 0.0939 | 0.0287 | 0.0022 |
| 14.55 to 15.46 | 0.1080 | 0.0169 | 0.0669 | 0.0226 | 0.0016 |
| 15.46 to 16.37 | 0.0591 | 0.0081 | 0.0316 | 0.0190 | 0.0005 |
| 16.37 to 17.28 | 0.0475 | 0.0072 | 0.0255 | 0.0145 | 0.0003 |
| 17.28 to 18.19 | 0.0855 | 0.0186 | 0.0377 | 0.0288 | 0.0003 |
| 18.19 to 19.10 | 0.0892 | 0.0179 | 0.0371 | 0.0338 | 0.0003 |
| 19.10 to 20.01 | 0.0559 | 0.0212 | 0.0145 | 0.0201 | 0.0002 |
| 20.01 to 20.92 | 0.0553 | 0.0207 | 0.0129 | 0.0216 | 0.0002 |
| 20.92 to 21.83 | 0.0029 | 0.0009 | 0.0007 | 0.0013 | 0.0000 |
| 21.83 to 22.74 | 0.0372 | 0.0186 | 0.0059 | 0.0125 | 0.0001 |
| 22.74 to 23.65 | 0.0078 | 0.0048 | 0.0007 | 0.0023 | 0.0000 |
| 23.65 to 24.56 | 0.0634 | 0.0490 | 0.0016 | 0.0127 | 0.0001 |
| 24.56 to 25.47 | 0.0574 | 0.0414 | 0.0014 | 0.0146 | 0.0001 |
| 25.47 to 26.38 | 0.0329 | 0.0237 | 0.0009 | 0.0081 | 0.0001 |
| 26.38 to 27.29 | 0.0097 | 0.0066 | 0.0002 | 0.0028 | 0.0000 |

#### Heat capacity and entropy

With x = hν/kT, a mode adds k·x²eˣ/(eˣ − 1)² to the heat capacity, k[x/(eˣ − 1) − ln(1 − e⁻ˣ)] to the entropy, and hν/2 + kT ln(1 − e⁻ˣ) to the free energy. These are averaged over the mesh, and given per atom. The mean square frequency is 153.06 THz², which corresponds to a Debye temperature of (h/k)·√(5⟨ν²⟩/3) = 767 K.

| T (K) | Free energy (meV) | Energy (meV) | Entropy (k) | Cv (k) | Cv (J/(g K)) |
| --- | --- | --- | --- | --- | --- |
| 0 | 66.76 | 66.76 | 0.0000 | 0.0000 | 0.0000 |
| 30 | 66.73 | 66.84 | 0.0435 | 0.1163 | 0.0252 |
| 40 | 66.67 | 66.98 | 0.0898 | 0.2129 | 0.0461 |
| 50 | 66.57 | 67.21 | 0.1489 | 0.3230 | 0.0700 |
| 75 | 66.06 | 68.23 | 0.3361 | 0.6231 | 0.1350 |
| 100 | 65.10 | 69.90 | 0.5566 | 0.9215 | 0.1997 |
| 125 | 63.65 | 72.18 | 0.7922 | 1.1958 | 0.2592 |
| 150 | 61.68 | 75.02 | 1.0321 | 1.4377 | 0.3116 |
| 200 | 56.22 | 82.10 | 1.5016 | 1.8238 | 0.3953 |
| 250 | 48.79 | 90.59 | 1.9401 | 2.1016 | 0.4555 |
| 300 | 39.55 | 100.09 | 2.3419 | 2.3008 | 0.4987 |
| 350 | 28.66 | 110.33 | 2.7080 | 2.4452 | 0.5300 |
| 400 | 16.26 | 121.11 | 3.0418 | 2.5516 | 0.5530 |
| 450 | 2.49 | 132.28 | 3.3471 | 2.6316 | 0.5704 |
| 500 | −12.55 | 143.76 | 3.6277 | 2.6927 | 0.5836 |
| 600 | −46.01 | 167.36 | 4.1268 | 2.7780 | 0.6021 |
| 700 | −83.48 | 191.55 | 4.5594 | 2.8328 | 0.6140 |
| 800 | −124.44 | 216.13 | 4.9403 | 2.8698 | 0.6220 |
| 900 | −168.51 | 240.98 | 5.2799 | 2.8960 | 0.6277 |
| 1000 | −215.34 | 266.02 | 5.5860 | 2.9150 | 0.6318 |

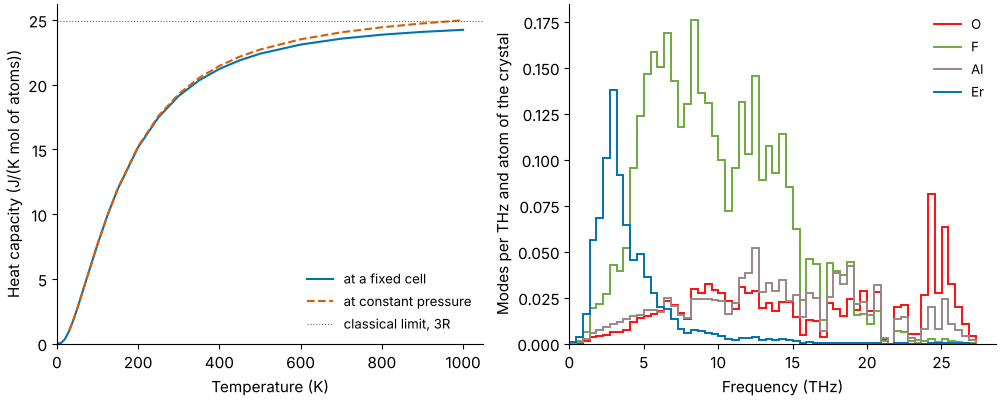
The lattice's heat capacity in S1 (left), and the density of the phonons from which it comes, divided among the elements by their shares of each mode's kinetic energy (right).

#### Stiffness

The cell was strained by ±0.6% in each of the six Voigt directions, with shears as engineering strains, and its atoms were relaxed each time. x, y and z are the Cartesian axes in which the conventional cell's unit vectors are a = (1.000, 0.000, 0.000), b = (0.039, 0.999, 0.000), c = (0.280, 0.172, 0.945). Stresses are in GPa, and positive in tension.

| Strain | xx | yy | zz | yz | xz | xy | Energy (meV/atom) | Largest shift (Å) |
| --- | --- | --- | --- | --- | --- | --- | --- | --- |
| +xx | 0.680 | 0.375 | 0.250 | −0.083 | 0.086 | −0.164 | 0.151 | 0.031 |
| −xx | −0.713 | −0.391 | −0.270 | 0.088 | −0.087 | 0.165 | 0.150 | 0.031 |
| +yy | 0.378 | 1.101 | 0.453 | 0.010 | 0.030 | 0.017 | 0.239 | 0.020 |
| −yy | −0.387 | −1.109 | −0.454 | −0.001 | −0.032 | −0.025 | 0.235 | 0.022 |
| +zz | 0.236 | 0.441 | 0.982 | −0.023 | 0.060 | −0.085 | 0.212 | 0.042 |
| −zz | −0.274 | −0.459 | −1.058 | 0.050 | −0.062 | 0.079 | 0.223 | 0.041 |
| +yz | −0.083 | 0.010 | −0.022 | 0.321 | −0.091 | 0.037 | 0.073 | 0.011 |
| −yz | 0.091 | −0.001 | 0.044 | −0.310 | 0.090 | −0.037 | 0.067 | 0.015 |
| +xz | 0.083 | 0.027 | 0.053 | −0.093 | 0.284 | −0.015 | 0.066 | 0.014 |
| −xz | −0.088 | −0.032 | −0.062 | 0.092 | −0.282 | 0.017 | 0.066 | 0.014 |
| +xy | −0.170 | 0.017 | −0.086 | 0.036 | −0.016 | 0.328 | 0.069 | 0.013 |
| −xy | 0.158 | −0.024 | 0.080 | −0.037 | 0.016 | −0.319 | 0.068 | 0.014 |

Each column of the stiffness is the difference between two such stresses over 0.012. So C₁₁ = (0.680 − (−0.713))/0.012 = 116.1 GPa. Making the matrix symmetric and giving it the relaxed structure's symmetry changes no entry by more than 0.5 GPa.

| C (GPa) | xx | yy | zz | yz | xz | xy |
| --- | --- | --- | --- | --- | --- | --- |
| xx | 116.1 | 63.8 | 42.9 | −14.4 | 14.3 | −27.4 |
| yy | 63.8 | 184.1 | 75.3 | 1.0 | 5.0 | 3.5 |
| zz | 42.9 | 75.3 | 169.9 | −5.8 | 9.9 | −13.7 |
| yz | −14.4 | 1.0 | −5.8 | 52.5 | −15.3 | 6.2 |
| xz | 14.3 | 5.0 | 9.9 | −15.3 | 47.1 | −2.6 |
| xy | −27.4 | 3.5 | −13.7 | 6.2 | −2.6 | 53.9 |

Its least eigenvalue is 33.2 GPa, so it resists every strain. Its inverse is the compliance S, and one over the sum of S's upper left nine entries is the static bulk modulus under even pressure, 75.8 GPa.

#### Grüneisen parameters

The force constants were calculated again in each of the twelve strained cells. A mode with eigenvector e and angular frequency ω then has γᵢ = −⟨e|∂D/∂εᵢ|e⟩/(2ω²) = −∂ln ω/∂εᵢ, where D is the dynamical matrix, and its volume parameter is the mean of γ along x, y and z. The optical modes at Γ are these. Modes within 0.005 THz share their mean. No separate long-range electric term is added to the phonons, so the splitting of longitudinal from transverse optical modes is missing at Γ and rough near it.

| Mode | THz | Mostly | γ xx | γ yy | γ zz | γ volume |
| --- | --- | --- | --- | --- | --- | --- |
| 4 | 2.05 | Er 58% | −1.35 | −0.99 | 0.13 | −0.74 |
| 5 | 2.63 | Er 80% | 1.35 | 2.15 | 2.59 | 2.03 |
| 6 | 2.89 | Er 60% | −1.58 | −2.07 | −1.19 | −1.62 |
| 7 | 3.16 | Er 54% | 1.22 | 1.01 | 1.62 | 1.28 |
| 8 | 3.42 | Er 52% | 1.37 | 1.32 | 1.24 | 1.31 |
| 9 | 3.65 | Er 65% | 1.38 | 1.52 | 2.76 | 1.89 |
| 10 | 3.96 | Er 46% | 1.12 | 1.36 | 0.31 | 0.93 |
| 11 | 4.28 | F 66% | 0.64 | 0.51 | 2.20 | 1.12 |
| 12 | 4.37 | F 50% | 1.05 | 1.76 | 1.68 | 1.50 |
| 13 | 4.84 | F 74% | 0.76 | 0.63 | 1.73 | 1.04 |
| 14 | 5.06 | F 48% | 1.48 | 1.57 | 1.65 | 1.57 |
| 15 | 5.24 | F 75% | 1.02 | 1.35 | 0.38 | 0.92 |
| 16 | 5.39 | F 79% | 0.76 | 1.24 | 0.55 | 0.85 |
| 17 | 5.62 | F 70% | 1.25 | 2.09 | 0.70 | 1.35 |
| 18 | 5.84 | F 60% | 1.09 | 0.58 | 1.09 | 0.92 |
| 19 | 5.97 | F 66% | 0.12 | 1.38 | 0.26 | 0.59 |
| 20 | 6.34 | F 72% | 1.65 | 1.82 | 2.73 | 2.06 |
| 21 | 6.40 | F 77% | 1.14 | 0.83 | 1.11 | 1.02 |
| 22 | 6.55 | F 71% | 1.36 | 1.24 | 0.31 | 0.97 |
| 23 | 6.67 | F 48% | 1.58 | 1.88 | 1.53 | 1.66 |
| 24 | 6.88 | F 80% | 0.53 | 0.70 | 1.35 | 0.86 |
| 25 | 7.08 | F 69% | 0.94 | 0.78 | 0.34 | 0.68 |
| 26 | 7.55 | F 76% | 0.70 | 1.20 | 0.60 | 0.83 |
| 27 | 7.73 | F 81% | 0.39 | 1.39 | 1.00 | 0.92 |
| 28 | 8.13 | F 89% | 1.11 | 1.62 | 1.18 | 1.30 |
| 29 | 8.26 | F 78% | 0.61 | 0.94 | 0.94 | 0.83 |
| 30 | 8.46 | F 69% | 1.40 | 1.31 | 1.22 | 1.31 |
| 31 | 8.54 | F 85% | 0.94 | 1.36 | 0.88 | 1.06 |
| 32 | 8.80 | F 63% | 0.96 | 1.51 | 0.60 | 1.02 |
| 33 | 9.06 | F 74% | 1.77 | 1.09 | 1.98 | 1.61 |
| 34 | 9.21 | F 73% | 1.11 | 0.69 | 0.84 | 0.88 |
| 35 | 9.28 | F 77% | 0.92 | 2.57 | −0.05 | 1.15 |
| 36 | 9.62 | F 51% | 0.73 | 0.75 | 1.04 | 0.84 |
| 37 | 9.90 | F 69% | 0.71 | 1.74 | 0.77 | 1.07 |
| 38 | 10.07 | F 61% | 0.42 | 1.28 | 0.37 | 0.69 |
| 39 | 10.39 | F 68% | 0.86 | 1.66 | −0.13 | 0.80 |
| 40 | 10.55 | F 69% | 1.06 | 0.56 | 0.64 | 0.75 |
| 41 | 10.98 | F 60% | 0.94 | 0.88 | 0.77 | 0.86 |
| 42 | 11.19 | F 68% | 0.50 | 0.87 | 1.24 | 0.87 |
| 43 | 11.45 | F 68% | 0.07 | 0.94 | 0.23 | 0.42 |
| 44 | 11.57 | F 65% | 0.67 | 0.60 | 0.93 | 0.73 |
| 45 | 12.09 | F 55% | 0.74 | 0.62 | 0.71 | 0.69 |
| 46 | 12.24 | F 69% | 0.63 | 1.15 | 0.61 | 0.80 |
| 47 | 12.37 | F 53% | 0.40 | 0.47 | 1.61 | 0.83 |
| 48 | 12.71 | F 71% | 0.46 | 0.60 | 0.91 | 0.66 |
| 49 | 12.90 | F 54% | 0.62 | 0.70 | 0.94 | 0.75 |
| 50 | 12.94 | F 47% | 0.51 | 0.82 | 0.21 | 0.52 |
| 51 | 13.22 | F 63% | 0.61 | 1.14 | 0.44 | 0.73 |
| 52 | 13.60 | F 63% | 1.02 | 0.92 | 0.37 | 0.77 |
| 53 | 13.79 | F 54% | 0.64 | 1.11 | 0.99 | 0.92 |
| 54 | 14.04 | F 70% | 0.69 | 0.88 | 0.38 | 0.65 |
| 55 | 14.19 | F 65% | 0.66 | 0.78 | 1.28 | 0.91 |
| 56 | 14.62 | F 69% | 0.98 | 0.77 | 0.67 | 0.80 |
| 57 | 14.75 | F 75% | 1.32 | 1.25 | 0.91 | 1.16 |
| 58 | 15.17 | F 61% | 0.30 | 0.93 | 0.62 | 0.62 |
| 59 | 15.99 | F 50% | 0.28 | 0.96 | 0.90 | 0.71 |
| 60 | 16.67 | Al 36% | 0.16 | 0.69 | 0.85 | 0.57 |
| 61 | 17.13 | F 68% | 0.66 | 0.86 | 0.79 | 0.77 |
| 62 | 17.57 | Al 37% | −0.17 | 0.70 | 0.62 | 0.39 |
| 63 | 17.82 | F 52% | 1.06 | 1.40 | −0.02 | 0.81 |
| 64 | 18.88 | F 59% | 0.81 | 1.11 | 0.95 | 0.96 |
| 65 | 19.37 | O 42% | 0.28 | 1.02 | 1.39 | 0.90 |
| 66 | 19.70 | O 40% | 0.88 | 0.87 | 0.71 | 0.82 |
| 67 | 20.94 | Al 48% | 0.44 | 0.80 | 1.08 | 0.77 |
| 68 | 22.03 | O 55% | 0.19 | 0.48 | 0.12 | 0.26 |
| 69 | 23.61 | O 72% | 0.41 | 0.64 | 0.68 | 0.58 |
| 70 | 24.50 | O 80% | 0.27 | 0.75 | 0.11 | 0.38 |
| 71 | 25.14 | O 72% | 0.51 | 0.56 | 1.19 | 0.75 |
| 72 | 25.85 | O 74% | 0.46 | 0.46 | 1.41 | 0.78 |

Over the whole mesh, with the branches numbered by frequency at each wave vector:

| Branch | Range (THz) | Mean γ | Its standard deviation | Heat capacity at 300 K (k) | Mostly |
| --- | --- | --- | --- | --- | --- |
| 1 | 0.33 to 2.06 | 0.83 | 1.06 | 0.995 | Er 67% |
| 2 | 0.36 to 2.44 | 0.67 | 1.21 | 0.992 | Er 67% |
| 3 | 0.65 to 2.75 | 0.58 | 1.12 | 0.989 | Er 68% |
| 4 | 2.06 to 2.85 | 1.06 | 0.87 | 0.986 | Er 71% |
| 5 | 2.56 to 3.08 | 1.22 | 0.71 | 0.983 | Er 72% |
| 6 | 2.84 to 3.22 | 0.72 | 0.91 | 0.980 | Er 67% |
| 7 | 3.00 to 3.49 | 1.19 | 0.71 | 0.977 | Er 65% |
| 8 | 3.29 to 3.89 | 1.26 | 0.45 | 0.973 | Er 60% |
| 9 | 3.55 to 4.26 | 0.89 | 0.47 | 0.969 | Er 43% |
| 10 | 3.92 to 4.43 | 0.89 | 0.47 | 0.964 | F 50% |
| 11 | 4.12 to 4.67 | 0.89 | 0.48 | 0.959 | F 62% |
| 12 | 4.30 to 4.87 | 0.86 | 0.47 | 0.955 | F 60% |
| 13 | 4.41 to 5.07 | 0.93 | 0.52 | 0.951 | F 63% |
| 14 | 4.66 to 5.29 | 1.06 | 0.50 | 0.948 | F 63% |
| 15 | 4.95 to 5.48 | 0.97 | 0.42 | 0.944 | F 70% |
| 16 | 5.25 to 5.60 | 0.98 | 0.47 | 0.939 | F 70% |
| 17 | 5.47 to 5.80 | 0.99 | 0.37 | 0.935 | F 73% |
| 18 | 5.65 to 6.06 | 1.06 | 0.32 | 0.931 | F 71% |
| 19 | 5.86 to 6.17 | 0.96 | 0.40 | 0.927 | F 71% |
| 20 | 6.09 to 6.40 | 1.10 | 0.29 | 0.921 | F 76% |
| 21 | 6.26 to 6.59 | 1.22 | 0.34 | 0.917 | F 74% |
| 22 | 6.40 to 6.80 | 1.30 | 0.30 | 0.913 | F 71% |
| 23 | 6.64 to 6.95 | 1.19 | 0.19 | 0.908 | F 71% |
| 24 | 6.76 to 7.14 | 1.05 | 0.27 | 0.903 | F 72% |
| 25 | 7.00 to 7.46 | 0.93 | 0.25 | 0.897 | F 73% |
| 26 | 7.15 to 7.76 | 0.87 | 0.26 | 0.889 | F 73% |
| 27 | 7.36 to 8.02 | 0.91 | 0.25 | 0.883 | F 77% |
| 28 | 7.70 to 8.19 | 1.02 | 0.19 | 0.875 | F 82% |
| 29 | 7.99 to 8.39 | 1.12 | 0.22 | 0.869 | F 78% |
| 30 | 8.18 to 8.52 | 1.25 | 0.23 | 0.863 | F 74% |
| 31 | 8.37 to 8.67 | 1.25 | 0.21 | 0.858 | F 73% |
| 32 | 8.56 to 8.90 | 1.11 | 0.23 | 0.852 | F 70% |
| 33 | 8.76 to 9.15 | 1.14 | 0.17 | 0.846 | F 70% |
| 34 | 8.94 to 9.49 | 1.24 | 0.19 | 0.838 | F 72% |
| 35 | 9.12 to 9.61 | 1.00 | 0.21 | 0.831 | F 66% |
| 36 | 9.33 to 9.93 | 0.90 | 0.13 | 0.825 | F 64% |
| 37 | 9.67 to 10.04 | 0.91 | 0.16 | 0.818 | F 68% |
| 38 | 9.88 to 10.36 | 0.89 | 0.16 | 0.809 | F 65% |
| 39 | 10.16 to 10.60 | 0.88 | 0.18 | 0.800 | F 64% |
| 40 | 10.51 to 10.87 | 0.72 | 0.13 | 0.788 | F 63% |
| 41 | 10.85 to 11.18 | 0.62 | 0.18 | 0.778 | F 69% |
| 42 | 11.14 to 11.49 | 0.72 | 0.11 | 0.765 | F 69% |
| 43 | 11.33 to 11.72 | 0.65 | 0.14 | 0.758 | F 65% |
| 44 | 11.57 to 11.99 | 0.76 | 0.12 | 0.751 | F 63% |
| 45 | 11.86 to 12.16 | 0.76 | 0.11 | 0.742 | F 60% |
| 46 | 12.08 to 12.39 | 0.63 | 0.10 | 0.733 | F 60% |
| 47 | 12.29 to 12.56 | 0.69 | 0.10 | 0.727 | F 61% |
| 48 | 12.46 to 12.76 | 0.64 | 0.12 | 0.720 | F 66% |
| 49 | 12.61 to 13.03 | 0.68 | 0.12 | 0.713 | F 71% |
| 50 | 12.85 to 13.39 | 0.80 | 0.11 | 0.701 | F 61% |
| 51 | 13.19 to 13.67 | 0.78 | 0.17 | 0.690 | F 66% |
| 52 | 13.43 to 13.97 | 0.86 | 0.20 | 0.682 | F 64% |
| 53 | 13.65 to 14.23 | 0.88 | 0.25 | 0.671 | F 66% |
| 54 | 14.01 to 14.43 | 0.96 | 0.20 | 0.662 | F 66% |
| 55 | 14.24 to 14.62 | 0.86 | 0.16 | 0.653 | F 65% |
| 56 | 14.54 to 14.88 | 0.85 | 0.14 | 0.643 | F 64% |
| 57 | 14.76 to 15.32 | 0.76 | 0.21 | 0.630 | F 60% |
| 58 | 15.19 to 15.98 | 0.70 | 0.09 | 0.614 | F 58% |
| 59 | 15.97 to 16.62 | 0.70 | 0.12 | 0.587 | F 53% |
| 60 | 16.29 to 17.22 | 0.54 | 0.10 | 0.571 | F 54% |
| 61 | 17.10 to 17.81 | 0.74 | 0.15 | 0.542 | F 50% |
| 62 | 17.60 to 18.24 | 0.68 | 0.13 | 0.524 | Al 39% |
| 63 | 17.87 to 18.69 | 0.71 | 0.11 | 0.510 | F 44% |
| 64 | 18.54 to 19.22 | 0.63 | 0.16 | 0.492 | F 42% |
| 65 | 18.82 to 19.70 | 0.80 | 0.10 | 0.479 | Al 41% |
| 66 | 19.70 to 20.26 | 0.93 | 0.06 | 0.454 | O 42% |
| 67 | 20.28 to 21.13 | 0.77 | 0.10 | 0.430 | Al 41% |
| 68 | 22.04 to 23.03 | 0.44 | 0.13 | 0.378 | O 50% |
| 69 | 23.64 to 24.31 | 0.44 | 0.13 | 0.330 | O 78% |
| 70 | 24.38 to 24.71 | 0.54 | 0.14 | 0.316 | O 76% |
| 71 | 25.14 to 25.51 | 0.66 | 0.09 | 0.296 | O 71% |
| 72 | 25.60 to 27.29 | 0.74 | 0.05 | 0.277 | O 71% |

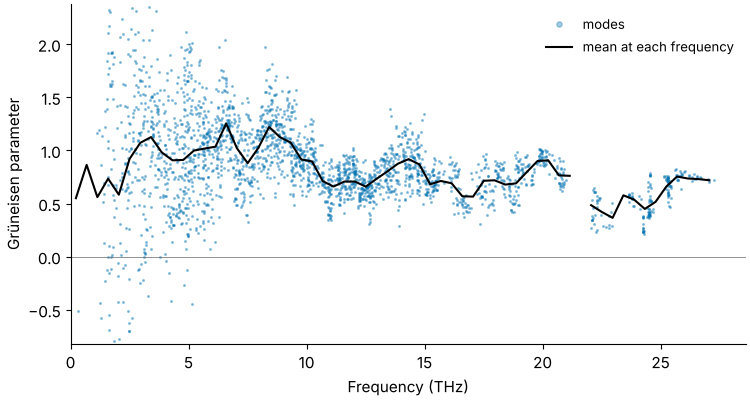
The volume Grüneisen parameters of 2,500 modes of S1 picked at random from the mesh, of which 31 lie outside the plot. A positive one softens as the crystal swells. Modes with a negative one hold 2.5% of the heat capacity at 300 K.

#### Expansion to first order

Warming at a fixed cell builds up a thermal pressure, positive in compression, whose slope with temperature is Σ c·γᵢ/V over the modes, where c is a mode's heat capacity. Letting the cell yield turns that into α = S·Σ c·γ/V. At 300 K, Cv = 2.3008 k per atom and V = 11.312 Å³ per atom, so Cv/V = 2.8082 MPa/K.

| Direction | γ, weighted by heat capacity | Thermal pressure's slope (MPa/K) | α (10⁻⁶/K) |
| --- | --- | --- | --- |
| xx | 0.811 | 2.277 | 13.56 |
| yy | 0.990 | 2.781 | 6.74 |
| zz | 0.917 | 2.574 | 9.20 |
| yz | −0.102 | −0.286 | −2.74 |
| xz | 0.037 | 0.104 | −5.27 |
| xy | −0.110 | −0.309 | 3.12 |

The first three add up to a volume coefficient of 29.5×10⁻⁶/K, and the shears are engineering strains. The tensor's principal values are 6.1, 8.1, 15.3×10⁻⁶/K. Zero-point motion alone swells the static cell by 0.83% in volume. The heat capacity at constant pressure adds T·V·α·C·α, which is 0.0178 k per atom at 300 K.

| T (K) | γ = αBV/Cv | α along a (10⁻⁶/K) | along b | along c | α volume | Volume over the static one (%) | Cp (J/(K mol of atoms)) |
| --- | --- | --- | --- | --- | --- | --- | --- |
| 30 | 0.816 | 0.99 | −0.29 | 0.38 | 1.53 | 0.827 | 0.967 |
| 40 | 0.840 | 1.71 | −0.28 | 0.73 | 2.88 | 0.829 | 1.771 |
| 50 | 0.857 | 2.50 | −0.12 | 1.11 | 4.46 | 0.833 | 2.686 |
| 75 | 0.876 | 4.60 | 0.70 | 2.12 | 8.79 | 0.850 | 5.184 |
| 100 | 0.874 | 6.58 | 1.74 | 3.13 | 12.97 | 0.877 | 7.672 |
| 125 | 0.863 | 8.27 | 2.74 | 4.05 | 16.62 | 0.914 | 9.962 |
| 150 | 0.850 | 9.64 | 3.65 | 4.86 | 19.68 | 0.959 | 11.986 |
| 200 | 0.827 | 11.57 | 5.10 | 6.16 | 24.27 | 1.070 | 15.231 |
| 250 | 0.809 | 12.78 | 6.14 | 7.10 | 27.37 | 1.200 | 17.580 |
| 300 | 0.796 | 13.56 | 6.87 | 7.78 | 29.50 | 1.342 | 19.278 |
| 350 | 0.787 | 14.07 | 7.40 | 8.29 | 30.99 | 1.494 | 20.522 |
| 400 | 0.781 | 14.43 | 7.79 | 8.66 | 32.07 | 1.651 | 21.450 |
| 450 | 0.776 | 14.69 | 8.08 | 8.95 | 32.87 | 1.814 | 22.159 |
| 500 | 0.772 | 14.88 | 8.30 | 9.17 | 33.47 | 1.980 | 22.710 |
| 600 | 0.767 | 15.13 | 8.60 | 9.48 | 34.31 | 2.319 | 23.504 |
| 700 | 0.764 | 15.29 | 8.79 | 9.68 | 34.83 | 2.665 | 24.042 |
| 800 | 0.762 | 15.39 | 8.92 | 9.82 | 35.19 | 3.015 | 24.433 |
| 900 | 0.760 | 15.46 | 9.02 | 9.91 | 35.44 | 3.368 | 24.731 |
| 1000 | 0.759 | 15.52 | 9.08 | 9.98 | 35.62 | 3.724 | 24.970 |

Under 30 K the mesh is too coarse for the few modes that count.

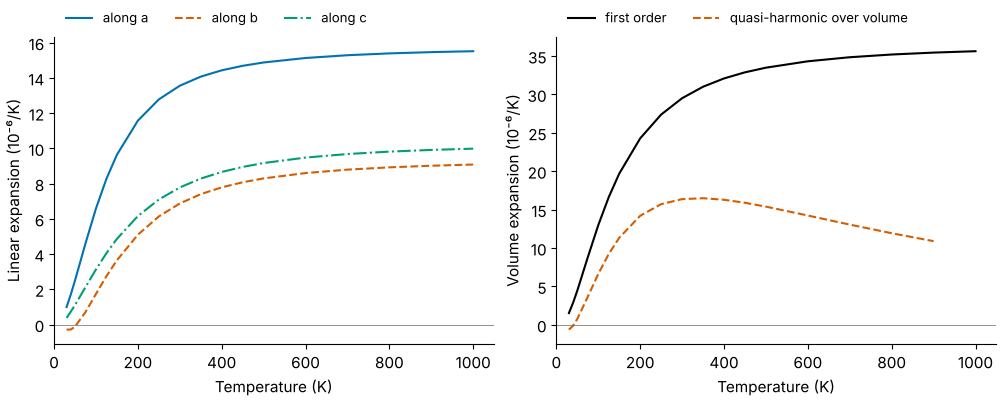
The coefficients of thermal expansion of S1, along the conventional cell's axes to first order (left) and of its volume (right). The quasi-harmonic curve ends where its least free energy leaves the volumes in the fit, or at 1,000 K.

#### The quasi-harmonic approximation over volume

At each of these volumes the cell's shape and the atoms were relaxed in the static potential, and the phonons were calculated again. Energies are in meV per atom, the static one being measured from the static minimum.

| Change (%) | Volume (Å³/atom) | Static energy | Static pressure (GPa) | Lowest mode (THz) | Mean (THz) | Phonons' free energy at 0 K | 300 K | 600 K | 900 K | In the fit |
| --- | --- | --- | --- | --- | --- | --- | --- | --- | --- | --- |
| −3.5 | 10.916 | 3.02 | 2.521 | 0.33 | 11.036 | 68.46 | 42.47 | −40.86 | −160.99 | no |
| −2.0 | 11.085 | 1.15 | 1.685 | 0.33 | 10.920 | 67.74 | 41.15 | −43.25 | −164.50 | yes |
| −1.0 | 11.199 | 0.28 | 0.797 | 0.33 | 10.835 | 67.21 | 40.26 | −44.79 | −166.74 | yes |
| 0.0 | 11.312 | 0.00 | 0.000 | 0.33 | 10.761 | 66.76 | 39.55 | −46.01 | −168.51 | yes |
| 1.0 | 11.425 | 0.25 | −0.685 | 0.34 | 10.692 | 66.33 | 38.79 | −47.35 | −170.46 | yes |
| 2.0 | 11.538 | 0.99 | −1.449 | 0.28 | 10.637 | 65.99 | 38.44 | −47.87 | −171.18 | yes |
| 3.5 | 11.708 | 3.16 | −2.611 | 0.34 | 10.507 | 65.18 | 37.01 | −50.38 | −174.84 | no |
| 5.0 | 11.877 | 6.44 | −3.543 | 0.32 | 10.402 | 64.53 | 35.82 | −52.47 | −177.89 | no |
| 7.0 | 12.103 | 12.14 | −4.512 | 0.31 | 10.288 | 63.82 | 34.56 | −54.67 | −181.10 | no |
| 9.5 | 12.386 | 21.11 | −5.683 | 0.29 | 10.145 | 62.93 | 33.13 | −57.14 | −184.68 | no |

Modes that are imaginary or under 0.1 THz are left out of the sums, and take their entropy with them. So the fit uses the longest run of volumes round the static one in which a real lowest mode keeps a third of its frequency, the share that is left out changes by under 0.05%, the cell relaxed, and the results lie on smooth curves.

The static energy is fitted by a third-order Birch–Murnaghan curve, which gives the calculated pressures within 0.10 GPa, and the phonons' free energy by a parabola, which misses it at 300 K by at most 0.087 meV per atom. Their sum F is least at the equilibrium volume. There B = V·∂²F/∂V², α = (∂s/∂V)/B with s the entropy, and Cp = Cv + T·V·B·α².

| T (K) | Volume (Å³/atom) | B (GPa) | α volume (10⁻⁶/K) | The same to first order | Cp (J/(K mol of atoms)) |
| --- | --- | --- | --- | --- | --- |
| 0 | 11.3999 | 78.0 | 0.0 | 0.0 | 0.000 |
| 50 | 11.3997 | 78.5 | 0.8 | 4.5 | 2.721 |
| 75 | 11.4003 | 79.2 | 3.7 | 8.8 | 5.234 |
| 100 | 11.4018 | 80.0 | 6.6 | 13.0 | 7.727 |
| 125 | 11.4040 | 80.9 | 9.2 | 16.6 | 10.016 |
| 150 | 11.4070 | 81.9 | 11.3 | 19.7 | 12.033 |
| 200 | 11.4143 | 84.1 | 14.2 | 24.3 | 15.254 |
| 250 | 11.4229 | 86.4 | 15.7 | 27.4 | 17.572 |
| 300 | 11.4322 | 88.8 | 16.4 | 29.5 | 19.234 |
| 350 | 11.4416 | 91.3 | 16.5 | 31.0 | 20.440 |
| 400 | 11.4510 | 93.9 | 16.3 | 32.1 | 21.328 |
| 450 | 11.4601 | 96.4 | 15.9 | 32.9 | 21.995 |
| 500 | 11.4691 | 99.1 | 15.4 | 33.5 | 22.505 |
| 600 | 11.4862 | 104.5 | 14.2 | 34.3 | 23.215 |
| 700 | 11.5018 | 110.0 | 13.0 | 34.8 | 23.668 |
| 800 | 11.5161 | 115.6 | 11.9 | 35.2 | 23.973 |
| 900 | 11.5293 | 121.4 | 10.9 | 35.4 | 24.186 |

By 1000 K the least free energy has left the volumes in the fit, and no value is given.

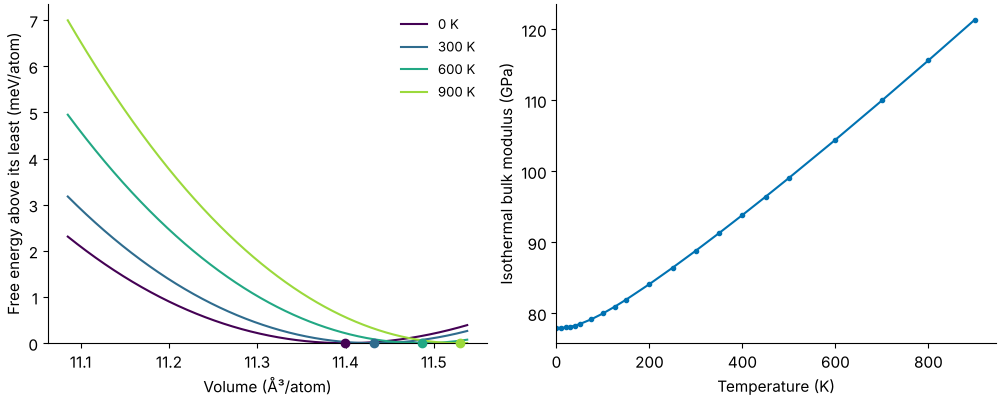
The fitted quasi-harmonic free energy of S1 against volume, each curve measured from its own lowest value, with a dot on each minimum that lies inside the range (left). The bulk modulus is the curvature at the minimum (right).

#### Error bars

The first-order calculation was repeated with a supercell of 1752 atoms, a mesh of 10×6×6 and strains of ±1.0%. Its lowest mode is 0.35 THz. At 300 K the two runs give the following.

| Run | α along a (10⁻⁶/K) | along b | along c | α volume | γ = αBV/Cv | Static B (GPa) | Cp (J/(K mol of atoms)) | Entropy (J/(K mol of atoms)) |
| --- | --- | --- | --- | --- | --- | --- | --- | --- |
| Main | 13.56 | 6.87 | 7.78 | 29.50 | 0.80 | 75.81 | 19.28 | 19.47 |
| Repeated | 14.46 | 7.26 | 8.87 | 31.33 | 0.84 | 74.84 | 19.29 | 19.48 |

The potential was tested against r²SCAN+rVV10 in a cell of 24 atoms of S1, at rest and with every atom moved at random by about 0.06 Å along each axis, one way and then the opposite way. The part of the forces that changes sign is harmonic, and the part that keeps its sign is anharmonic.

| Part | DFT's rms force (eV/Å) | The potential's over DFT's, by least squares | Rms miss |
| --- | --- | --- | --- |
| Harmonic | 0.8836 | 1.02 | 5% |
| Anharmonic | 0.1149 | 1.01 | 7% |

Scaling each set of constants to match DFT gives a further row. The expansion goes as the cubic constants over the square of the harmonic ones, γ as their plain ratio, B as the harmonic ones, and the entropy as −1.5R times their logarithm.

| Value | Source | Arithmetic | Change |
| --- | --- | --- | --- |
| Volume expansion, first order (10⁻⁶/K) | supercell, mesh and strain | 31.33 − 29.50 | 1.83 |
| Volume expansion, first order (10⁻⁶/K) | the two theories | 16.36 − 29.50 | −13.14 |
| Volume expansion, first order (10⁻⁶/K) | the potential against DFT | 29.50 × (1.02²/1.01 − 1) | 0.89 |
| Volume expansion, quasi-harmonic over volume (10⁻⁶/K) | the two theories | 29.50 − 16.36 | 13.14 |
| Volume expansion, quasi-harmonic over volume (10⁻⁶/K) | the potential against DFT | 16.36 × (1.02²/1.01 − 1) | 0.49 |
| Grüneisen parameter, αBV/Cv | supercell, mesh and strain | 0.84 − 0.80 | 0.04 |
| Grüneisen parameter, αBV/Cv | the two theories | −13.14 × 0.0270, which is BV/Cv in 10⁶ K | −0.35 |
| Grüneisen parameter, αBV/Cv | the potential against DFT | 0.80 × (1.02/1.01 − 1) | 0.01 |
| Cp (J/(K mol of atoms)) | supercell, mesh and strain | 19.29 − 19.28 | 0.01 |
| Cp (J/(K mol of atoms)) | the expansion's bar | 2 × 13.30/29.50 × 0.15, which is Cp − Cv | 0.14 |
| Vibrational entropy (J/(K mol of atoms)) | supercell, mesh and strain | 19.48 − 19.47 | 0.01 |
| Vibrational entropy (J/(K mol of atoms)) | the potential against DFT | 1.5R × ln 1.02 | 0.25 |
| Static bulk modulus (GPa) | supercell, mesh and strain | 74.84 − 75.81 | −0.97 |
| Static bulk modulus (GPa) | the potential against DFT | 75.81 × (1/1.02 − 1) | −1.49 |
| Bulk modulus, quasi-harmonic over volume (GPa) | the potential against DFT | 88.84 × (1/1.02 − 1) | −1.74 |

A value's bar is the root of the sum of the squares of its changes, and at least one in the last place that is printed.

### The polymorph's values

| At 300 K | Value | Error bar | The bar covers |
| --- | --- | --- | --- |
| Volume expansion, first order (10⁻⁶/K) | 29.5 | ±13.3 | supercell, mesh and strain; the two theories; the potential against DFT |
| Volume expansion, quasi-harmonic over volume (10⁻⁶/K) | 16.4 | ±13.1 | the two theories; the potential against DFT |
| Grüneisen parameter, αBV/Cv | 0.80 | ±0.35 | supercell, mesh and strain; the two theories; the potential against DFT |
| Cp (J/(K mol of atoms)) | 19.28 | ±0.14 | supercell, mesh and strain; the expansion's bar |
| Vibrational entropy (J/(K mol of atoms)) | 19.47 | ±0.25 | supercell, mesh and strain; the potential against DFT |
| Static bulk modulus (GPa) | 75.8 | ±1.8 | supercell, mesh and strain; the potential against DFT |
| Bulk modulus, quasi-harmonic over volume (GPa) | 88.8 | ±1.7 | the potential against DFT |
| Cp (J/(g K)) | 0.503 | ±0.004 | supercell, mesh and strain; the expansion's bar |
| Debye temperature of the hot limit, from the mean square frequency (K) | 767 | not calculated | nothing |

The linear expansion of S1 at 300 K, to first order and in 10⁻⁶/K, is:

| Run | Along a | Along b | Along c | Least principal value | Middle | Greatest |
| --- | --- | --- | --- | --- | --- | --- |
| Main | 13.6 | 6.9 | 7.8 | 6.1 | 8.1 | 15.3 |
| Repeated with other settings | 14.5 | 7.3 | 8.9 | 6.6 | 8.9 | 15.8 |

No bar covers anharmonicity beyond the quasi-harmonic level or the functional's error. The test against DFT enters only as overall ratios of the forces in a fixed cell, and strains nothing, so the potential's error can be far over these bars, most of all in the bulk modulus. Even at 100 K the two routes give 13.0 and 6.6 × 10⁻⁶/K for S1, so their difference may be partly numerical. No separate long-range electric term is added to the phonons, so the splitting of longitudinal from transverse optical modes is missing at Γ and rough near it. Values above room temperature assume that the phase survives.

The route over volume fits a parabola to the phonons' free energy and entropy. On the same volumes, other polynomials give:

| T (K) | Fit | Volume expansion (10⁻⁶/K) | Bulk modulus (GPa) |
| --- | --- | --- | --- |
| 300 | Parabola, as above | 16.4 | 88.8 |
| 300 | Cubic | 13.6 | 107.2 |
| 300 | Quartic | 12.4 | 143.4 |
| 900 | Parabola, as above | 10.9 | 121.4 |
| 900 | Cubic | 5.1 | 212.6 |
| 900 | Quartic | 2.3 | 454.7 |

So these quasi-harmonic values hang on the fit's order, which no bar covers. The higher orders also follow the noise more, so they don't replace the parabola's.

The quasi-harmonic bulk modulus rises on warming here, which is suspect. The scan over volume keeps the shape of least static energy at each volume, and not that of least free energy. In another structure, where that was tested by freeing all six strains, it had left the expansion above 300 K too low. So the quasi-harmonic values are rough, most of all when hot.

## Optical properties of Er3Al4O4F13 in polymorph S1

It is one ordered structure, in space group P1.

#### Set-up

The cell has 24 atoms, and these vectors in Å, which fix the axes x, y and z and all fractional coordinates: a₁ = (4.7292, -0.0052, 0.0081); a₂ = (0.2729, 7.1843, -0.0021); a₃ = (2.3312, 1.4188, 7.8506). The 4f electrons of Er are kept in the core, so their levels, moments and transitions are left out. The ground state is that of r²SCAN+rVV10 in VASP, at 600 eV on a 5×4×3 mesh, with 154 valence electrons.

(This output is printed above, under “Charges and bonding of Er3Al4O4F13 in polymorph S1”.)

Its density was then held while many empty bands were found on other meshes. ε₂ is the sum of the squared dipoles of all the vertical transitions at each energy, integrated by tetrahedra, and ε₁ follows from it by the Kramers–Kronig relation. This treats electrons and holes as independent, so it has no excitons, no local fields and no transitions that need a phonon. These are the optical run's main settings.

```
ENCUT = 600
NBANDS = 166
ISMEAR = -5
SIGMA = 0.03
METAGGA = R2SCAN
LUSE_VDW = True
BPARAM = 11.95
CPARAM = 0.0093
ICHARG = 11
LOPTICS = True
OMEGAMAX = 120
NEDOS = 12001
CSHIFT = 1e-06
```

#### Convergence

On the 4×3×3 mesh VASP's real part begins with the static tensor:

```
  frequency dependent      REAL DIELECTRIC FUNCTION (independent particle, no local field effects) density-density
     E(ev)        X           Y           Z          XY          YZ          ZX
    0.000000    2.337759    2.440310    2.395285    0.018573    0.002737    0.005818
```

On the 6×4×4 mesh VASP's real part begins with the static tensor:

```
  frequency dependent      REAL DIELECTRIC FUNCTION (independent particle, no local field effects) density-density
     E(ev)        X           Y           Z          XY          YZ          ZX
    0.000000    2.352970    2.455262    2.409626    0.018408    0.002472    0.006040
```

| Mesh | Distinct points | Bands | Complete to (eV) | Least direct gap (eV) | ε₁(0) along x | Along y | Along z | Mean |
| --- | --- | --- | --- | --- | --- | --- | --- | --- |
| 4×3×3 | 19 | 168 | 28.06 | 6.311 | 2.338 | 2.440 | 2.395 | 2.391 |
| 6×4×4 | 52 | 176 | 29.32 | 6.311 | 2.353 | 2.455 | 2.410 | 2.406 |

A run is complete up to its top band's lowest level, measured from the valence top. VASP rounds the number of bands up to suit its processors, so two meshes can have unlike numbers. The finer mesh is the one used from here on. As a check, the static limit was also summed directly from the dipoles at the mesh's points, as ε = 1 + (8π e²/V) Σ w r²/ΔE, where r² is the squared dipole as a mean over x, y and z, with e² = 14.400 eV Å, V = 266.62 Å³ and w each point's weight with its spins. That gives 2.406, against 2.406 from VASP. Up to 26 eV, where both runs are complete, this sum is 2.233 on the coarser mesh and 2.233 on the finer. The table shows how this sum and the oscillator strengths build up with the transitions' energy.

| Up to (eV) | ε₁(0) so far | Electrons' worth of strength |
| --- | --- | --- |
| 7 | 1.001 | 0.01 |
| 8 | 1.024 | 0.27 |
| 9 | 1.088 | 1.17 |
| 10 | 1.186 | 2.89 |
| 11 | 1.321 | 5.78 |
| 12 | 1.470 | 9.60 |
| 13 | 1.610 | 13.83 |
| 14 | 1.716 | 17.54 |
| 16 | 1.848 | 23.23 |
| 18 | 1.951 | 28.96 |
| 20 | 2.047 | 35.66 |
| 22 | 2.126 | 42.41 |
| 24 | 2.188 | 48.70 |
| 26 | 2.233 | 54.13 |
| 28 | 2.264 | 58.51 |
| 30 | 2.301 | 64.59 |
| all | 2.406 | 86.88 |

A complete set of bands would give about the cell's 154 electrons, so 67 are missing, all in transitions above 29.32 eV. One electron's strength at the energy ΔE adds (4π e² ħ²/mV)/ΔE² = 5.17 eV²/ΔE² to the static permittivity. So the permittivity here is too low, by at most 67 × 5.17/29.32² = 0.40, and by less as far as those transitions lie higher.

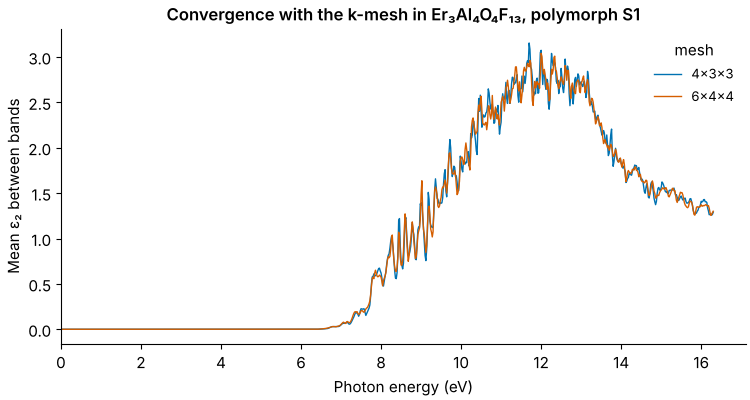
The mean ε₂ of transitions between bands on each k-mesh, as calculated, with no shift and no further smoothing.

#### The gap

The band edges were sought on the finer mesh and in a further run at the held density, at Γ and at the band edges' own points. These are VASP's levels in eV round the gap, where the edges and the least direct gap lie.

```
 k-point     2 :       0.0000    0.5000    0.0000
  band No.  band energies     occupation
     76       1.7996      2.00000
     77       2.1094      2.00000
     78       8.8442      0.00000
     79       9.4723      0.00000
 k-point     1 :       0.0000    0.0000    0.0000
  band No.  band energies     occupation
     76       1.7873      2.00000
     77       2.0903      2.00000
     78       8.4016      0.00000
     79       9.0521      0.00000
```

So r²SCAN+rVV10 has the valence top at (0, 0.5, 0) and the conduction bottom at Γ, and its gap is 8.4016 − 2.1094 = 6.292 eV. The least direct gap is 6.311 eV, at Γ.

A semilocal functional tends to make gaps too narrow, so the levels were calculated again in the hybrid HSE06. A gap needs fewer k-points than a spectrum does. It was run at 500 eV on a 3×2×2 mesh, with the band edges' own points added at no weight where the mesh lacks them. r²SCAN was run first with the same settings and no rVV10, to give the starting orbitals and a gap to compare with.

```
 k-point     3 :       0.0000    0.5000    0.0000
  band No.  band energies     occupation
     76       1.8175      2.00000
     77       2.1253      2.00000
     78       8.8888      0.00000
     79       9.5158      0.00000
 k-point     1 :       0.0000    0.0000    0.0000
  band No.  band energies     occupation
     76       1.8050      2.00000
     77       2.1062      2.00000
     78       8.4906      0.00000
     79       9.0939      0.00000
```

Its gap is 8.4906 − 2.1253 = 6.365 eV, and its least direct gap among these few points 6.384 eV. The hybrid then took these settings and cycles.

```
ENCUT = 500
NBANDS = 92
GGA = PE
LHFCALC = True
HFSCREEN = 0.20787
PRECFOCK = Fast
```

```
       N       E                     dE             d eps       ncg     rms          rms(c)
DAV:   1    -0.192733626142E+03   -0.19273E+03   -0.19679E+00  2392   0.911E+00    0.627E+00
DAV:   2    -0.192763411145E+03   -0.29785E-01   -0.27370E-01  2848   0.493E+00    0.881E+00
DAV:   3    -0.192760948586E+03    0.24626E-02   -0.30706E-02  2792   0.128E+00    0.803E+00
DAV:   4    -0.192758456481E+03    0.24921E-02   -0.42057E-03  1714   0.660E-01    0.637E+00
DAV:   5    -0.192757210058E+03    0.12464E-02   -0.31605E-03  1748   0.458E-01    0.495E+00
DAV:   6    -0.192756547759E+03    0.66230E-03   -0.84414E-04  1160   0.415E-01    0.374E+00
DAV:   7    -0.192756242374E+03    0.30538E-03   -0.10988E-03  1054   0.353E-01    0.284E+00
DAV:   8    -0.192756110855E+03    0.13152E-03   -0.76371E-04  1054   0.382E-01
   1 F= -.19275611E+03 E0= -.19275611E+03  d E =-.719808E-32
```

These are its levels at every point that was run.

```
 k-point     1 :       0.0000    0.0000    0.0000
  band No.  band energies     occupation
     76       0.9055      2.00000
     77       1.2128      2.00000
     78       8.7648      0.00000
     79       9.5053      0.00000
 k-point     2 :       0.3333    0.0000    0.0000
  band No.  band energies     occupation
     76       0.8656      2.00000
     77       0.9967      2.00000
     78       9.3301      0.00000
     79       9.8693      0.00000
 k-point     3 :       0.0000    0.5000    0.0000
  band No.  band energies     occupation
     76       0.9155      2.00000
     77       1.2351      2.00000
     78       9.3070      0.00000
     79       9.8535      0.00000
 k-point     4 :       0.3333    0.5000    0.0000
  band No.  band energies     occupation
     76       0.8605      2.00000
     77       1.0249      2.00000
     78       9.3674      0.00000
     79      10.0934      0.00000
 k-point     5 :       0.0000    0.0000    0.5000
  band No.  band energies     occupation
     76       0.9211      2.00000
     77       1.1859      2.00000
     78       9.3219      0.00000
     79       9.6586      0.00000
 k-point     6 :       0.3333    0.0000    0.5000
  band No.  band energies     occupation
     76       0.8772      2.00000
     77       1.0034      2.00000
     78       9.3408      0.00000
     79       9.9598      0.00000
 k-point     7 :       0.0000    0.5000    0.5000
  band No.  band energies     occupation
     76       0.9342      2.00000
     77       1.2046      2.00000
     78       9.3246      0.00000
     79       9.8464      0.00000
 k-point     8 :       0.3333    0.5000    0.5000
  band No.  band energies     occupation
     76       0.8866      2.00000
     77       1.0248      2.00000
     78       9.3555      0.00000
     79      10.0796      0.00000
```

The valence top lies at (0, 0.5, 0) and the conduction bottom at Γ, so the gap is 8.7648 − 1.2351 = 7.530 eV. Among these points the least direct gap is 7.552 eV, at Γ. At the same settings the hybrid thus changes the gap by +1.164 eV. Those settings, with no rVV10, a lower cutoff and fewer points, take the gap from r²SCAN+rVV10's 6.292 to 6.365 eV, which no error bar here covers. Against the gap of the spectrum's own bands, HSE06's lies 7.5297 − 6.2922 = 1.2375 eV higher. Moving all their empty levels up by that puts their least direct gap at 6.311 + 1.237 = 7.55 eV.

For an error bar both were run again on a 2×2×2 mesh. First r²SCAN, then HSE06:

```
 k-point     3 :       0.0000    0.5000    0.0000
  band No.  band energies     occupation
     76       1.8184      2.00000
     77       2.1268      2.00000
     78       8.8888      0.00000
     79       9.5159      0.00000
 k-point     1 :       0.0000    0.0000    0.0000
  band No.  band energies     occupation
     76       1.8059      2.00000
     77       2.1076      2.00000
     78       8.4908      0.00000
     79       9.0940      0.00000
```

```
 k-point     3 :       0.0000    0.5000    0.0000
  band No.  band energies     occupation
     76       0.9145      2.00000
     77       1.2339      2.00000
     78       9.3077      0.00000
     79       9.8556      0.00000
 k-point     1 :       0.0000    0.0000    0.0000
  band No.  band energies     occupation
     76       0.9049      2.00000
     77       1.2115      2.00000
     78       8.7668      0.00000
     79       9.5063      0.00000
```

Here the gaps are 8.4908 − 2.1268 = 6.364 eV and 8.7668 − 1.2339 = 7.533 eV, so the hybrid's change is +1.169 eV. HSE06's gaps on the two meshes differ by |7.5297 − 7.5329| = 0.0032 eV.

Heavy atoms' orbitals make up part of the band edges, so r²SCAN was also run with spinors and spin–orbit coupling, self-consistently on a 3×2×2 mesh with the band edges' own points added. Without the coupling it gave edges that are already printed above. These are the edges with it, where each level holds one electron.

```
 k-point     4 :       0.0000    0.5000    0.0000
  band No.  band energies     occupation
    151       1.8161      1.00000
    152       1.8161      1.00000
    153       2.1244      1.00000
    154       2.1244      1.00000
    155       8.8530      0.00000
    156       8.8530      0.00000
    157       9.4584      0.00000
    158       9.4584      0.00000
 k-point     1 :       0.0000    0.0000    0.0000
  band No.  band energies     occupation
    151       1.8035      1.00000
    152       1.8035      1.00000
    153       2.1053      1.00000
    154       2.1053      1.00000
    155       8.4819      0.00000
    156       8.4819      0.00000
    157       9.0556      0.00000
    158       9.0556      0.00000
```

The gap goes from 8.4906 − 2.1253 = 6.365 eV to 8.4819 − 2.1244 = 6.357 eV, a change of -0.008 eV. Added to HSE06's gap, that gives 7.52 eV. The spectrum below leaves the coupling out.

#### Which transitions are allowed

A transition's oscillator strength along an axis is f = ΔE |r|² / (ħ²/2m), with r the dipole between its two states, read from VASP's file WAVEDER. It is added up over degenerate levels, for one spin. ħ²/2m is 3.810 eV Å². Here and below, physical constants are CODATA's. V1 is the highest filled band and C1 the lowest empty one. Here a transition counts as allowed if f reaches 0.05 along some axis, as forbidden if it stays under 0.001, and as weak in between. These are the lowest at the points of the further run, among those from at most the 11 highest filled bands to at most the 7 lowest empty ones, with r²SCAN+rVV10's own energies.

At Γ:

| ΔE (eV) | From | To | r² along x, y, z (Å²) | f along x | f along y | f along z | Kind |
| --- | --- | --- | --- | --- | --- | --- | --- |
| 6.311 | V1 (O p 90%) | C1 (Er s 28%, Er d 28%, F s 17%, Al s 12% and O s 10%) | 0.0275, 0.0019, 0.0008 | 0.0456 | 0.0032 | 0.0014 | weak |
| 6.614 | V2 (O p 83% and F p 12%) | C1 (Er s 28%, Er d 28%, F s 17%, Al s 12% and O s 10%) | 0.0070, 0.0582, 0.0082 | 0.0121 | 0.1011 | 0.0143 | allowed |
| 6.916 | V3 (O p 83% and F p 11%) | C1 (Er s 28%, Er d 28%, F s 17%, Al s 12% and O s 10%) | 0.0604, 0.0522, 0.0514 | 0.1097 | 0.0947 | 0.0932 | allowed |
| 6.962 | V1 (O p 90%) | C2 (Er d 80%) | 0.0039, 0.0033, 0.0005 | 0.0071 | 0.0060 | 0.0010 | weak |
| 7.068 | V4 (O p 74% and F p 11%) | C1 (Er s 28%, Er d 28%, F s 17%, Al s 12% and O s 10%) | 0.0414, 0.1614, 0.0147 | 0.0768 | 0.2994 | 0.0273 | allowed |
| 7.265 | V2 (O p 83% and F p 12%) | C2 (Er d 80%) | 0.0010, 0.0093, 0.0014 | 0.0019 | 0.0177 | 0.0026 | weak |
| 7.379 | V5 (O p 76% and F p 15%) | C1 (Er s 28%, Er d 28%, F s 17%, Al s 12% and O s 10%) | 0.1090, 0.0030, 0.1160 | 0.2110 | 0.0057 | 0.2248 | allowed |
| 7.435 | V1 (O p 90%) | C3 (Er d 86%) | 0.0002, 0.0017, 0.0073 | 0.0003 | 0.0034 | 0.0143 | weak |
| 7.508 | V1 (O p 90%) | C4 (Er d 84%) | 0.0021, 0.0000, 0.0003 | 0.0042 | 0.0001 | 0.0005 | weak |
| 7.566 | V3 (O p 83% and F p 11%) | C2 (Er d 80%) | 0.0215, 0.0145, 0.0239 | 0.0428 | 0.0288 | 0.0474 | weak |
| 7.718 | V4 (O p 74% and F p 11%) | C2 (Er d 80%) | 0.0113, 0.0150, 0.0014 | 0.0230 | 0.0305 | 0.0027 | weak |
| 7.738 | V2 (O p 83% and F p 12%) | C3 (Er d 86%) | 0.0052, 0.0013, 0.0058 | 0.0106 | 0.0026 | 0.0118 | weak |

At (0, 0.5, 0):

| ΔE (eV) | From | To | r² along x, y, z (Å²) | f along x | f along y | f along z | Kind |
| --- | --- | --- | --- | --- | --- | --- | --- |
| 6.735 | V1 (O p 90%) | C1 (Er d 80% and F p 11%) | 0.0014, 0.0000, 0.0008 | 0.0024 | 0.0001 | 0.0014 | weak |
| 7.045 | V2 (O p 84% and F p 12%) | C1 (Er d 80% and F p 11%) | 0.0013, 0.0005, 0.0000 | 0.0025 | 0.0009 | 0.0000 | weak |
| 7.363 | V1 (O p 90%) | C2 (Er d 38%, Er s 11% and F p 10%) | 0.0285, 0.0025, 0.0015 | 0.0551 | 0.0048 | 0.0028 | allowed |
| 7.370 | V1 (O p 90%) | C3 (Er d 82%) | 0.0011, 0.0011, 0.0006 | 0.0021 | 0.0020 | 0.0012 | weak |
| 7.397 | V3 (O p 84% and F p 13%) | C1 (Er d 80% and F p 11%) | 0.0025, 0.0002, 0.0005 | 0.0048 | 0.0003 | 0.0010 | weak |
| 7.599 | V1 (O p 90%) | C4 (Er d 83%) | 0.0007, 0.0001, 0.0070 | 0.0014 | 0.0002 | 0.0140 | weak |
| 7.618 | V4 (O p 73% and Er p 10%) | C1 (Er d 80% and F p 11%) | 0.0001, 0.0047, 0.0000 | 0.0002 | 0.0094 | 0.0000 | weak |
| 7.673 | V2 (O p 84% and F p 12%) | C2 (Er d 38%, Er s 11% and F p 10%) | 0.0013, 0.0030, 0.0075 | 0.0026 | 0.0061 | 0.0150 | weak |
| 7.680 | V2 (O p 84% and F p 12%) | C3 (Er d 82%) | 0.0013, 0.0064, 0.0022 | 0.0026 | 0.0129 | 0.0045 | weak |
| 7.721 | V1 (O p 90%) | C5 (Er d 88%) | 0.0042, 0.0023, 0.0073 | 0.0085 | 0.0047 | 0.0147 | weak |
| 7.795 | V5 (O p 80% and F p 14%) | C1 (Er d 80% and F p 11%) | 0.0023, 0.0022, 0.0004 | 0.0048 | 0.0045 | 0.0009 | weak |
| 7.909 | V2 (O p 84% and F p 12%) | C4 (Er d 83%) | 0.0220, 0.0025, 0.0027 | 0.0457 | 0.0052 | 0.0056 | weak |

The lowest transition, at Γ, goes from O p 90% to Er s 28%, Er d 28%, F s 17%, Al s 12% and O s 10%. It is weak, with f = 0.046 along x. The lowest allowed one at the points listed lies 0.303 eV higher, at Γ.

#### The spectrum

These are rows of VASP's imaginary part, every 0.1 eV and then every 0.5, on the 6×4×4 mesh, from just under the gap, before any shift.

```
  frequency dependent IMAGINARY DIELECTRIC FUNCTION (independent particle, no local field effects) density-density
     E(ev)      X         Y         Z        XY        YZ        ZX
    6.100000    0.000000    0.000000    0.000000    0.000000    0.000000    0.000000
    6.200000    0.000000    0.000000    0.000000    0.000000    0.000000    0.000000
    6.300000    0.000000    0.000000    0.000000    0.000000    0.000000    0.000000
    6.400000    0.001900    0.000177    0.000120    0.000415    0.000096    0.000405
    6.500000    0.008596    0.000803    0.000544    0.001878    0.000434    0.001833
    6.600000    0.020063    0.002333    0.001418    0.004014    0.000915    0.004440
    6.700000    0.036392    0.010614    0.004535    0.003724   -0.000683    0.009735
    6.800000    0.040770    0.036864    0.012986   -0.010897   -0.010935    0.016570
    6.900000    0.019824    0.053348    0.017642   -0.017500   -0.019451    0.013607
    7.000000    0.035039    0.086338    0.037373   -0.024676   -0.031164    0.014857
    7.100000    0.061663    0.085788    0.054069   -0.008193   -0.012470   -0.002796
    7.200000    0.090410    0.078676    0.044279   -0.002255    0.019398   -0.043394
    7.300000    0.146798    0.191185    0.120899   -0.014305    0.000300   -0.056571
    7.400000    0.152029    0.298023    0.148540    0.016968   -0.060362   -0.051761
    7.500000    0.130558    0.372158    0.114917    0.080851   -0.091193    0.004604
    7.600000    0.199378    0.221077    0.199148    0.002817   -0.043638    0.041320
    7.700000    0.279020    0.250995    0.313173   -0.090504   -0.031551    0.038803
    7.800000    0.477915    0.683262    0.544553   -0.039562   -0.116818    0.078803
    7.900000    0.433356    0.905609    0.411896    0.129662    0.049987   -0.046752
    8.000000    0.448154    0.778256    0.495943    0.156281    0.002682   -0.125173
    8.100000    0.531923    0.602690    0.603608    0.141725    0.091464    0.076752
    8.200000    0.621214    0.810300    0.929576    0.157117    0.044598    0.053054
    8.300000    0.698555    1.067315    0.900552    0.207911    0.059328    0.278813
    8.400000    0.495123    0.865315    0.680919    0.117103   -0.023469    0.162999
    8.500000    0.529703    0.782518    0.815626    0.053717    0.040577    0.242486
    8.600000    1.416963    1.226406    1.182784    0.249395    0.084833    0.568631
    8.700000    0.681922    0.939861    0.799284    0.104148    0.081754    0.152812
    8.800000    1.175532    1.089627    1.075079    0.322987    0.087559    0.300784
    8.900000    0.879421    1.085108    0.748241    0.330207    0.232777    0.124613
    9.000000    1.559834    1.424156    1.588396    0.062699   -0.034591    0.592394
    9.100000    0.754622    1.214778    0.867713    0.122883    0.122988    0.260391
    9.200000    1.022550    1.679004    1.386494    0.183900    0.103629    0.250948
    9.300000    0.748423    1.430737    0.990867    0.191509    0.157341    0.186342
    9.400000    1.137330    1.971729    1.395926    0.410241    0.416041    0.281210
    9.500000    1.251231    1.761843    1.320193    0.485078    0.365636    0.246075
    9.600000    1.521272    1.746464    1.718143    0.393183    0.412738    0.240973
    9.700000    1.846785    2.126963    1.848549    0.557762    0.434714    0.317254
    9.800000    1.508079    2.096239    1.535549    0.348880    0.245511    0.211136
    9.900000    1.287149    1.543929    1.564383    0.109360    0.041623    0.209168
   10.000000    1.764077    1.887163    1.989713    0.250007    0.093977    0.329226
   10.100000    1.905745    2.088597    2.039706    0.170369    0.206175    0.424212
   10.200000    1.680350    1.836210    1.932731    0.069645   -0.160962    0.220148
   10.300000    1.968227    2.687574    2.356379    0.203763   -0.063227    0.071293
   10.400000    1.663965    2.547876    2.238385    0.252406    0.127258    0.132344
   10.500000    2.034884    3.062995    2.551191    0.107986    0.078010   -0.033835
   10.600000    1.929543    2.591044    2.246520    0.096642    0.094798    0.150742
   10.700000    2.264966    2.436829    2.677587    0.017511    0.023701    0.023313
   10.800000    2.136695    2.386817    2.525563    0.165862   -0.092238   -0.058691
   10.900000    1.965209    2.558322    2.354402    0.123336   -0.135151   -0.012653
   11.000000    2.183497    2.476316    2.852379    0.136759   -0.098166    0.187462
   11.100000    2.237554    2.693252    2.544551    0.026250   -0.118297    0.056529
   11.200000    2.399689    2.573602    2.684095    0.100900   -0.138043    0.059811
   11.300000    2.412439    2.561747    2.975800    0.087715   -0.097944   -0.050156
   11.400000    2.654642    2.774480    2.943593    0.021982   -0.006980   -0.168297
   11.500000    2.410042    2.447796    2.579028   -0.100642   -0.025495   -0.264304
   11.600000    2.826299    2.681540    3.019959   -0.042266   -0.110003   -0.371989
   11.700000    3.025064    2.703303    2.887183   -0.106527   -0.120002   -0.240614
   11.800000    2.607962    2.404156    2.337233   -0.073842   -0.103806   -0.207393
   11.900000    2.857505    2.744002    2.654148   -0.056810   -0.232661   -0.124672
   12.000000    3.091958    3.208881    2.926015    0.106534   -0.136104   -0.309386
   12.100000    2.819190    2.887009    2.702126   -0.032897    0.104857   -0.473092
   12.200000    2.476842    2.555110    2.471618   -0.110963    0.000514   -0.397539
   12.300000    2.728086    2.988173    2.860930    0.021799    0.108046   -0.482803
   12.400000    2.662787    2.905485    2.768077    0.026986    0.100624   -0.625701
   12.500000    2.627530    2.885433    2.862748   -0.194993    0.164105   -0.606857
   12.600000    2.635045    2.919375    3.197780   -0.110976   -0.052666   -0.588439
   12.700000    2.544607    2.804272    2.848811   -0.050647   -0.120413   -0.553259
   12.800000    2.391150    2.717232    2.892213   -0.017480   -0.066478   -0.533225
   12.900000    2.561960    2.804889    2.819106   -0.177302   -0.187427   -0.387348
   13.000000    2.411862    3.009333    2.759264   -0.074797   -0.227075   -0.431558
   13.100000    2.371360    2.916180    2.518240   -0.111649   -0.201448   -0.274758
   13.200000    2.315574    2.717221    2.445990   -0.119786   -0.094831   -0.210926
   13.300000    2.328502    2.758990    2.447612   -0.226029   -0.137618   -0.268730
   13.400000    2.140498    2.575909    2.216215   -0.119576   -0.167748   -0.258596
   13.500000    2.045750    2.560575    2.231487   -0.138966   -0.224465   -0.091651
   13.600000    1.898711    2.343693    2.047336   -0.148699   -0.201710   -0.079975
   13.700000    1.817377    2.104445    1.969187   -0.167236   -0.220101   -0.048524
   13.800000    1.902357    1.933240    1.861933   -0.164105   -0.137387   -0.103228
   13.900000    1.847850    1.940881    1.862879   -0.242868   -0.125785   -0.133039
   14.000000    1.744205    1.859240    1.844074   -0.073415   -0.120327   -0.139436
   14.100000    1.615452    1.741406    1.775526   -0.121390   -0.023371   -0.084754
   14.200000    1.647480    1.749784    1.780734   -0.158871   -0.044452   -0.016346
   14.300000    1.644965    1.837048    1.806960   -0.229600   -0.036949   -0.003304
   14.400000    1.627890    1.749071    1.892854   -0.265422   -0.051923    0.025854
   14.500000    1.620015    1.649725    1.686392   -0.217629   -0.075649    0.057186
   14.600000    1.653819    1.606861    1.590597   -0.159099   -0.074480    0.064146
   14.700000    1.529168    1.376672    1.495515   -0.100503   -0.102926    0.083927
   14.800000    1.673649    1.560209    1.563037   -0.163972   -0.090528    0.110839
   14.900000    1.525474    1.447680    1.474346   -0.142530   -0.096227    0.078008
   15.000000    1.596849    1.451408    1.541329   -0.121952   -0.093784    0.100776
   15.100000    1.550402    1.486717    1.632089   -0.085843   -0.146655    0.097187
   15.200000    1.522625    1.364744    1.484323   -0.076759   -0.105447    0.030344
   15.300000    1.578541    1.514750    1.572632   -0.134689   -0.077343    0.022120
   15.400000    1.373857    1.271468    1.535471   -0.098908   -0.005030    0.056537
   15.500000    1.425000    1.404391    1.688056   -0.084773   -0.079977   -0.008966
   15.600000    1.359243    1.280477    1.464294   -0.073512   -0.064201   -0.057547
   15.700000    1.379723    1.322748    1.462186    0.013276   -0.074994   -0.041766
   15.800000    1.318583    1.222277    1.410911   -0.037844   -0.055639   -0.080624
   15.900000    1.355964    1.308369    1.388158   -0.032729    0.009302   -0.048557
   16.000000    1.388110    1.339852    1.409164   -0.057534   -0.002653   -0.059162
   16.100000    1.338551    1.305253    1.459901   -0.000892    0.037533   -0.043016
   16.200000    1.317289    1.193511    1.491646   -0.016239    0.047035   -0.087271
   16.300000    1.310075    1.200900    1.393507   -0.072534    0.025909   -0.061266
   16.500000    1.229547    1.185166    1.419940   -0.068372   -0.009216   -0.023653
   17.000000    1.271209    1.273469    1.428817   -0.046883    0.017519    0.071072
   17.500000    1.350633    1.301445    1.322727   -0.038172    0.062270    0.044462
   18.000000    1.410241    1.739317    1.618126   -0.041880    0.144849    0.092276
   18.500000    1.374829    1.561906    1.356641    0.045010    0.041679    0.030323
   19.000000    1.404021    1.581794    1.405081    0.052271   -0.018438    0.035772
   19.500000    1.349617    1.442725    1.346207   -0.055197    0.011363    0.002091
   20.000000    1.332025    1.520631    1.398014   -0.047036    0.016998   -0.005256
   20.500000    1.312338    1.388283    1.260563   -0.035633   -0.056937   -0.019805
   21.000000    1.339875    1.319898    1.187926   -0.037332   -0.076058    0.044321
   21.500000    1.429223    1.273660    1.216448   -0.041514    0.022755    0.023652
   22.000000    1.342835    1.193914    1.229552    0.046219   -0.001068    0.011281
   22.500000    1.312668    1.182636    1.254050    0.031750   -0.008440    0.019859
   23.000000    1.133043    1.122585    1.154310    0.004201   -0.005652    0.050517
   23.500000    0.984804    0.969081    0.998670    0.019779    0.009529   -0.002108
```

Every transition under 30 eV was moved up by the 1.237 eV that brings the gap to HSE06's, with its dipole kept, and ε₁ was found again. That takes the mean static permittivity from 2.41 to 2.30, with principal values from 2.25 to 2.34.

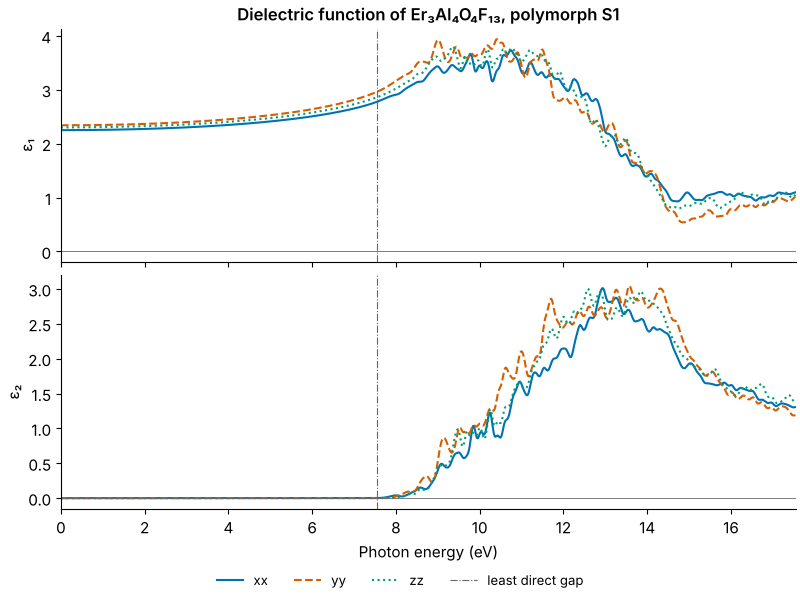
The real (top) and imaginary (bottom) diagonal parts of the dielectric tensor from independent transitions in r²SCAN+rVV10, moved up by 1.24 eV to HSE06's gap, smoothed by 0.05 eV.

The table gives the tensor that results, in the axes above, each value as a mean over 0.02 eV. The complex index is n + ik = √ε, the absorption coefficient is α = 4πk/λ, and the reflectance face on is |(√ε − 1)/(√ε + 1)|². In the table n, k and α are those of the mean of the tensor's diagonal, and R is the mean over its three principal polarisations.

| Energy (eV) | ε₁ xx | ε₁ yy | ε₁ zz | ε₁ xy | ε₁ xz | ε₁ yz | ε₂ xx | ε₂ yy | ε₂ zz | ε₂ xy | ε₂ xz | ε₂ yz | n | k | α (1/µm) | R (%) |
| --- | --- | --- | --- | --- | --- | --- | --- | --- | --- | --- | --- | --- | --- | --- | --- | --- |
| 0.0 | 2.25 | 2.34 | 2.30 | 0.02 | 0.00 | 0.00 | 0.00 | 0.00 | 0.00 | 0.00 | 0.00 | 0.00 | 1.516 | 0.000 | 0.00 | 4.2 |
| 0.5 | 2.25 | 2.34 | 2.30 | 0.02 | 0.00 | 0.00 | 0.00 | 0.00 | 0.00 | 0.00 | 0.00 | 0.00 | 1.516 | 0.000 | 0.00 | 4.2 |
| 1.0 | 2.26 | 2.35 | 2.31 | 0.02 | 0.00 | 0.00 | 0.00 | 0.00 | 0.00 | 0.00 | 0.00 | 0.00 | 1.517 | 0.000 | 0.00 | 4.2 |
| 1.5 | 2.26 | 2.35 | 2.31 | 0.02 | 0.00 | 0.00 | 0.00 | 0.00 | 0.00 | 0.00 | 0.00 | 0.00 | 1.520 | 0.000 | 0.00 | 4.3 |
| 2.0 | 2.27 | 2.37 | 2.32 | 0.02 | 0.01 | 0.00 | 0.00 | 0.00 | 0.00 | 0.00 | 0.00 | 0.00 | 1.523 | 0.000 | 0.00 | 4.3 |
| 2.5 | 2.29 | 2.38 | 2.34 | 0.02 | 0.01 | 0.00 | 0.00 | 0.00 | 0.00 | 0.00 | 0.00 | 0.00 | 1.528 | 0.000 | 0.00 | 4.4 |
| 3.0 | 2.30 | 2.40 | 2.36 | 0.02 | 0.01 | 0.00 | 0.00 | 0.00 | 0.00 | 0.00 | 0.00 | 0.00 | 1.534 | 0.000 | 0.00 | 4.4 |
| 3.5 | 2.32 | 2.42 | 2.38 | 0.02 | 0.01 | 0.00 | 0.00 | 0.00 | 0.00 | 0.00 | 0.00 | 0.00 | 1.541 | 0.000 | 0.00 | 4.5 |
| 4.0 | 2.35 | 2.45 | 2.40 | 0.02 | 0.01 | 0.00 | 0.00 | 0.00 | 0.00 | 0.00 | 0.00 | 0.00 | 1.549 | 0.000 | 0.00 | 4.6 |
| 4.5 | 2.38 | 2.49 | 2.44 | 0.02 | 0.01 | 0.00 | 0.00 | 0.00 | 0.00 | 0.00 | 0.00 | 0.00 | 1.560 | 0.000 | 0.00 | 4.8 |
| 5.0 | 2.41 | 2.53 | 2.47 | 0.02 | 0.01 | 0.00 | 0.00 | 0.00 | 0.00 | 0.00 | 0.00 | 0.00 | 1.572 | 0.000 | 0.00 | 4.9 |
| 5.5 | 2.45 | 2.58 | 2.52 | 0.03 | 0.01 | 0.00 | 0.00 | 0.00 | 0.00 | 0.00 | 0.00 | 0.00 | 1.587 | 0.000 | 0.00 | 5.1 |
| 6.0 | 2.51 | 2.64 | 2.58 | 0.03 | 0.01 | 0.01 | 0.00 | 0.00 | 0.00 | 0.00 | 0.00 | 0.00 | 1.604 | 0.000 | 0.00 | 5.4 |
| 6.5 | 2.57 | 2.71 | 2.64 | 0.03 | 0.02 | 0.01 | 0.00 | 0.00 | 0.00 | 0.00 | 0.00 | 0.00 | 1.626 | 0.000 | 0.00 | 5.7 |
| 6.6 | 2.58 | 2.73 | 2.66 | 0.03 | 0.02 | 0.01 | 0.00 | 0.00 | 0.00 | 0.00 | 0.00 | 0.00 | 1.631 | 0.000 | 0.00 | 5.7 |
| 6.7 | 2.60 | 2.75 | 2.68 | 0.04 | 0.02 | 0.01 | 0.00 | 0.00 | 0.00 | 0.00 | 0.00 | 0.00 | 1.636 | 0.000 | 0.00 | 5.8 |
| 6.8 | 2.62 | 2.77 | 2.69 | 0.04 | 0.02 | 0.01 | 0.00 | 0.00 | 0.00 | 0.00 | 0.00 | 0.00 | 1.641 | 0.000 | 0.00 | 5.9 |
| 6.9 | 2.63 | 2.79 | 2.71 | 0.04 | 0.02 | 0.01 | 0.00 | 0.00 | 0.00 | 0.00 | 0.00 | 0.00 | 1.647 | 0.000 | 0.00 | 6.0 |
| 7.0 | 2.65 | 2.81 | 2.73 | 0.04 | 0.02 | 0.01 | 0.00 | 0.00 | 0.00 | 0.00 | 0.00 | 0.00 | 1.653 | 0.000 | 0.00 | 6.1 |
| 7.1 | 2.67 | 2.84 | 2.75 | 0.04 | 0.02 | 0.01 | 0.00 | 0.00 | 0.00 | 0.00 | 0.00 | 0.00 | 1.659 | 0.000 | 0.00 | 6.1 |
| 7.2 | 2.69 | 2.86 | 2.77 | 0.04 | 0.02 | 0.01 | 0.00 | 0.00 | 0.00 | 0.00 | 0.00 | 0.00 | 1.666 | 0.000 | 0.00 | 6.2 |
| 7.3 | 2.71 | 2.89 | 2.80 | 0.04 | 0.02 | 0.01 | 0.00 | 0.00 | 0.00 | 0.00 | 0.00 | 0.00 | 1.673 | 0.000 | 0.00 | 6.3 |
| 7.4 | 2.74 | 2.91 | 2.82 | 0.05 | 0.03 | 0.01 | 0.00 | 0.00 | 0.00 | 0.00 | 0.00 | 0.00 | 1.680 | 0.000 | 0.00 | 6.4 |
| 7.5 | 2.76 | 2.95 | 2.85 | 0.05 | 0.03 | 0.01 | 0.00 | 0.00 | 0.00 | 0.00 | 0.00 | 0.00 | 1.689 | 0.000 | 0.00 | 6.6 |
| 7.6 | 2.79 | 2.98 | 2.87 | 0.05 | 0.03 | 0.01 | 0.00 | 0.00 | 0.00 | 0.00 | 0.00 | 0.00 | 1.698 | 0.000 | 0.01 | 6.7 |
| 7.7 | 2.83 | 3.02 | 2.91 | 0.05 | 0.03 | 0.01 | 0.01 | 0.00 | 0.00 | 0.00 | 0.00 | 0.00 | 1.708 | 0.001 | 0.05 | 6.8 |
| 7.8 | 2.86 | 3.06 | 2.94 | 0.05 | 0.04 | 0.01 | 0.02 | 0.00 | 0.00 | 0.00 | 0.00 | 0.00 | 1.718 | 0.002 | 0.14 | 7.0 |
| 7.9 | 2.89 | 3.11 | 2.98 | 0.05 | 0.04 | 0.00 | 0.03 | 0.01 | 0.00 | 0.00 | 0.01 | 0.00 | 1.730 | 0.004 | 0.30 | 7.1 |
| 8.0 | 2.91 | 3.17 | 3.02 | 0.05 | 0.04 | 0.00 | 0.04 | 0.03 | 0.01 | 0.00 | 0.01 | -0.01 | 1.741 | 0.008 | 0.62 | 7.3 |
| 8.1 | 2.93 | 3.21 | 3.06 | 0.06 | 0.03 | 0.00 | 0.02 | 0.05 | 0.02 | -0.02 | 0.01 | -0.02 | 1.752 | 0.008 | 0.64 | 7.5 |
| 8.2 | 3.00 | 3.27 | 3.12 | 0.07 | 0.03 | 0.01 | 0.02 | 0.07 | 0.03 | -0.02 | 0.02 | -0.03 | 1.768 | 0.011 | 0.94 | 7.7 |
| 8.3 | 3.05 | 3.29 | 3.16 | 0.10 | 0.01 | 0.03 | 0.06 | 0.10 | 0.07 | -0.02 | 0.01 | -0.03 | 1.779 | 0.022 | 1.83 | 7.9 |
| 8.4 | 3.09 | 3.36 | 3.19 | 0.09 | 0.01 | 0.04 | 0.09 | 0.09 | 0.06 | 0.02 | -0.04 | 0.00 | 1.793 | 0.024 | 2.01 | 8.1 |
| 8.5 | 3.15 | 3.49 | 3.30 | 0.09 | 0.04 | -0.01 | 0.12 | 0.12 | 0.08 | 0.00 | -0.05 | 0.02 | 1.821 | 0.029 | 2.51 | 8.5 |
| 8.6 | 3.14 | 3.52 | 3.30 | 0.14 | 0.09 | -0.03 | 0.17 | 0.26 | 0.15 | -0.01 | -0.07 | -0.03 | 1.822 | 0.053 | 4.62 | 8.5 |
| 8.7 | 3.21 | 3.53 | 3.37 | 0.12 | 0.13 | 0.01 | 0.11 | 0.31 | 0.09 | 0.08 | -0.01 | -0.08 | 1.836 | 0.046 | 4.07 | 8.7 |
| 8.8 | 3.31 | 3.47 | 3.50 | 0.04 | 0.12 | 0.08 | 0.16 | 0.26 | 0.15 | 0.04 | 0.04 | -0.07 | 1.852 | 0.051 | 4.55 | 9.0 |
| 8.9 | 3.38 | 3.71 | 3.58 | 0.08 | 0.12 | 0.05 | 0.25 | 0.20 | 0.27 | -0.08 | 0.02 | -0.01 | 1.887 | 0.064 | 5.78 | 9.5 |
| 9.0 | 3.48 | 4.00 | 3.66 | 0.21 | 0.10 | 0.05 | 0.41 | 0.56 | 0.49 | -0.06 | 0.10 | -0.14 | 1.931 | 0.126 | 11.47 | 10.2 |
| 9.1 | 3.30 | 3.79 | 3.50 | 0.26 | 0.01 | 0.18 | 0.56 | 0.94 | 0.44 | 0.15 | 0.04 | 0.03 | 1.887 | 0.171 | 15.81 | 9.7 |
| 9.2 | 3.34 | 3.52 | 3.61 | 0.19 | 0.09 | 0.09 | 0.44 | 0.85 | 0.50 | 0.14 | -0.11 | 0.04 | 1.875 | 0.159 | 14.82 | 9.6 |
| 9.3 | 3.48 | 3.54 | 3.78 | 0.15 | 0.29 | 0.16 | 0.47 | 0.64 | 0.50 | 0.16 | 0.04 | 0.07 | 1.903 | 0.141 | 13.32 | 9.9 |
| 9.4 | 3.43 | 3.79 | 3.80 | 0.14 | 0.22 | 0.06 | 0.69 | 0.69 | 0.93 | 0.12 | 0.02 | 0.09 | 1.927 | 0.200 | 19.01 | 10.4 |
| 9.5 | 3.42 | 3.83 | 3.45 | 0.13 | 0.31 | 0.07 | 0.70 | 1.16 | 1.14 | 0.21 | 0.26 | 0.13 | 1.907 | 0.262 | 25.24 | 10.5 |
| 9.6 | 3.34 | 3.56 | 3.50 | 0.05 | 0.13 | 0.05 | 0.53 | 0.88 | 0.51 | 0.12 | 0.17 | -0.08 | 1.870 | 0.171 | 16.67 | 9.5 |
| 9.7 | 3.45 | 3.46 | 3.32 | 0.08 | 0.25 | 0.03 | 0.68 | 1.12 | 1.22 | 0.07 | 0.14 | 0.13 | 1.866 | 0.269 | 26.49 | 9.9 |
| 9.8 | 3.89 | 3.82 | 3.68 | 0.22 | 0.26 | 0.14 | 0.85 | 0.97 | 0.84 | 0.12 | 0.38 | -0.04 | 1.961 | 0.226 | 22.45 | 11.1 |
| 9.9 | 3.10 | 3.52 | 3.37 | 0.12 | -0.17 | 0.12 | 0.80 | 0.96 | 0.75 | 0.07 | 0.29 | 0.04 | 1.839 | 0.228 | 22.83 | 9.4 |
| 10.0 | 3.62 | 3.67 | 3.57 | 0.21 | 0.08 | 0.08 | 0.97 | 1.14 | 1.17 | 0.21 | 0.20 | 0.10 | 1.924 | 0.284 | 28.81 | 10.8 |
| 10.1 | 3.39 | 3.76 | 3.43 | 0.13 | -0.02 | 0.15 | 0.74 | 0.95 | 0.67 | 0.25 | 0.17 | 0.16 | 1.889 | 0.207 | 21.22 | 10.0 |
| 10.2 | 3.60 | 3.83 | 3.90 | -0.09 | 0.21 | -0.05 | 1.08 | 1.19 | 1.10 | 0.28 | 0.17 | 0.14 | 1.964 | 0.286 | 29.58 | 11.4 |
| 10.3 | 2.96 | 3.70 | 3.16 | 0.06 | -0.21 | 0.12 | 0.97 | 1.23 | 1.08 | 0.08 | 0.31 | 0.12 | 1.834 | 0.299 | 31.18 | 9.7 |
| 10.4 | 3.52 | 4.14 | 3.76 | 0.18 | -0.07 | 0.14 | 0.96 | 1.41 | 1.13 | 0.05 | 0.17 | 0.01 | 1.974 | 0.295 | 31.10 | 11.6 |
| 10.5 | 3.43 | 3.76 | 3.61 | 0.11 | -0.11 | 0.13 | 0.71 | 1.57 | 0.91 | 0.26 | 0.23 | 0.22 | 1.917 | 0.277 | 29.50 | 10.8 |
| 10.6 | 3.60 | 3.77 | 3.69 | 0.23 | -0.09 | 0.17 | 1.23 | 2.08 | 1.38 | 0.35 | 0.20 | 0.33 | 1.961 | 0.399 | 42.81 | 12.2 |
| 10.7 | 3.76 | 3.55 | 3.70 | 0.10 | -0.09 | 0.07 | 1.11 | 1.75 | 1.23 | 0.48 | 0.21 | 0.31 | 1.947 | 0.350 | 38.00 | 11.8 |
| 10.8 | 3.65 | 3.53 | 3.79 | -0.01 | -0.08 | -0.03 | 1.52 | 1.65 | 1.53 | 0.36 | 0.22 | 0.36 | 1.955 | 0.401 | 43.90 | 12.2 |
| 10.9 | 3.69 | 3.85 | 3.78 | -0.02 | -0.10 | -0.11 | 1.56 | 1.81 | 1.53 | 0.52 | 0.33 | 0.37 | 1.986 | 0.412 | 45.51 | 12.8 |
| 11.0 | 3.27 | 3.39 | 3.37 | -0.32 | -0.17 | -0.32 | 1.63 | 2.15 | 1.51 | 0.47 | 0.25 | 0.38 | 1.887 | 0.467 | 52.08 | 12.2 |
| 11.1 | 3.24 | 3.07 | 3.59 | -0.40 | -0.18 | -0.41 | 1.55 | 1.93 | 1.59 | 0.31 | 0.25 | 0.20 | 1.872 | 0.451 | 50.75 | 11.8 |
| 11.2 | 3.62 | 3.60 | 3.91 | -0.18 | -0.12 | -0.30 | 1.55 | 1.74 | 1.69 | 0.18 | 0.21 | 0.04 | 1.971 | 0.421 | 47.80 | 12.5 |
| 11.3 | 3.34 | 3.54 | 3.65 | -0.28 | -0.23 | -0.28 | 1.79 | 1.88 | 1.78 | 0.18 | 0.35 | 0.14 | 1.931 | 0.471 | 53.90 | 12.6 |
| 11.4 | 3.21 | 3.38 | 3.58 | -0.20 | -0.32 | -0.44 | 1.68 | 2.02 | 2.00 | 0.05 | 0.19 | -0.07 | 1.907 | 0.499 | 57.66 | 12.4 |
| 11.5 | 3.40 | 3.99 | 3.76 | -0.10 | -0.37 | -0.07 | 1.95 | 2.43 | 2.34 | 0.19 | 0.23 | -0.19 | 2.007 | 0.558 | 65.03 | 14.2 |
| 11.6 | 3.17 | 3.42 | 3.51 | -0.18 | -0.32 | -0.07 | 1.81 | 2.53 | 2.12 | 0.19 | 0.08 | 0.04 | 1.919 | 0.561 | 65.91 | 13.2 |
| 11.7 | 3.32 | 3.16 | 3.42 | -0.32 | -0.35 | -0.12 | 1.93 | 2.90 | 2.45 | 0.20 | 0.01 | -0.01 | 1.923 | 0.630 | 74.75 | 14.1 |
| 11.8 | 3.13 | 2.87 | 3.16 | -0.16 | -0.22 | -0.14 | 2.03 | 2.51 | 2.24 | 0.00 | 0.10 | 0.03 | 1.851 | 0.610 | 72.93 | 13.0 |
| 11.9 | 3.29 | 2.81 | 3.54 | -0.21 | -0.39 | -0.20 | 2.06 | 2.52 | 2.29 | 0.06 | 0.13 | 0.07 | 1.893 | 0.605 | 72.98 | 13.5 |
| 12.0 | 3.12 | 2.94 | 3.24 | -0.13 | -0.40 | -0.29 | 2.09 | 2.47 | 2.63 | 0.14 | -0.03 | -0.02 | 1.873 | 0.641 | 77.94 | 13.6 |
| 12.1 | 2.92 | 2.88 | 3.00 | -0.19 | -0.22 | -0.25 | 2.16 | 2.62 | 2.54 | 0.17 | -0.16 | -0.09 | 1.837 | 0.665 | 81.54 | 13.5 |
| 12.2 | 3.15 | 2.72 | 3.17 | -0.23 | -0.17 | -0.17 | 1.87 | 2.36 | 2.56 | 0.14 | 0.15 | -0.10 | 1.842 | 0.615 | 76.00 | 13.0 |
| 12.3 | 3.05 | 2.82 | 2.76 | -0.31 | -0.49 | -0.15 | 2.35 | 2.63 | 2.58 | 0.18 | 0.23 | -0.15 | 1.829 | 0.688 | 85.77 | 14.0 |
| 12.4 | 2.95 | 2.56 | 2.86 | -0.21 | -0.40 | -0.09 | 2.67 | 2.76 | 2.78 | 0.10 | 0.04 | -0.14 | 1.830 | 0.747 | 93.94 | 14.7 |
| 12.5 | 2.95 | 2.63 | 2.92 | -0.29 | -0.48 | -0.06 | 2.38 | 2.60 | 2.79 | 0.06 | -0.02 | -0.08 | 1.826 | 0.709 | 89.82 | 14.1 |
| 12.6 | 2.95 | 2.54 | 2.52 | -0.31 | -0.57 | -0.03 | 2.66 | 2.92 | 3.09 | -0.01 | -0.04 | -0.10 | 1.817 | 0.795 | 101.59 | 15.4 |
| 12.7 | 2.74 | 2.35 | 2.35 | -0.27 | -0.49 | -0.11 | 2.65 | 2.73 | 2.76 | -0.10 | -0.27 | -0.15 | 1.755 | 0.773 | 99.53 | 14.3 |
| 12.8 | 2.89 | 2.45 | 2.56 | -0.21 | -0.45 | -0.11 | 2.86 | 2.69 | 3.01 | -0.07 | -0.40 | -0.08 | 1.805 | 0.791 | 102.55 | 15.0 |
| 12.9 | 2.60 | 2.32 | 2.15 | -0.24 | -0.21 | -0.10 | 3.04 | 2.80 | 2.94 | -0.10 | -0.32 | -0.09 | 1.748 | 0.837 | 109.48 | 15.3 |
| 13.0 | 2.01 | 2.09 | 1.74 | -0.13 | -0.23 | -0.08 | 2.91 | 2.56 | 2.67 | -0.14 | -0.20 | -0.06 | 1.625 | 0.835 | 110.04 | 14.4 |
| 13.1 | 2.14 | 2.37 | 2.11 | -0.10 | -0.24 | -0.08 | 2.82 | 2.60 | 2.57 | -0.09 | -0.18 | -0.20 | 1.683 | 0.791 | 105.01 | 13.9 |
| 13.2 | 2.13 | 2.41 | 2.29 | -0.06 | -0.40 | 0.07 | 2.72 | 2.85 | 2.45 | -0.01 | -0.18 | -0.11 | 1.701 | 0.786 | 105.17 | 14.1 |
| 13.3 | 1.88 | 1.97 | 2.01 | -0.25 | -0.43 | 0.13 | 2.82 | 2.96 | 2.68 | 0.00 | -0.37 | 0.03 | 1.641 | 0.859 | 115.77 | 15.0 |
| 13.4 | 1.73 | 1.93 | 2.01 | -0.19 | -0.27 | -0.04 | 2.70 | 2.80 | 2.62 | -0.14 | -0.45 | 0.04 | 1.611 | 0.840 | 114.10 | 14.3 |
| 13.5 | 1.83 | 2.12 | 2.16 | -0.08 | -0.29 | 0.00 | 2.78 | 2.96 | 2.83 | -0.05 | -0.41 | 0.04 | 1.665 | 0.858 | 117.45 | 15.0 |
| 13.6 | 1.62 | 1.64 | 1.76 | -0.21 | -0.21 | -0.07 | 2.65 | 3.07 | 2.84 | 0.09 | -0.58 | 0.06 | 1.578 | 0.905 | 124.69 | 15.3 |
| 13.7 | 1.65 | 1.70 | 1.88 | -0.30 | -0.09 | -0.13 | 2.48 | 2.85 | 2.81 | -0.12 | -0.54 | 0.12 | 1.576 | 0.862 | 119.69 | 14.5 |
| 13.8 | 1.60 | 1.64 | 1.85 | -0.13 | -0.02 | -0.29 | 2.49 | 2.75 | 2.89 | -0.06 | -0.51 | -0.08 | 1.564 | 0.866 | 121.14 | 14.5 |
| 13.9 | 1.49 | 1.52 | 1.52 | -0.13 | 0.00 | -0.19 | 2.63 | 2.98 | 2.94 | -0.04 | -0.51 | -0.16 | 1.539 | 0.927 | 130.53 | 15.6 |
| 14.0 | 1.43 | 1.51 | 1.54 | -0.16 | 0.13 | -0.16 | 2.38 | 2.76 | 2.90 | 0.02 | -0.58 | -0.13 | 1.511 | 0.887 | 125.89 | 14.7 |
| 14.1 | 1.56 | 1.52 | 1.32 | -0.24 | 0.24 | -0.21 | 2.36 | 2.73 | 2.74 | -0.14 | -0.41 | -0.18 | 1.494 | 0.874 | 124.89 | 14.5 |
| 14.2 | 1.27 | 1.42 | 1.13 | -0.13 | 0.20 | -0.18 | 2.33 | 2.83 | 2.69 | -0.08 | -0.40 | -0.20 | 1.446 | 0.905 | 130.24 | 15.0 |
| 14.3 | 1.27 | 1.17 | 0.98 | -0.17 | 0.29 | -0.02 | 2.51 | 3.09 | 2.74 | -0.12 | -0.34 | -0.31 | 1.440 | 0.965 | 139.85 | 16.3 |
| 14.4 | 1.19 | 0.89 | 0.89 | -0.23 | 0.31 | 0.07 | 2.43 | 3.07 | 2.73 | -0.06 | -0.33 | -0.28 | 1.398 | 0.981 | 143.23 | 16.7 |
| 14.5 | 1.08 | 0.82 | 0.91 | -0.21 | 0.21 | -0.02 | 2.43 | 2.75 | 2.46 | -0.17 | -0.25 | -0.15 | 1.350 | 0.942 | 138.49 | 15.8 |
| 14.6 | 0.93 | 0.77 | 0.78 | -0.07 | 0.30 | -0.03 | 2.12 | 2.45 | 2.22 | -0.20 | -0.27 | -0.15 | 1.273 | 0.890 | 131.70 | 14.6 |
| 14.7 | 0.93 | 0.67 | 0.81 | -0.13 | 0.36 | -0.05 | 2.01 | 2.52 | 2.19 | -0.11 | -0.16 | -0.19 | 1.262 | 0.889 | 132.40 | 14.7 |
| 14.8 | 0.96 | 0.57 | 0.80 | -0.13 | 0.26 | 0.01 | 1.85 | 2.30 | 2.00 | -0.17 | -0.07 | -0.19 | 1.218 | 0.842 | 126.24 | 13.5 |
| 14.9 | 1.08 | 0.56 | 0.84 | -0.13 | 0.24 | 0.01 | 1.83 | 2.16 | 2.02 | -0.14 | -0.08 | -0.18 | 1.223 | 0.819 | 123.63 | 13.0 |
| 15.0 | 1.07 | 0.53 | 0.80 | -0.10 | 0.16 | 0.15 | 1.98 | 2.07 | 1.98 | -0.20 | -0.08 | -0.24 | 1.217 | 0.826 | 125.65 | 13.2 |
| 15.1 | 0.98 | 0.63 | 0.91 | -0.08 | 0.19 | 0.09 | 1.97 | 2.05 | 1.92 | -0.28 | -0.12 | -0.11 | 1.222 | 0.809 | 123.86 | 12.7 |
| 15.2 | 0.98 | 0.66 | 0.92 | 0.02 | 0.21 | 0.09 | 1.82 | 1.89 | 1.89 | -0.13 | -0.13 | -0.10 | 1.205 | 0.774 | 119.26 | 11.9 |
| 15.3 | 0.93 | 0.62 | 0.89 | -0.08 | 0.26 | 0.13 | 1.82 | 1.89 | 1.88 | -0.14 | -0.10 | -0.05 | 1.193 | 0.780 | 121.03 | 12.2 |
| 15.4 | 1.06 | 0.75 | 1.01 | -0.11 | 0.26 | 0.06 | 1.68 | 1.77 | 1.75 | -0.14 | -0.04 | -0.02 | 1.207 | 0.717 | 111.92 | 10.6 |
| 15.5 | 1.07 | 0.79 | 1.01 | -0.12 | 0.24 | 0.04 | 1.64 | 1.80 | 1.75 | -0.20 | 0.00 | -0.02 | 1.211 | 0.715 | 112.28 | 10.5 |
| 15.6 | 1.06 | 0.65 | 0.95 | -0.06 | 0.23 | 0.01 | 1.64 | 1.83 | 1.89 | -0.25 | 0.00 | -0.02 | 1.200 | 0.744 | 117.60 | 11.1 |
| 15.7 | 1.13 | 0.67 | 0.81 | 0.05 | 0.21 | 0.00 | 1.63 | 1.69 | 1.79 | -0.29 | 0.05 | -0.08 | 1.178 | 0.722 | 114.94 | 10.6 |
| 15.8 | 1.10 | 0.68 | 0.85 | 0.07 | 0.20 | 0.02 | 1.65 | 1.61 | 1.61 | -0.17 | 0.02 | -0.08 | 1.166 | 0.696 | 111.52 | 10.1 |
| 15.9 | 0.99 | 0.63 | 0.83 | 0.09 | 0.17 | 0.02 | 1.64 | 1.47 | 1.58 | -0.14 | 0.07 | -0.12 | 1.136 | 0.690 | 111.12 | 9.9 |
| 16.0 | 1.11 | 0.84 | 0.97 | 0.02 | 0.15 | 0.05 | 1.67 | 1.57 | 1.56 | -0.15 | 0.09 | -0.11 | 1.193 | 0.671 | 108.80 | 9.3 |
| 16.1 | 1.01 | 0.74 | 0.99 | 0.05 | 0.10 | 0.04 | 1.51 | 1.42 | 1.41 | -0.11 | 0.08 | -0.07 | 1.145 | 0.631 | 102.98 | 8.4 |
| 16.2 | 1.10 | 0.87 | 1.11 | 0.08 | 0.09 | 0.03 | 1.61 | 1.39 | 1.52 | -0.12 | 0.09 | -0.09 | 1.193 | 0.632 | 103.75 | 8.4 |
| 16.3 | 1.02 | 0.85 | 1.08 | 0.08 | 0.05 | 0.05 | 1.55 | 1.48 | 1.61 | -0.09 | 0.09 | -0.13 | 1.187 | 0.653 | 107.89 | 8.9 |
| 16.4 | 1.00 | 0.81 | 0.97 | 0.06 | -0.02 | 0.11 | 1.55 | 1.41 | 1.56 | -0.10 | 0.07 | -0.12 | 1.160 | 0.649 | 107.88 | 8.8 |
| 16.5 | 1.03 | 0.91 | 1.07 | 0.01 | 0.03 | 0.13 | 1.55 | 1.45 | 1.59 | -0.07 | -0.03 | -0.09 | 1.191 | 0.643 | 107.55 | 8.7 |
| 16.6 | 0.90 | 0.76 | 1.01 | 0.07 | 0.02 | 0.13 | 1.46 | 1.38 | 1.58 | -0.11 | 0.06 | -0.04 | 1.142 | 0.645 | 108.50 | 8.8 |
| 16.7 | 1.03 | 0.92 | 1.05 | 0.09 | -0.02 | 0.04 | 1.41 | 1.40 | 1.65 | -0.10 | -0.01 | -0.01 | 1.181 | 0.628 | 106.33 | 8.3 |
| 16.8 | 0.98 | 0.83 | 0.81 | 0.09 | -0.02 | 0.10 | 1.40 | 1.34 | 1.56 | -0.08 | -0.04 | -0.08 | 1.130 | 0.635 | 108.12 | 8.6 |
| 16.9 | 1.04 | 0.93 | 0.95 | 0.11 | 0.04 | 0.10 | 1.34 | 1.27 | 1.41 | 0.00 | -0.05 | -0.07 | 1.148 | 0.584 | 100.06 | 7.4 |
| 17.0 | 1.00 | 0.88 | 0.92 | 0.03 | 0.02 | 0.14 | 1.39 | 1.33 | 1.48 | -0.02 | -0.06 | -0.08 | 1.144 | 0.611 | 105.27 | 8.0 |
| 17.1 | 1.12 | 1.03 | 1.03 | 0.03 | 0.06 | 0.15 | 1.30 | 1.27 | 1.33 | -0.04 | -0.05 | -0.02 | 1.170 | 0.555 | 96.21 | 6.8 |
| 17.2 | 1.09 | 0.99 | 1.07 | 0.02 | 0.06 | 0.12 | 1.35 | 1.31 | 1.38 | -0.04 | -0.04 | -0.01 | 1.174 | 0.574 | 100.03 | 7.2 |
| 17.3 | 1.07 | 0.95 | 1.10 | 0.06 | 0.07 | 0.13 | 1.35 | 1.31 | 1.43 | -0.03 | -0.06 | 0.01 | 1.174 | 0.581 | 101.85 | 7.4 |
| 17.4 | 1.07 | 0.91 | 1.04 | 0.00 | 0.05 | 0.09 | 1.33 | 1.23 | 1.52 | -0.01 | -0.06 | 0.05 | 1.162 | 0.585 | 103.11 | 7.4 |
| 17.5 | 1.10 | 1.02 | 1.03 | -0.02 | 0.10 | 0.06 | 1.29 | 1.17 | 1.33 | -0.03 | -0.07 | 0.02 | 1.162 | 0.546 | 96.78 | 6.6 |
| 18.0 | 1.13 | 1.21 | 1.01 | 0.03 | 0.12 | 0.14 | 1.44 | 1.31 | 1.62 | -0.10 | 0.00 | 0.05 | 1.215 | 0.600 | 109.38 | 7.8 |
| 18.5 | 1.24 | 1.24 | 1.10 | 0.05 | 0.11 | 0.10 | 1.37 | 1.42 | 1.43 | 0.00 | 0.03 | 0.06 | 1.233 | 0.571 | 107.00 | 7.2 |
| 19.0 | 1.13 | 1.30 | 1.05 | 0.06 | 0.02 | 0.08 | 1.37 | 1.43 | 1.42 | 0.00 | 0.07 | 0.09 | 1.221 | 0.576 | 110.87 | 7.3 |
| 19.5 | 1.14 | 1.06 | 0.91 | 0.03 | -0.01 | -0.01 | 1.41 | 1.61 | 1.48 | -0.01 | -0.01 | 0.06 | 1.196 | 0.627 | 123.94 | 8.3 |
| 20.0 | 1.01 | 0.90 | 0.82 | -0.02 | 0.01 | -0.03 | 1.47 | 1.54 | 1.42 | 0.06 | 0.01 | 0.06 | 1.150 | 0.642 | 130.24 | 8.7 |
| 20.5 | 1.03 | 0.84 | 0.83 | -0.05 | 0.03 | -0.04 | 1.39 | 1.48 | 1.45 | 0.05 | 0.06 | 0.04 | 1.140 | 0.632 | 131.35 | 8.5 |
| 21.0 | 0.86 | 0.85 | 0.78 | 0.02 | 0.01 | -0.01 | 1.39 | 1.56 | 1.37 | 0.00 | 0.02 | -0.01 | 1.116 | 0.644 | 137.11 | 8.8 |
| 21.5 | 0.90 | 0.61 | 0.61 | -0.02 | 0.01 | -0.05 | 1.34 | 1.40 | 1.29 | -0.03 | 0.01 | 0.02 | 1.054 | 0.637 | 138.90 | 9.0 |
| 22.0 | 0.76 | 0.52 | 0.65 | 0.04 | 0.04 | 0.01 | 1.44 | 1.39 | 1.21 | -0.08 | 0.02 | -0.06 | 1.034 | 0.652 | 145.38 | 9.4 |
| 22.5 | 0.80 | 0.52 | 0.70 | 0.05 | -0.02 | 0.04 | 1.41 | 1.25 | 1.21 | -0.02 | 0.00 | -0.02 | 1.031 | 0.626 | 142.79 | 8.8 |
| 23.0 | 0.67 | 0.47 | 0.73 | 0.06 | 0.00 | 0.01 | 1.39 | 1.29 | 1.20 | 0.03 | -0.01 | 0.00 | 1.015 | 0.639 | 148.99 | 9.3 |
| 23.5 | 0.46 | 0.39 | 0.51 | 0.05 | 0.04 | 0.04 | 1.31 | 1.21 | 1.21 | 0.04 | 0.05 | -0.01 | 0.942 | 0.658 | 156.81 | 10.4 |
| 24.0 | 0.42 | 0.45 | 0.52 | 0.01 | 0.02 | 0.01 | 1.13 | 1.07 | 1.16 | 0.03 | 0.06 | -0.03 | 0.914 | 0.611 | 148.70 | 9.5 |
| 24.5 | 0.39 | 0.38 | 0.42 | 0.00 | -0.05 | 0.05 | 1.09 | 1.12 | 1.12 | -0.02 | 0.04 | 0.03 | 0.887 | 0.625 | 155.19 | 10.2 |
| 25.0 | 0.48 | 0.41 | 0.43 | 0.00 | 0.01 | 0.02 | 0.93 | 0.94 | 0.99 | 0.04 | 0.00 | 0.02 | 0.863 | 0.553 | 140.04 | 8.6 |

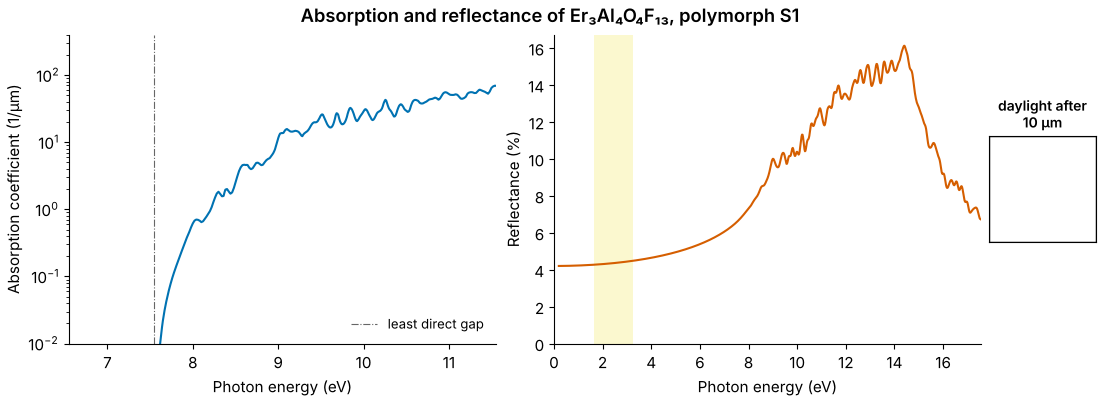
The absorption coefficient of the mean permittivity (left), and the reflectance face on as a mean over polarisations, smoothed by 0.05 eV (middle), moved up by 1.24 eV to HSE06's gap. Yellow marks the visible range. The square is the colour of daylight after 10 µm of the crystal, with no loss to reflection.

Daylight that has passed 10 µm of the crystal has the CIELAB coordinates L* 100, a* 0, b* 0, which is colourless. With no shift it has L* 100, a* 0, b* 0, which is colourless. Daylight and the eye are the CIE's standards, D65 and the observer of 1931.

These are the most prominent peaks of the mean ε₂ between bands below 18 eV, after smoothing by 0.1 eV. The shares are those of the transitions within 0.25 eV of each, by the shells on which they start and end.

| Energy (eV) | ε₂ | Largest shares |
| --- | --- | --- |
| 12.90 | 2.81 | F p → Er d 50% and O p → Er d 12% |

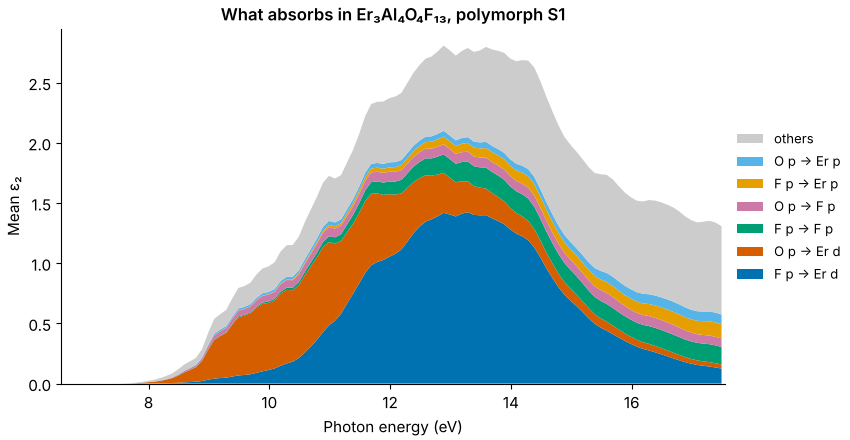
The mean ε₂, moved up by 1.24 eV to HSE06's gap, smoothed by 0.1 eV and split by the shells on which its transitions start and end. The shares are those at the coarser mesh's points, by the states' weights in the atoms' spheres.

#### Energy loss and films

A fast electron loses energy in proportion to −Im(1/ε), which peaks at a plasmon, where ε₁ passes through zero. A peak at which ε₁ stays far from zero comes from transitions between bands, and the main plasmon can lie above the range shown. Local fields, which are left out, move such peaks, and transitions above 30 eV count here only by their static part. The curve is highest near the end of its range, and isn't reliable there, since local fields can damp such a rise strongly and the calculated bands are running out.

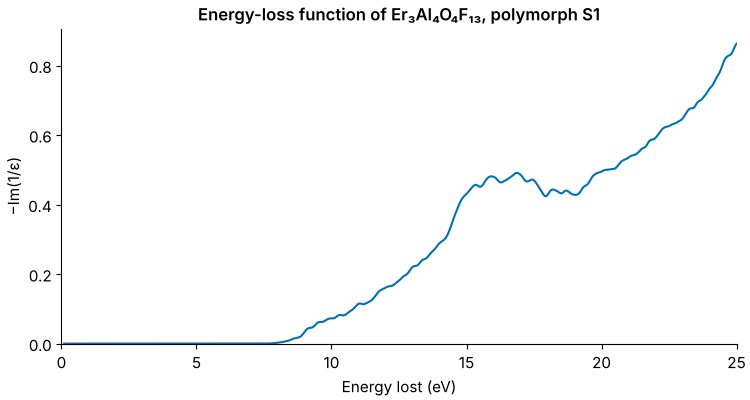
The loss function of the mean permittivity, as fast electrons would see it at small angles, moved up by 1.24 eV to HSE06's gap, smoothed by 0.1 eV.

A free-standing film of thickness d passes the share |(1 − r²) e^(iδ) / (1 − r² e^(2iδ))|² of the light, with r = (√ε − 1)/(√ε + 1) and δ = 2π √ε d/λ. The table gives it in %, for the mean permittivity.

| Wavelength (nm) | 50 nm | 200 nm | 1000 nm |
| --- | --- | --- | --- |
| 193 | 94.5 | 82.8 | 92.6 |
| 248 | 84.6 | 82.2 | 86.3 |
| 355 | 84.0 | 90.2 | 87.6 |
| 405 | 85.6 | 83.7 | 84.5 |
| 486 | 88.2 | 90.9 | 89.3 |
| 589 | 91.0 | 99.8 | 95.1 |
| 656 | 92.3 | 99.1 | 86.8 |
| 1064 | 96.6 | 85.1 | 96.5 |
| 1550 | 98.3 | 86.0 | 99.7 |
| 2500 | 99.3 | 92.0 | 93.4 |

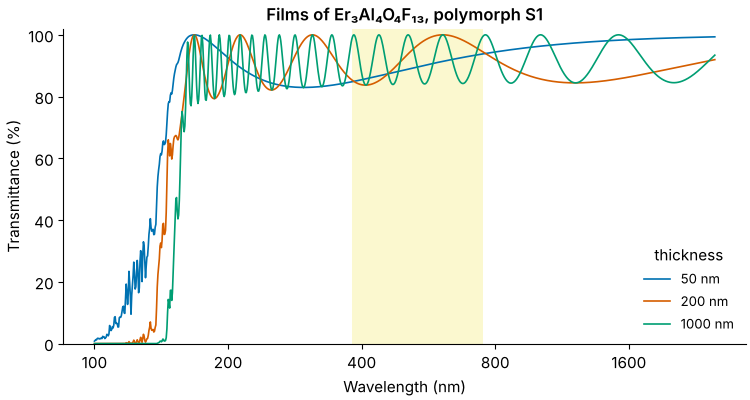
The transmittance of free-standing films of fine grains, with their interference fringes, moved up by 1.24 eV to HSE06's gap. Yellow marks the visible range.

#### Refractive index

Under the gap the principal indices are the roots of the tensor's eigenvalues, and the birefringence is the greatest less the least. The lattice's part, which lowers the index in the infrared, is left out.

| Wavelength (nm) | Least | Middle | Greatest | Mean | Birefringence |
| --- | --- | --- | --- | --- | --- |
| 193 | 1.597 | 1.623 | 1.646 | 1.622 | 0.050 |
| 248 | 1.551 | 1.573 | 1.591 | 1.572 | 0.040 |
| 355 | 1.522 | 1.542 | 1.558 | 1.541 | 0.035 |
| 405 | 1.517 | 1.536 | 1.551 | 1.534 | 0.034 |
| 486 | 1.511 | 1.530 | 1.545 | 1.528 | 0.033 |
| 589 | 1.507 | 1.525 | 1.540 | 1.524 | 0.033 |
| 656 | 1.506 | 1.524 | 1.538 | 1.522 | 0.033 |
| 1064 | 1.502 | 1.519 | 1.533 | 1.518 | 0.032 |
| 1550 | 1.500 | 1.518 | 1.532 | 1.517 | 0.032 |
| 2500 | 1.500 | 1.517 | 1.531 | 1.516 | 0.032 |
| 5000 | 1.499 | 1.517 | 1.531 | 1.516 | 0.032 |

The Abbe number is (n₅₈₉ − 1)/(n₄₈₆ − n₆₅₆) = 0.5242/0.00596 = 88. Infrared phonons and excitons, which are missing, would both lower it.

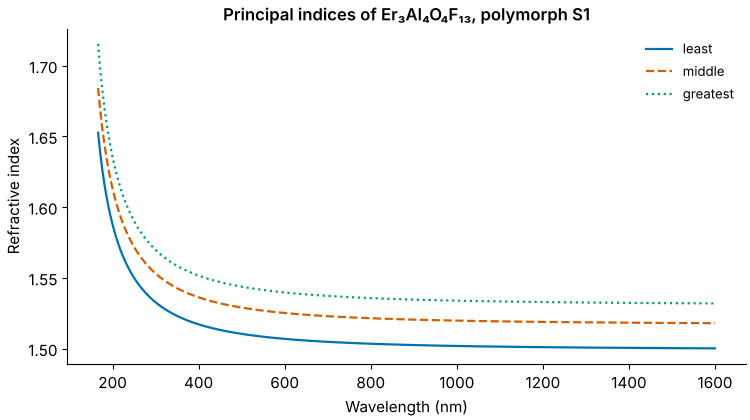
The three principal refractive indices where the crystal doesn't absorb by direct transitions, moved up by 1.24 eV to HSE06's gap. The lattice's part is left out.

Up to 5.66 eV the mean permittivity fits Sellmeier's form n² = 1.4580 + 0.8391 λ²/(λ² − 0.01055), with λ in µm, and misses by 7.0e-05 as a root mean square. From it come the group index, n − λ dn/dλ, and the dispersion of the group velocity, λ³/(2πc²) d²n/dλ². The lattice's part, which turns the dispersion negative in the infrared, is left out.

| Wavelength (nm) | Index | Group index | Dispersion (fs²/mm) |
| --- | --- | --- | --- |
| 248 | 1.572 | 1.705 | 219 |
| 355 | 1.541 | 1.595 | 114 |
| 405 | 1.535 | 1.575 | 94 |
| 486 | 1.528 | 1.555 | 73 |
| 589 | 1.524 | 1.542 | 58 |
| 656 | 1.523 | 1.537 | 51 |
| 1064 | 1.518 | 1.523 | 30 |
| 1550 | 1.517 | 1.519 | 20 |
| 2500 | 1.516 | 1.517 | 12 |

#### Excitons

The gap is indirect, so this is the exciton between the two band edges, and not the one that light makes directly. The band structure's run gave the edges' curvatures along x, y and z, as inverse masses in units of the free electron's: 0.315, 0.063, 0.126 for holes and 1.701, 1.680, 1.638 for electrons. Their means are 0.168 and 1.673, so the reduced mass is μ = 1/(0.168 + 1.673) = 0.543. With the electronic permittivity ε = 2.30, the hydrogen model binds an exciton by 13.606 eV × μ/ε² = 1401 meV, at a radius of 0.529 Å × ε/μ = 2.2 Å. That radius is under 8 Å, the least at which the model is trusted here, so the number only says that the exciton is tightly bound.

#### Error bars

Each value was found again from the coarser mesh's spectrum, and with the gap raised by its own error bar. Its error bar is the root of the sum of the two changes' squares. That covers the sampling of the Brillouin zone alone. The last column has each value with r²SCAN+rVV10's own gap, and so shows how much it hangs on the functional. Neither covers excitons, local fields or the lattice's motion.

|  | Finer mesh | Coarser mesh | Gap raised by its error bar | ± | With no shift |
| --- | --- | --- | --- | --- | --- |
| Mean electronic permittivity after the shift | 2.297 | 2.297 | 2.297 | 0.000 | 2.406 |
| Least principal permittivity | 2.247 | 2.247 | 2.247 | 0.000 | 2.349 |
| Greatest principal permittivity | 2.343 | 2.343 | 2.343 | 0.000 | 2.459 |
| Mean index at 589 nm | 1.5242 | 1.5241 | 1.5243 | 0.0001 | 1.5627 |
| Birefringence at 589 nm without local fields | 0.0329 | 0.0328 | 0.0328 | 0.0000 | 0.0371 |
| Abbe number | 88.0 | 88.0 | 88.1 | 0.1 | 69.8 |
| Energy at which absorption first reaches 1 per µm (eV) | 8.209 | 8.222 | 8.213 | 0.014 | 6.994 |
| Absorption 0.5 eV above the least direct gap (1/µm) | 0.70 | 0.68 | 0.70 | 0.02 | 0.59 |
| Absorption 1 eV above the least direct gap (1/µm) | 3.91 | 3.06 | 3.92 | 0.85 | 3.33 |
| Reflectance at 589 nm (%) | 4.31 | 4.31 | 4.31 | 0.00 | 4.82 |

The error bar of HSE06's gaps is the 0.0032 eV between its two meshes, and covers the mesh alone.

#### Limits

The shift rests on HSE06. Another hybrid can give another gap, which the error bars don't cover.

The exciton's radius is too small for the hydrogen model, so its binding is only a rough size.

Local fields differ between the axes, so they can change the birefringence by far more than its error bar here. A self-consistent response to a field includes them, and this spectrum doesn't.

Further known sources of error: the limited number of empty bands.

## The gap against temperature of Er3Al4O4F13 in polymorph S1

Structure: S1 (P1), 24 atoms

Atoms move even at 0 K, and that moves the band edges. The shift is found here by freezing the motion. In a supercell every phonon is given its root mean square amplitude at a temperature, with a random sign, and DFT gives the levels of that one arrangement. Each pattern of signs is calculated forward and reversed, which cancels every term that is odd in the displacements, and several patterns show how much is left of the cross terms between modes. The same signs serve at every temperature. Freezing the atoms is sound between levels that lie far more than a phonon's energy apart, and is rough for closer ones.

The levels are from VASP with r²SCAN+rVV10 at a cutoff of 500 eV. The density is summed at the one wave vector (¼, ¼, ¼) of the supercell, which can split degenerate levels a little, and the wave vectors of the band edges are added with no weight. The weighted point alone sets the Fermi level, so the occupations that VASP prints at the others mean nothing, and the edges are found by counting bands. Only differences from the same supercell at rest are used. A single edge's shift is measured from the cell's mean electrostatic potential, and only the gap's is free of that reference.

### The supercells and their phonons

A displaced supercell samples only the phonons whose waves fit it, so it should be wide in every direction. Among the multiples of the cell of its size, the roundest was taken, and a smaller one to show how much the size matters.

| Supercell | Atoms | Rows, in the cell's vectors | Lengths (Å) | Volume (Å³) |
| --- | --- | --- | --- | --- |
| Main | 96 | 1 1 −1; 1 0 1; 2 −1 0 | 10.09, 10.66, 11.67 | 1066 |
| Small | 48 | −1 0 1; 1 −1 0; 1 1 0 | 8.32, 8.46, 8.75 | 533 |

The phonons come from PET-MAD, a potential learned from r²SCAN, which is the one meant here unless another is named, by displacements of 0.02 Å at DFT's lattice. Its atoms were first relaxed, and moved by at most 0.155 Å. The modes are then laid on DFT's own positions. The main supercell has 285 modes besides the translations, all real. Their frequencies in THz are:

```
1.70 1.73 1.73 1.92 2.11 2.18 2.18 2.21 2.38 2.38 2.53 2.63 2.65 2.66 2.66 2.79
2.79 2.83 2.99 3.01 3.01 3.07 3.07 3.07 3.30 3.42 3.47 3.47 3.62 3.66 3.66 3.66
3.77 3.96 3.96 3.98 4.16 4.20 4.28 4.30 4.30 4.36 4.43 4.49 4.49 4.55 4.70 4.71
4.71 4.76 4.89 4.89 4.95 5.04 5.07 5.07 5.19 5.23 5.29 5.29 5.36 5.43 5.43 5.50
5.53 5.62 5.62 5.77 5.79 5.89 5.90 5.93 5.93 5.96 5.96 6.20 6.30 6.31 6.31 6.34
6.38 6.42 6.47 6.54 6.54 6.62 6.66 6.66 6.68 6.70 6.84 6.84 6.93 6.95 6.99 6.99
7.00 7.11 7.18 7.36 7.36 7.44 7.44 7.50 7.52 7.74 7.74 7.83 7.85 7.91 7.96 7.97
7.97 8.11 8.17 8.17 8.30 8.30 8.34 8.44 8.47 8.47 8.54 8.58 8.63 8.68 8.79 8.79
8.83 8.92 8.92 9.05 9.06 9.11 9.16 9.16 9.20 9.27 9.42 9.45 9.45 9.52 9.61 9.61
9.63 9.77 9.86 9.90 9.99 9.99 10.10 10.10 10.13 10.42 10.42 10.44 10.56 10.59 10.59 10.76
10.79 10.87 10.96 11.08 11.12 11.12 11.24 11.27 11.28 11.28 11.38 11.39 11.39 11.45 11.45 11.71
11.74 11.74 11.80 11.85 11.86 12.02 12.04 12.16 12.16 12.16 12.22 12.22 12.31 12.33 12.38 12.43
12.45 12.45 12.70 12.70 12.77 12.92 12.92 12.99 13.08 13.14 13.14 13.14 13.23 13.33 13.35 13.35
13.42 13.48 13.57 13.57 13.60 13.70 13.80 13.80 13.87 13.97 14.12 14.12 14.16 14.37 14.56 14.56
14.62 14.82 15.02 15.13 15.13 15.53 15.69 15.80 15.80 15.97 16.02 16.04 16.04 16.51 16.51 16.52
16.81 16.96 16.99 16.99 17.03 18.02 18.03 18.18 18.18 18.40 18.40 18.42 18.50 18.69 18.71 18.76
18.76 18.91 18.91 19.08 19.09 19.49 19.50 19.73 19.73 20.62 20.62 20.67 20.79 22.63 22.78 22.78
22.85 23.86 23.89 23.89 23.93 24.19 24.23 24.31 24.31 24.57 24.59 24.67 24.67
```

A mode of angular frequency ω has the mean square amplitude σ² = (ħ/2ω) coth(ħω/2kT), in coordinates weighted by the square root of the mass. Summed over the modes, that gives each element's root mean square displacement along one axis, in pm:

| T (K) | O | F | Al | Er |
| --- | --- | --- | --- | --- |
| 0 | 5.3 | 5.9 | 4.3 | 3.0 |
| 75 | 5.4 | 6.2 | 4.5 | 3.6 |
| 150 | 6.0 | 7.0 | 5.0 | 4.7 |
| 300 | 7.3 | 9.0 | 6.2 | 6.4 |
| 600 | 9.8 | 12.3 | 8.4 | 9.0 |

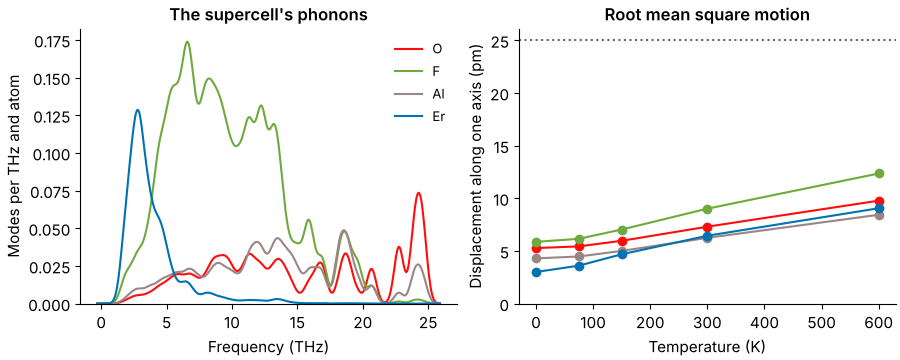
The phonons from which the supercell of 96 atoms is displaced, divided among the elements by their shares of each mode's kinetic energy (left), and each element's harmonic motion (right). Temperatures at which any element passes the dotted line aren't used.

Harmonic motion is taken as a guide only up to 25 pm, and the supercells are displaced as at 0, 300 and 600 K.

### The main supercell, of 96 atoms

At rest its 616 electrons fill 308 bands. VASP's settings, its cycles and its levels round the gap were:

```
ENCUT = 500
EDIFF = 2.88e-05
NBANDS = 395
ISMEAR = 0
SIGMA = 0.02
METAGGA = R2SCAN
LUSE_VDW = True
BPARAM = 11.95
CPARAM = 0.0093
ISYM = -1
```

```
       N       E                     dE             d eps       ncg     rms          rms(c)
DAV:   1    -0.113216039623E+04   -0.11322E+04   -0.18185E+01  4545   0.177E+01    0.680E+00
DAV:   2    -0.113212163274E+04    0.38763E-01   -0.16453E+00  4590   0.468E+00    0.515E+00
DAV:   3    -0.113211484288E+04    0.67899E-02   -0.63987E-01  4530   0.299E+00    0.237E+00
DAV:   4    -0.113209387526E+04    0.20968E-01   -0.14401E-01  4590   0.183E+00    0.120E+00
DAV:   5    -0.113209259074E+04    0.12845E-02   -0.10719E-02  4650   0.393E-01    0.319E-01
DAV:   6    -0.113209248628E+04    0.10446E-03   -0.92528E-04  4635   0.107E-01    0.195E-01
DAV:   7    -0.113209247992E+04    0.63680E-05   -0.40839E-05  2205   0.447E-02    0.110E-01
DAV:   8    -0.113209254232E+04   -0.62400E-04   -0.11975E-04  2820   0.770E-02    0.292E-02
DAV:   9    -0.113209258825E+04   -0.45931E-04   -0.43061E-05  2160   0.499E-02    0.338E-02
DAV:  10    -0.113209259938E+04   -0.11136E-04   -0.31337E-05  2070   0.382E-02    0.201E-02
DAV:  11    -0.113209260362E+04   -0.42383E-05   -0.17456E-05  1980   0.355E-02    0.919E-03
DAV:  12    -0.113209260537E+04   -0.17465E-05   -0.13207E-05  1890   0.218E-02
   1 F= -.11320926E+04 E0= -.11320926E+04  d E =-.228345E-26
```

```
 k-point     2 :      -0.5000    0.0000   -0.5000
  band No.  band energies     occupation
    303       1.7672      2.00000
    304       1.8007      2.00000
    305       1.8164      2.00000
    306       1.9375      2.00000
    307       1.9375      2.00000
    308       2.1105      2.00000
    309       8.8459      0.00000
    310       8.8839      0.00000
    311       8.8839      0.00000
    312       8.9088      0.00000
    313       9.4007      0.00000
    314       9.4008      0.00000
 k-point     3 :       0.0000    0.0000    0.0000
  band No.  band energies     occupation
    303       1.7674      2.00000
    304       1.7700      2.00000
    305       1.7881      2.00000
    306       1.9587      2.00000
    307       1.9587      2.00000
    308       2.0914      2.00000
    309       8.4030      0.00000
    310       8.8864      0.00000
    311       8.8991      0.00000
    312       8.8992      0.00000
    313       9.0534      0.00000
    314       9.5263      0.00000
```

In the supercell's zone the valence edge lies at (−0.5, 0, −0.5), and the conduction edge at Γ. The gap at rest is 8.4030 − 2.1105 = 6.2925 eV, the energy is −1132.0926 eV, and the root mean square force 0.009 eV/Å.

Vibrations mix levels that are closer than a phonon's energy, which here reaches 102 meV. So each edge is followed as the mean of a group of levels, cut off at the widest spacing that starts within 100 meV of the edge and ends beyond 35 meV. That is one level for the valence edge, at 2.1105 eV, and one level for the conduction edge, at 8.4030 eV. Their separation at rest is 6.2925 eV, and its change is taken as the gap's shift.

#### Main supercell at 0 K

Pattern 1, forward: 12 cycles, energy −1128.7001 eV, root mean square force 0.748 eV/Å.

```
 k-point     2 :      -0.5000    0.0000   -0.5000
  band No.  band energies     occupation
    303       1.6682      2.00000
    304       1.7165      2.00000
    305       1.9449      2.00000
    306       2.0747      2.00000
    307       2.1367      2.00000
    308       2.2353      2.00000
    309       8.6685      0.00000
    310       8.8570      0.00000
    311       9.0239      0.00000
    312       9.0962      0.00000
    313       9.2649      0.00000
    314       9.2907      0.00000
 k-point     3 :       0.0000    0.0000    0.0000
  band No.  band energies     occupation
    303       1.6702      2.00000
    304       1.7100      2.00000
    305       1.9403      2.00000
    306       2.0703      2.00000
    307       2.1634      2.00000
    308       2.2155      2.00000
    309       8.3116      0.00000
    310       8.7275      0.00000
    311       8.9135      0.00000
    312       9.0578      0.00000
    313       9.2066      0.00000
    314       9.3930      0.00000
```

Pattern 1, reversed: 12 cycles, energy −1128.8236 eV, root mean square force 0.718 eV/Å.

```
 k-point     2 :      -0.5000    0.0000   -0.5000
  band No.  band energies     occupation
    303       1.9295      2.00000
    304       1.9593      2.00000
    305       2.1751      2.00000
    306       2.2189      2.00000
    307       2.3911      2.00000
    308       2.5846      2.00000
    309       8.6054      0.00000
    310       8.7268      0.00000
    311       8.8595      0.00000
    312       9.0244      0.00000
    313       9.1486      0.00000
    314       9.1951      0.00000
 k-point     3 :       0.0000    0.0000    0.0000
  band No.  band energies     occupation
    303       1.9331      2.00000
    304       1.9581      2.00000
    305       2.1647      2.00000
    306       2.2341      2.00000
    307       2.3882      2.00000
    308       2.5814      2.00000
    309       8.3143      0.00000
    310       8.6507      0.00000
    311       8.7651      0.00000
    312       8.9067      0.00000
    313       9.0765      0.00000
    314       9.2319      0.00000
```

Pattern 2, forward: 12 cycles, energy −1128.6612 eV, root mean square force 0.698 eV/Å.

```
 k-point     2 :      -0.5000    0.0000   -0.5000
  band No.  band energies     occupation
    303       1.9583      2.00000
    304       2.0453      2.00000
    305       2.0816      2.00000
    306       2.2090      2.00000
    307       2.2451      2.00000
    308       2.3451      2.00000
    309       8.2766      0.00000
    310       8.5616      0.00000
    311       8.7974      0.00000
    312       8.9479      0.00000
    313       9.0206      0.00000
    314       9.0355      0.00000
 k-point     3 :       0.0000    0.0000    0.0000
  band No.  band energies     occupation
    303       1.9698      2.00000
    304       2.0294      2.00000
    305       2.0731      2.00000
    306       2.2321      2.00000
    307       2.2404      2.00000
    308       2.3308      2.00000
    309       8.2513      0.00000
    310       8.3104      0.00000
    311       8.6528      0.00000
    312       8.8677      0.00000
    313       8.9941      0.00000
    314       9.0230      0.00000
```

Pattern 2, reversed: 12 cycles, energy −1128.6759 eV, root mean square force 0.743 eV/Å.

```
 k-point     2 :      -0.5000    0.0000   -0.5000
  band No.  band energies     occupation
    303       1.7460      2.00000
    304       1.7819      2.00000
    305       1.7978      2.00000
    306       1.9478      2.00000
    307       2.0353      2.00000
    308       2.2242      2.00000
    309       8.7933      0.00000
    310       8.8925      0.00000
    311       9.0395      0.00000
    312       9.1179      0.00000
    313       9.2750      0.00000
    314       9.3368      0.00000
 k-point     3 :       0.0000    0.0000    0.0000
  band No.  band energies     occupation
    303       1.7312      2.00000
    304       1.7642      2.00000
    305       1.8380      2.00000
    306       1.9590      2.00000
    307       2.0196      2.00000
    308       2.2214      2.00000
    309       8.3203      0.00000
    310       8.8751      0.00000
    311       8.9098      0.00000
    312       9.1864      0.00000
    313       9.2260      0.00000
    314       9.3579      0.00000
```

Pattern 3, forward: 12 cycles, energy −1128.7415 eV, root mean square force 0.701 eV/Å.

```
 k-point     2 :      -0.5000    0.0000   -0.5000
  band No.  band energies     occupation
    303       1.8839      2.00000
    304       1.9744      2.00000
    305       2.0165      2.00000
    306       2.2062      2.00000
    307       2.3849      2.00000
    308       2.4982      2.00000
    309       8.4431      0.00000
    310       8.5803      0.00000
    311       8.9489      0.00000
    312       9.1406      0.00000
    313       9.2365      0.00000
    314       9.2989      0.00000
 k-point     3 :       0.0000    0.0000    0.0000
  band No.  band energies     occupation
    303       1.9059      2.00000
    304       1.9475      2.00000
    305       2.0347      2.00000
    306       2.2061      2.00000
    307       2.3864      2.00000
    308       2.4970      2.00000
    309       8.2373      0.00000
    310       8.4964      0.00000
    311       8.7354      0.00000
    312       8.9834      0.00000
    313       9.3105      0.00000
    314       9.3490      0.00000
```

Pattern 3, reversed: 12 cycles, energy −1128.6103 eV, root mean square force 0.777 eV/Å.

```
 k-point     2 :      -0.5000    0.0000   -0.5000
  band No.  band energies     occupation
    303       1.8770      2.00000
    304       1.9928      2.00000
    305       2.0366      2.00000
    306       2.1552      2.00000
    307       2.2416      2.00000
    308       2.3860      2.00000
    309       8.4636      0.00000
    310       8.7313      0.00000
    311       8.9427      0.00000
    312       9.0657      0.00000
    313       9.1604      0.00000
    314       9.2147      0.00000
 k-point     3 :       0.0000    0.0000    0.0000
  band No.  band energies     occupation
    303       1.8806      2.00000
    304       1.9829      2.00000
    305       2.0330      2.00000
    306       2.1614      2.00000
    307       2.2439      2.00000
    308       2.3824      2.00000
    309       8.2701      0.00000
    310       8.5059      0.00000
    311       8.7876      0.00000
    312       9.0438      0.00000
    313       9.1074      0.00000
    314       9.2733      0.00000
```

| Pattern | Separation, forward (eV) | Reversed (eV) | Their mean (eV) | Less that at rest (meV) | Valence edge's shift (meV) | Conduction edge's shift (meV) |
| --- | --- | --- | --- | --- | --- | --- |
| 1 | 6.0763 | 5.7297 | 5.9030 | −389.5 | +299.5 | −90.0 |
| 2 | 5.9062 | 6.0961 | 6.0011 | −291.4 | +174.2 | −117.2 |
| 3 | 5.7391 | 5.8841 | 5.8116 | −480.9 | +331.6 | −149.3 |

The mean shift of the gap is −387.3 meV, with a standard error of 54.7 meV over the 3 patterns.

#### Main supercell at 300 K

Pattern 1, forward: 12 cycles, energy −1126.8668 eV, root mean square force 0.855 eV/Å.

```
 k-point     2 :      -0.5000    0.0000   -0.5000
  band No.  band energies     occupation
    303       1.6908      2.00000
    304       1.7044      2.00000
    305       2.0004      2.00000
    306       2.0539      2.00000
    307       2.1910      2.00000
    308       2.3994      2.00000
    309       8.6595      0.00000
    310       8.7841      0.00000
    311       8.9740      0.00000
    312       9.0439      0.00000
    313       9.1749      0.00000
    314       9.2387      0.00000
 k-point     3 :       0.0000    0.0000    0.0000
  band No.  band energies     occupation
    303       1.6834      2.00000
    304       1.7020      2.00000
    305       1.9976      2.00000
    306       2.0582      2.00000
    307       2.1926      2.00000
    308       2.3973      2.00000
    309       8.2474      0.00000
    310       8.7117      0.00000
    311       8.8466      0.00000
    312       9.0655      0.00000
    313       9.1758      0.00000
    314       9.3243      0.00000
```

Pattern 1, reversed: 12 cycles, energy −1127.0967 eV, root mean square force 0.797 eV/Å.

```
 k-point     2 :      -0.5000    0.0000   -0.5000
  band No.  band energies     occupation
    303       2.0001      2.00000
    304       2.0761      2.00000
    305       2.2249      2.00000
    306       2.3204      2.00000
    307       2.5243      2.00000
    308       2.8578      2.00000
    309       8.6079      0.00000
    310       8.7329      0.00000
    311       8.8417      0.00000
    312       8.9978      0.00000
    313       9.0765      0.00000
    314       9.1332      0.00000
 k-point     3 :       0.0000    0.0000    0.0000
  band No.  band energies     occupation
    303       2.0143      2.00000
    304       2.0810      2.00000
    305       2.2182      2.00000
    306       2.3302      2.00000
    307       2.5207      2.00000
    308       2.8567      2.00000
    309       8.2745      0.00000
    310       8.6584      0.00000
    311       8.7376      0.00000
    312       8.8953      0.00000
    313       9.0287      0.00000
    314       9.1732      0.00000
```

Pattern 2, forward: 12 cycles, energy −1126.6259 eV, root mean square force 0.813 eV/Å.

```
 k-point     2 :      -0.5000    0.0000   -0.5000
  band No.  band energies     occupation
    303       2.0513      2.00000
    304       2.1059      2.00000
    305       2.1579      2.00000
    306       2.2797      2.00000
    307       2.2987      2.00000
    308       2.3956      2.00000
    309       8.0883      0.00000
    310       8.4429      0.00000
    311       8.6637      0.00000
    312       8.8910      0.00000
    313       8.9127      0.00000
    314       9.0150      0.00000
 k-point     3 :       0.0000    0.0000    0.0000
  band No.  band energies     occupation
    303       2.0625      2.00000
    304       2.0916      2.00000
    305       2.1463      2.00000
    306       2.2898      2.00000
    307       2.3104      2.00000
    308       2.3787      2.00000
    309       8.0926      0.00000
    310       8.1797      0.00000
    311       8.5534      0.00000
    312       8.8061      0.00000
    313       8.8847      0.00000
    314       8.9655      0.00000
```

Pattern 2, reversed: 12 cycles, energy −1126.8335 eV, root mean square force 0.839 eV/Å.

```
 k-point     2 :      -0.5000    0.0000   -0.5000
  band No.  band energies     occupation
    303       1.7032      2.00000
    304       1.7665      2.00000
    305       1.8733      2.00000
    306       2.0073      2.00000
    307       2.1396      2.00000
    308       2.3575      2.00000
    309       8.6193      0.00000
    310       8.8639      0.00000
    311       8.9396      0.00000
    312       9.1200      0.00000
    313       9.2163      0.00000
    314       9.2644      0.00000
 k-point     3 :       0.0000    0.0000    0.0000
  band No.  band energies     occupation
    303       1.6991      2.00000
    304       1.7847      2.00000
    305       1.8663      2.00000
    306       2.0225      2.00000
    307       2.1281      2.00000
    308       2.3558      2.00000
    309       8.2240      0.00000
    310       8.7708      0.00000
    311       8.9002      0.00000
    312       9.0779      0.00000
    313       9.2182      0.00000
    314       9.2604      0.00000
```

Pattern 3, forward: 12 cycles, energy −1126.8538 eV, root mean square force 0.799 eV/Å.

```
 k-point     2 :      -0.5000    0.0000   -0.5000
  band No.  band energies     occupation
    303       2.0082      2.00000
    304       2.0621      2.00000
    305       2.1423      2.00000
    306       2.2745      2.00000
    307       2.5539      2.00000
    308       2.5905      2.00000
    309       8.3888      0.00000
    310       8.4449      0.00000
    311       8.9517      0.00000
    312       9.0356      0.00000
    313       9.2200      0.00000
    314       9.2802      0.00000
 k-point     3 :       0.0000    0.0000    0.0000
  band No.  band energies     occupation
    303       2.0175      2.00000
    304       2.0500      2.00000
    305       2.1543      2.00000
    306       2.2743      2.00000
    307       2.5570      2.00000
    308       2.5881      2.00000
    309       8.1697      0.00000
    310       8.4080      0.00000
    311       8.6323      0.00000
    312       8.9797      0.00000
    313       9.2502      0.00000
    314       9.3346      0.00000
```

Pattern 3, reversed: 12 cycles, energy −1126.7682 eV, root mean square force 0.873 eV/Å.

```
 k-point     2 :      -0.5000    0.0000   -0.5000
  band No.  band energies     occupation
    303       1.9259      2.00000
    304       2.0207      2.00000
    305       2.0996      2.00000
    306       2.3005      2.00000
    307       2.4084      2.00000
    308       2.4962      2.00000
    309       8.3721      0.00000
    310       8.5885      0.00000
    311       8.7673      0.00000
    312       8.9697      0.00000
    313       9.1425      0.00000
    314       9.2177      0.00000
 k-point     3 :       0.0000    0.0000    0.0000
  band No.  band energies     occupation
    303       1.9310      2.00000
    304       2.0120      2.00000
    305       2.0951      2.00000
    306       2.3036      2.00000
    307       2.4106      2.00000
    308       2.4945      2.00000
    309       8.1745      0.00000
    310       8.4228      0.00000
    311       8.6662      0.00000
    312       8.8574      0.00000
    313       9.1038      0.00000
    314       9.2691      0.00000
```

| Pattern | Separation, forward (eV) | Reversed (eV) | Their mean (eV) | Less that at rest (meV) | Valence edge's shift (meV) | Conduction edge's shift (meV) |
| --- | --- | --- | --- | --- | --- | --- |
| 1 | 5.8480 | 5.4167 | 5.6324 | −660.1 | +518.1 | −142.0 |
| 2 | 5.6970 | 5.8665 | 5.7817 | −510.8 | +266.0 | −244.7 |
| 3 | 5.5792 | 5.6783 | 5.6288 | −663.8 | +432.9 | −230.9 |

The mean shift of the gap is −611.6 meV, with a standard error of 50.4 meV over the 3 patterns.

#### Main supercell at 600 K

Pattern 1, forward: 12 cycles, energy −1123.0910 eV, root mean square force 1.103 eV/Å.

```
 k-point     2 :      -0.5000    0.0000   -0.5000
  band No.  band energies     occupation
    303       1.7125      2.00000
    304       1.7643      2.00000
    305       2.0780      2.00000
    306       2.0931      2.00000
    307       2.2589      2.00000
    308       2.6029      2.00000
    309       8.6049      0.00000
    310       8.7109      0.00000
    311       8.7694      0.00000
    312       9.0648      0.00000
    313       9.1284      0.00000
    314       9.1767      0.00000
 k-point     3 :       0.0000    0.0000    0.0000
  band No.  band energies     occupation
    303       1.7168      2.00000
    304       1.7714      2.00000
    305       2.0840      2.00000
    306       2.0909      2.00000
    307       2.2590      2.00000
    308       2.6036      2.00000
    309       8.1247      0.00000
    310       8.6484      0.00000
    311       8.7930      0.00000
    312       9.0738      0.00000
    313       9.1448      0.00000
    314       9.2004      0.00000
```

Pattern 1, reversed: 12 cycles, energy −1123.5587 eV, root mean square force 1.006 eV/Å.

```
 k-point     2 :      -0.5000    0.0000   -0.5000
  band No.  band energies     occupation
    303       2.1380      2.00000
    304       2.2974      2.00000
    305       2.3647      2.00000
    306       2.4675      2.00000
    307       2.7237      2.00000
    308       3.2494      2.00000
    309       8.5252      0.00000
    310       8.6709      0.00000
    311       8.7712      0.00000
    312       8.9506      0.00000
    313       8.9847      0.00000
    314       9.0107      0.00000
 k-point     3 :       0.0000    0.0000    0.0000
  band No.  band energies     occupation
    303       2.1505      2.00000
    304       2.3094      2.00000
    305       2.3571      2.00000
    306       2.4746      2.00000
    307       2.7210      2.00000
    308       3.2492      2.00000
    309       8.1764      0.00000
    310       8.5814      0.00000
    311       8.6663      0.00000
    312       8.8391      0.00000
    313       8.9834      0.00000
    314       9.0967      0.00000
```

Pattern 2, forward: 12 cycles, energy −1122.4462 eV, root mean square force 1.078 eV/Å.

```
 k-point     2 :      -0.5000    0.0000   -0.5000
  band No.  band energies     occupation
    303       2.1641      2.00000
    304       2.1898      2.00000
    305       2.2823      2.00000
    306       2.3892      2.00000
    307       2.4343      2.00000
    308       2.5127      2.00000
    309       7.7802      0.00000
    310       8.2767      0.00000
    311       8.4216      0.00000
    312       8.7259      0.00000
    313       8.8019      0.00000
    314       8.8793      0.00000
 k-point     3 :       0.0000    0.0000    0.0000
  band No.  band energies     occupation
    303       2.1678      2.00000
    304       2.1843      2.00000
    305       2.2706      2.00000
    306       2.3969      2.00000
    307       2.4430      2.00000
    308       2.5011      2.00000
    309       7.7749      0.00000
    310       8.0336      0.00000
    311       8.3950      0.00000
    312       8.5946      0.00000
    313       8.7602      0.00000
    314       8.8139      0.00000
```

Pattern 2, reversed: 12 cycles, energy −1123.1336 eV, root mean square force 1.070 eV/Å.

```
 k-point     2 :      -0.5000    0.0000   -0.5000
  band No.  band energies     occupation
    303       1.7182      2.00000
    304       1.7642      2.00000
    305       1.9685      2.00000
    306       2.1155      2.00000
    307       2.2570      2.00000
    308       2.5263      2.00000
    309       8.3484      0.00000
    310       8.8077      0.00000
    311       8.8941      0.00000
    312       9.0608      0.00000
    313       9.0932      0.00000
    314       9.1876      0.00000
 k-point     3 :       0.0000    0.0000    0.0000
  band No.  band energies     occupation
    303       1.7325      2.00000
    304       1.7620      2.00000
    305       1.9665      2.00000
    306       2.1276      2.00000
    307       2.2481      2.00000
    308       2.5253      2.00000
    309       8.0600      0.00000
    310       8.5982      0.00000
    311       8.8760      0.00000
    312       9.0039      0.00000
    313       9.1087      0.00000
    314       9.2006      0.00000
```

Pattern 3, forward: 12 cycles, energy −1123.0651 eV, root mean square force 1.024 eV/Å.

```
 k-point     2 :      -0.5000    0.0000   -0.5000
  band No.  band energies     occupation
    303       2.1710      2.00000
    304       2.2312      2.00000
    305       2.3731      2.00000
    306       2.4377      2.00000
    307       2.7483      2.00000
    308       2.8550      2.00000
    309       8.2297      0.00000
    310       8.2980      0.00000
    311       8.8160      0.00000
    312       8.9199      0.00000
    313       9.0225      0.00000
    314       9.1548      0.00000
 k-point     3 :       0.0000    0.0000    0.0000
  band No.  band energies     occupation
    303       2.1600      2.00000
    304       2.2380      2.00000
    305       2.3782      2.00000
    306       2.4383      2.00000
    307       2.7493      2.00000
    308       2.8559      2.00000
    309       8.0289      0.00000
    310       8.2468      0.00000
    311       8.4912      0.00000
    312       8.9435      0.00000
    313       9.0377      0.00000
    314       9.1966      0.00000
```

Pattern 3, reversed: 12 cycles, energy −1122.9915 eV, root mean square force 1.113 eV/Å.

```
 k-point     2 :      -0.5000    0.0000   -0.5000
  band No.  band energies     occupation
    303       2.0632      2.00000
    304       2.0954      2.00000
    305       2.2403      2.00000
    306       2.4918      2.00000
    307       2.6384      2.00000
    308       2.6747      2.00000
    309       8.2489      0.00000
    310       8.4424      0.00000
    311       8.5345      0.00000
    312       8.7799      0.00000
    313       9.0807      0.00000
    314       9.0925      0.00000
 k-point     3 :       0.0000    0.0000    0.0000
  band No.  band energies     occupation
    303       2.0688      2.00000
    304       2.0899      2.00000
    305       2.2364      2.00000
    306       2.4912      2.00000
    307       2.6445      2.00000
    308       2.6721      2.00000
    309       8.0275      0.00000
    310       8.3006      0.00000
    311       8.5257      0.00000
    312       8.6474      0.00000
    313       9.0000      0.00000
    314       9.1417      0.00000
```

| Pattern | Separation, forward (eV) | Reversed (eV) | Their mean (eV) | Less that at rest (meV) | Valence edge's shift (meV) | Conduction edge's shift (meV) |
| --- | --- | --- | --- | --- | --- | --- |
| 1 | 5.5218 | 4.9270 | 5.2244 | −1068.1 | +815.6 | −252.5 |
| 2 | 5.2622 | 5.5337 | 5.3979 | −894.6 | +409.0 | −485.5 |
| 3 | 5.1739 | 5.3528 | 5.2633 | −1029.2 | +654.4 | −374.8 |

The mean shift of the gap is −997.3 meV, with a standard error of 52.6 meV over the 3 patterns.

### The small supercell, of 48 atoms

At rest its 308 electrons fill 154 bands. VASP's settings, its cycles and its levels round the gap were:

```
ENCUT = 500
EDIFF = 1.44e-05
NBANDS = 198
ISMEAR = 0
SIGMA = 0.02
METAGGA = R2SCAN
LUSE_VDW = True
BPARAM = 11.95
CPARAM = 0.0093
ISYM = -1
```

```
       N       E                     dE             d eps       ncg     rms          rms(c)
DAV:   1    -0.566175417347E+03   -0.56618E+03   -0.83081E+00  2295   0.170E+01    0.496E+00
DAV:   2    -0.566066857439E+03    0.10856E+00   -0.83392E-01  2385   0.491E+00    0.378E+00
DAV:   3    -0.566058269854E+03    0.85876E-02   -0.25046E-01  2445   0.232E+00    0.229E+00
DAV:   4    -0.566058244714E+03    0.25140E-04   -0.84950E-02  2385   0.163E+00    0.905E-01
DAV:   5    -0.566052941033E+03    0.53037E-02   -0.12352E-02  2385   0.553E-01    0.291E-01
DAV:   6    -0.566053192825E+03   -0.25179E-03   -0.33900E-03  2370   0.264E-01    0.127E-01
DAV:   7    -0.566053289548E+03   -0.96723E-04   -0.27177E-04  2340   0.945E-02    0.491E-02
DAV:   8    -0.566053259440E+03    0.30108E-04   -0.69733E-06  1035   0.324E-02    0.100E-02
DAV:   9    -0.566053265688E+03   -0.62481E-05   -0.39210E-06  1035   0.208E-02    0.865E-03
DAV:  10    -0.566053266655E+03   -0.96675E-06   -0.28286E-06   945   0.167E-02    0.353E-03
DAV:  11    -0.566053266943E+03   -0.28882E-06   -0.21529E-06   900   0.154E-02    0.247E-03
DAV:  12    -0.566053266380E+03    0.56390E-06   -0.17501E-06   900   0.127E-02
   1 F= -.56605327E+03 E0= -.56605327E+03  d E =-.307842E-50
```

```
 k-point     2 :       0.0000   -0.5000   -0.5000
  band No.  band energies     occupation
    149       1.4469      2.00000
    150       1.6594      2.00000
    151       1.7462      2.00000
    152       1.7685      2.00000
    153       1.7992      2.00000
    154       2.1083      2.00000
    155       8.8460      0.00000
    156       8.8862      0.00000
    157       9.4721      0.00000
    158       9.4794      0.00000
    159       9.5470      0.00000
    160       9.7085      0.00000
 k-point     3 :       0.0000    0.0000    0.0000
  band No.  band energies     occupation
    149       1.4851      2.00000
    150       1.6303      2.00000
    151       1.7410      2.00000
    152       1.7868      2.00000
    153       1.8148      2.00000
    154       2.0890      2.00000
    155       8.4019      0.00000
    156       8.9087      0.00000
    157       9.0527      0.00000
    158       9.5257      0.00000
    159       9.5983      0.00000
    160       9.6946      0.00000
```

In the supercell's zone the valence edge lies at (0, −0.5, −0.5), and the conduction edge at Γ. The gap at rest is 8.4019 − 2.1083 = 6.2936 eV, the energy is −566.0533 eV, and the root mean square force 0.010 eV/Å.

Vibrations mix levels that are closer than a phonon's energy, which here reaches 102 meV. So each edge is followed as the mean of a group of levels, cut off at the widest spacing that starts within 100 meV of the edge and ends beyond 35 meV. That is one level for the valence edge, at 2.1083 eV, and one level for the conduction edge, at 8.4019 eV. Their separation at rest is 6.2936 eV, and its change is taken as the gap's shift.

#### Small supercell at 300 K

Pattern 1, forward: 12 cycles, energy −563.5967 eV, root mean square force 0.784 eV/Å.

```
 k-point     2 :       0.0000   -0.5000   -0.5000
  band No.  band energies     occupation
    149       1.5316      2.00000
    150       1.6087      2.00000
    151       1.7577      2.00000
    152       1.8218      2.00000
    153       2.1704      2.00000
    154       2.3654      2.00000
    155       8.8130      0.00000
    156       8.9617      0.00000
    157       9.2236      0.00000
    158       9.2688      0.00000
    159       9.4653      0.00000
    160       9.5172      0.00000
 k-point     3 :       0.0000    0.0000    0.0000
  band No.  band energies     occupation
    149       1.5119      2.00000
    150       1.6268      2.00000
    151       1.7492      2.00000
    152       1.8335      2.00000
    153       2.1869      2.00000
    154       2.3393      2.00000
    155       8.2966      0.00000
    156       8.8668      0.00000
    157       9.1435      0.00000
    158       9.3034      0.00000
    159       9.3631      0.00000
    160       9.5119      0.00000
```

Pattern 1, reversed: 12 cycles, energy −563.4714 eV, root mean square force 0.824 eV/Å.

```
 k-point     2 :       0.0000   -0.5000   -0.5000
  band No.  band energies     occupation
    149       1.4815      2.00000
    150       1.5896      2.00000
    151       1.6976      2.00000
    152       1.7941      2.00000
    153       2.0454      2.00000
    154       2.3208      2.00000
    155       8.6762      0.00000
    156       8.9487      0.00000
    157       9.1190      0.00000
    158       9.4057      0.00000
    159       9.5445      0.00000
    160       9.5955      0.00000
 k-point     3 :       0.0000    0.0000    0.0000
  band No.  band energies     occupation
    149       1.4756      2.00000
    150       1.6111      2.00000
    151       1.7088      2.00000
    152       1.7970      2.00000
    153       2.0685      2.00000
    154       2.2954      2.00000
    155       8.2061      0.00000
    156       8.8867      0.00000
    157       9.0240      0.00000
    158       9.3688      0.00000
    159       9.5579      0.00000
    160       9.6471      0.00000
```

Pattern 2, forward: 12 cycles, energy −563.4358 eV, root mean square force 0.836 eV/Å.

```
 k-point     2 :       0.0000   -0.5000   -0.5000
  band No.  band energies     occupation
    149       1.6870      2.00000
    150       1.8101      2.00000
    151       1.8526      2.00000
    152       2.0169      2.00000
    153       2.2235      2.00000
    154       2.4748      2.00000
    155       8.3942      0.00000
    156       8.7032      0.00000
    157       9.3062      0.00000
    158       9.3447      0.00000
    159       9.4326      0.00000
    160       9.5489      0.00000
 k-point     3 :       0.0000    0.0000    0.0000
  band No.  band energies     occupation
    149       1.7181      2.00000
    150       1.7942      2.00000
    151       1.8533      2.00000
    152       2.0233      2.00000
    153       2.2235      2.00000
    154       2.4692      2.00000
    155       8.1592      0.00000
    156       8.6371      0.00000
    157       8.8362      0.00000
    158       9.3300      0.00000
    159       9.5558      0.00000
    160       9.5788      0.00000
```

Pattern 2, reversed: 12 cycles, energy −563.5696 eV, root mean square force 0.772 eV/Å.

```
 k-point     2 :       0.0000   -0.5000   -0.5000
  band No.  band energies     occupation
    149       1.3814      2.00000
    150       1.4362      2.00000
    151       1.5699      2.00000
    152       1.8563      2.00000
    153       1.8948      2.00000
    154       2.3333      1.99997
    155       8.9218      0.00000
    156       9.0704      0.00000
    157       9.2283      0.00000
    158       9.2952      0.00000
    159       9.4944      0.00000
    160       9.5228      0.00000
 k-point     3 :       0.0000    0.0000    0.0000
  band No.  band energies     occupation
    149       1.3810      2.00000
    150       1.4193      2.00000
    151       1.5651      2.00000
    152       1.8686      2.00000
    153       1.9029      2.00000
    154       2.3242      2.00000
    155       8.2014      0.00000
    156       9.0522      0.00000
    157       9.2568      0.00000
    158       9.3458      0.00000
    159       9.4382      0.00000
    160       9.4700      0.00000
```

| Pattern | Separation, forward (eV) | Reversed (eV) | Their mean (eV) | Less that at rest (meV) | Valence edge's shift (meV) | Conduction edge's shift (meV) |
| --- | --- | --- | --- | --- | --- | --- |
| 1 | 5.9312 | 5.8853 | 5.9082 | −385.4 | +234.8 | −150.6 |
| 2 | 5.6844 | 5.8681 | 5.7763 | −517.3 | +295.7 | −221.6 |

The mean shift of the gap is −451.4 meV, with a standard error of 66.0 meV over the 2 patterns.

### Wider groups of levels

Displacements also make the edge's levels repel those a little further out. That narrows the gap in the real crystal too, but a supercell holds only a few of those levels, and one that happens to lie close can push far too hard. In a flat band the outermost level is also just that of the site which the displacements favour most. The mean of a wider group, cut off at the widest spacing between 0.15 and 0.35 eV from the edge, has none of these effects among its own levels, real or not, though it keeps those with deeper ones, and may take in other bands that move differently. Its difference from the edge's own shift is counted as an error. In the main supercell the wide groups have 1 and 1 of the valence and conduction levels, whose means lie 6.2925 eV apart at rest. In the small supercell the wide groups have 1 and 1 of the valence and conduction levels, whose means lie 6.2936 eV apart at rest.

| Supercell | T (K) | Pattern | Separation, forward (eV) | Reversed (eV) | Their mean less that at rest (meV) |
| --- | --- | --- | --- | --- | --- |
| Main | 0 | 1 | 6.0763 | 5.7297 | −389.5 |
| Main | 0 | 2 | 5.9062 | 6.0961 | −291.4 |
| Main | 0 | 3 | 5.7391 | 5.8841 | −480.9 |
| Main | 300 | 1 | 5.8480 | 5.4167 | −660.1 |
| Main | 300 | 2 | 5.6970 | 5.8665 | −510.8 |
| Main | 300 | 3 | 5.5792 | 5.6783 | −663.8 |
| Main | 600 | 1 | 5.5218 | 4.9270 | −1068.1 |
| Main | 600 | 2 | 5.2622 | 5.5337 | −894.6 |
| Main | 600 | 3 | 5.1739 | 5.3528 | −1029.2 |
| Small | 300 | 1 | 5.9312 | 5.8853 | −385.4 |
| Small | 300 | 2 | 5.6844 | 5.8681 | −517.3 |

### The amplitudes against DFT's forces

The displaced supercells also test the amplitudes. DFT's forces F do the work W = −F·u against the displacements u, which for harmonic motion is twice the energy E above rest. So 2E − W/2 is the quadratic part of DFT's energy, which should equal the potential's harmonic energy, and W/2 − E is the quartic part.

| T (K) | Pattern | Potential's harmonic energy (eV) | E, mean of the pair (eV) | W, mean of the pair (eV) | Quadratic part (eV) | Quartic part (eV) |
| --- | --- | --- | --- | --- | --- | --- |
| 0 | 1 | 3.090 | 3.331 | 6.720 | 3.301 | 0.029 |
| 0 | 2 | 3.090 | 3.424 | 6.924 | 3.386 | 0.038 |
| 0 | 3 | 3.090 | 3.417 | 6.888 | 3.389 | 0.027 |
| 300 | 1 | 4.694 | 5.111 | 10.415 | 5.014 | 0.097 |
| 300 | 2 | 4.694 | 5.363 | 11.010 | 5.221 | 0.142 |
| 300 | 3 | 4.694 | 5.282 | 10.738 | 5.194 | 0.087 |
| 600 | 1 | 7.913 | 8.768 | 18.183 | 8.444 | 0.324 |
| 600 | 2 | 7.913 | 9.303 | 19.585 | 8.813 | 0.490 |
| 600 | 3 | 7.913 | 9.064 | 18.712 | 8.772 | 0.292 |

The mean work over twice the potential's mean harmonic energy is r = 1.108 at 0 K, r = 1.142 at 300 K and r = 1.190 at 600 K. A ratio above 1, from either part, means that DFT's own amplitudes would be smaller. Their squares, and with them the shift, go as 1/√r at 0 K and nearer to 1/r when warm.

### Polar waves longer than the supercell

A periodic supercell holds no wave longer than itself, and so misses the long-range field of those longitudinal optical phonons, which binds a free electron and a free hole. That part is added by Fröhlich's model, to lowest order, over a sphere of wave vectors with the volume of the supercell's zone. Its radius is q = (6π²/1066)^(1/3) = 0.3815 Å⁻¹. A phonon of energy ħω and strength s moves an edge of mass m into the gap by s (e²k/π) [(n + 1) arctan(q/k) + (n/2) ln|(q − k)/(q + k)|], where k = √(2mω/ħ), n is its Bose occupation and e² = 14.400 eV Å. The second term, for absorption, works against the first, so this part need not grow on warming. Its singularity at q = k is rounded off over a tenth of k.

The phonons and strengths are the poles of the inverse of the direction-averaged permittivity, from this structure's Born charges, modes at Γ and electronic permittivity, ε∞ = 2.490. Those three are taken from the calculation of the permittivity and Born charges, by perturbation theory and finite displacements. The strengths add up to 0.2918, which is 1/ε∞ less the inverse of the static permittivity. The bands' curvatures are second differences of VASP's r²SCAN levels in the relaxed structure, at each edge and 0.05 Å⁻¹ to either side of it:

| Inverse mass (1/mₑ) | Along x | Along y | Along z |
| --- | --- | --- | --- |
| Holes | 0.315 | 0.063 | 0.126 |
| Electrons | 1.701 | 1.680 | 1.638 |

The masses are the inverses of these, and are capped at 50 electron masses. An inverse mass under 0.1 means that the level moves by under 1 meV over that step, or the wrong way, so it shows little more than that the band is flat there. The formula is averaged over 400 directions d, along each of which the inverse mass is the sum of d²/m over x, y and z.

| Phonon (meV) | Strength s | Hole at 0 K (meV) | Electron at 0 K (meV) | Hole at 300 K (meV) | Electron at 300 K (meV) | Hole at 600 K (meV) | Electron at 600 K (meV) |
| --- | --- | --- | --- | --- | --- | --- | --- |
| 8.73 | 0.0055 | 3.9 | 1.4 | 10.9 | 4.6 | 19.1 | 8.4 |
| 11.04 | 0.0014 | 1.1 | 0.4 | 2.5 | 1.1 | 4.1 | 1.9 |
| 11.95 | 0.0010 | 0.8 | 0.3 | 1.7 | 0.8 | 2.8 | 1.3 |
| 13.45 | 0.0019 | 1.6 | 0.6 | 3.0 | 1.3 | 4.8 | 2.3 |
| 14.69 | 0.0028 | 2.4 | 0.9 | 4.2 | 2.0 | 6.7 | 3.4 |
| 15.69 | 0.0034 | 3.0 | 1.1 | 5.0 | 2.3 | 7.7 | 4.0 |
| 16.53 | 0.0005 | 0.5 | 0.2 | 0.8 | 0.4 | 1.2 | 0.6 |
| 18.00 | 0.0003 | 0.3 | 0.1 | 0.4 | 0.2 | 0.6 | 0.3 |
| 19.03 | 0.0038 | 3.5 | 1.4 | 5.2 | 2.5 | 7.5 | 4.1 |
| 20.95 | 0.0041 | 4.0 | 1.5 | 5.4 | 2.6 | 7.6 | 4.3 |
| 21.56 | 0.0009 | 0.9 | 0.3 | 1.1 | 0.6 | 1.6 | 0.9 |
| 23.03 | 0.0018 | 1.8 | 0.7 | 2.3 | 1.1 | 3.1 | 1.8 |
| 24.17 | 0.0025 | 2.5 | 1.0 | 3.1 | 1.6 | 4.1 | 2.5 |
| 24.84 | 0.0002 | 0.2 | 0.1 | 0.3 | 0.1 | 0.4 | 0.2 |
| 25.64 | 0.0071 | 7.2 | 2.9 | 8.7 | 4.4 | 11.1 | 6.8 |
| 27.03 | 0.0002 | 0.2 | 0.1 | 0.3 | 0.1 | 0.4 | 0.2 |
| 27.30 | 0.0009 | 0.9 | 0.4 | 1.1 | 0.5 | 1.3 | 0.8 |
| 27.59 | 0.0007 | 0.7 | 0.3 | 0.8 | 0.4 | 1.0 | 0.7 |
| 28.93 | 0.0046 | 4.9 | 2.0 | 5.6 | 2.9 | 6.7 | 4.3 |
| 29.38 | 0.0023 | 2.5 | 1.0 | 2.8 | 1.4 | 3.3 | 2.2 |
| 29.81 | 0.0019 | 2.0 | 0.8 | 2.2 | 1.1 | 2.6 | 1.7 |
| 32.21 | 0.0048 | 5.3 | 2.2 | 5.7 | 2.9 | 6.5 | 4.4 |
| 33.39 | 0.0098 | 10.8 | 4.5 | 11.4 | 5.9 | 12.7 | 8.7 |
| 34.31 | 0.0002 | 0.2 | 0.1 | 0.2 | 0.1 | 0.2 | 0.1 |
| 34.85 | 0.0108 | 12.1 | 5.1 | 12.6 | 6.6 | 13.7 | 9.6 |
| 36.02 | 0.0012 | 1.3 | 0.5 | 1.3 | 0.7 | 1.4 | 1.0 |
| 36.21 | 0.0008 | 0.9 | 0.4 | 0.9 | 0.5 | 1.0 | 0.7 |
| 36.90 | 0.0013 | 1.5 | 0.6 | 1.5 | 0.8 | 1.6 | 1.1 |
| 38.42 | 0.0010 | 1.1 | 0.5 | 1.2 | 0.6 | 1.2 | 0.9 |
| 38.83 | 0.0003 | 0.3 | 0.1 | 0.3 | 0.2 | 0.3 | 0.2 |
| 39.59 | 0.0034 | 3.9 | 1.7 | 3.9 | 2.0 | 3.9 | 2.9 |
| 41.22 | 0.0004 | 0.5 | 0.2 | 0.5 | 0.3 | 0.5 | 0.4 |
| 42.33 | 0.0044 | 5.1 | 2.2 | 5.1 | 2.7 | 5.0 | 3.7 |
| 43.69 | 0.0028 | 3.3 | 1.4 | 3.3 | 1.7 | 3.1 | 2.4 |
| 44.25 | 0.0017 | 2.0 | 0.9 | 1.9 | 1.0 | 1.9 | 1.4 |
| 45.66 | 0.0007 | 0.8 | 0.4 | 0.8 | 0.4 | 0.7 | 0.6 |
| 46.52 | 0.0007 | 0.9 | 0.4 | 0.8 | 0.4 | 0.8 | 0.6 |
| 47.26 | 0.0044 | 5.3 | 2.3 | 5.1 | 2.7 | 4.8 | 3.6 |
| 47.98 | 0.0009 | 1.1 | 0.5 | 1.1 | 0.6 | 1.0 | 0.7 |
| 50.39 | 0.0011 | 1.4 | 0.6 | 1.3 | 0.7 | 1.2 | 0.9 |
| 51.03 | 0.0014 | 1.8 | 0.8 | 1.7 | 0.9 | 1.6 | 1.2 |
| 51.49 | 0.0005 | 0.6 | 0.3 | 0.5 | 0.3 | 0.5 | 0.4 |
| 53.00 | 0.0014 | 1.7 | 0.8 | 1.7 | 0.9 | 1.5 | 1.1 |
| 53.67 | 0.0002 | 0.2 | 0.1 | 0.2 | 0.1 | 0.2 | 0.1 |
| 54.00 | 0.0017 | 2.2 | 1.0 | 2.1 | 1.1 | 1.9 | 1.4 |
| 55.80 | 0.0030 | 3.8 | 1.7 | 3.7 | 1.9 | 3.3 | 2.5 |
| 56.63 | 0.0005 | 0.7 | 0.3 | 0.7 | 0.3 | 0.6 | 0.4 |
| 57.76 | 0.0039 | 4.9 | 2.3 | 4.8 | 2.5 | 4.2 | 3.2 |
| 58.61 | 0.0045 | 5.7 | 2.6 | 5.5 | 2.9 | 4.8 | 3.6 |
| 60.25 | 0.0066 | 8.4 | 3.9 | 8.0 | 4.2 | 7.1 | 5.3 |
| 61.19 | 0.0012 | 1.6 | 0.7 | 1.5 | 0.8 | 1.3 | 1.0 |
| 62.65 | 0.0009 | 1.1 | 0.5 | 1.1 | 0.6 | 1.0 | 0.7 |
| 63.93 | 0.0098 | 12.6 | 5.9 | 12.2 | 6.3 | 10.6 | 7.8 |
| 66.85 | 0.0050 | 6.6 | 3.1 | 6.3 | 3.3 | 5.5 | 4.0 |
| 69.73 | 0.0065 | 8.5 | 4.0 | 8.2 | 4.3 | 7.2 | 5.2 |
| 71.24 | 0.0029 | 3.8 | 1.8 | 3.7 | 1.9 | 3.2 | 2.3 |
| 72.18 | 0.0018 | 2.4 | 1.1 | 2.3 | 1.2 | 2.0 | 1.4 |
| 75.34 | 0.0219 | 29.2 | 14.1 | 28.4 | 14.8 | 25.0 | 17.5 |
| 78.88 | 0.0144 | 19.3 | 9.4 | 18.9 | 9.8 | 16.6 | 11.4 |
| 81.06 | 0.0006 | 0.9 | 0.4 | 0.9 | 0.4 | 0.8 | 0.5 |
| 82.35 | 0.0170 | 23.0 | 11.3 | 22.5 | 11.7 | 20.0 | 13.5 |
| 87.88 | 0.0027 | 3.7 | 1.8 | 3.6 | 1.9 | 3.3 | 2.2 |
| 92.14 | 0.0220 | 30.4 | 15.3 | 29.9 | 15.7 | 27.1 | 17.6 |
| 97.21 | 0.0071 | 9.9 | 5.0 | 9.7 | 5.1 | 8.9 | 5.7 |
| 100.76 | 0.0060 | 8.4 | 4.3 | 8.3 | 4.4 | 7.6 | 4.8 |
| 104.41 | 0.0056 | 8.0 | 4.1 | 7.9 | 4.2 | 7.3 | 4.6 |
| 110.75 | 0.0441 | 62.9 | 33.0 | 62.4 | 33.4 | 58.3 | 36.1 |
| Sum | 0.2918 | 364.8 | 171.9 | 383.1 | 197.7 | 390.4 | 252.4 |

Both edges move into the gap, so its shift is minus their sum. A band isn't parabolic over the whole sphere, so the sum is repeated with every mass halved and doubled, and the larger change is its error bar.

| T (K) | Shift of the gap (meV) | With the masses halved | Doubled | Error bar |
| --- | --- | --- | --- | --- |
| 0 | −536.8 | −437.1 | −637.4 | 100.6 |
| 300 | −580.8 | −489.0 | −660.3 | 91.8 |
| 600 | −642.9 | −581.7 | −683.9 | 61.2 |

Fröhlich's coupling constant, the sum of s e²k/2ħω averaged over directions, is 12.34 for holes and 3.67 for electrons with these masses. The carriers' calculation uses its own bands' thermally averaged masses and one effective phonon, so its constants differ.

### Thermal expansion

The supercells keep the static lattice. In the calculation of compression and biaxial strain, VASP's relaxations under pressure changed this polymorph's gap by dE/d ln V = −2.42 eV. The calculation of thermal expansion and heat capacity works to first order in the phonons' Grüneisen tensors, in the structure search's learned potential, which isn't PET-MAD. It gave the volume's expansion coefficient, in 10⁻⁶/K, as 13.0 at 100 K, 24.3 at 200 K, 29.5 at 300 K, 32.1 at 400 K and 34.3 at 600 K. That is joined by straight lines from zero at 0 K and integrated. This leaves out the expansion by zero-point motion, and takes the cell to swell in the shape in which it shrinks under pressure.

| T (K) | ΔV/V | Shift of the gap (meV) |
| --- | --- | --- |
| 300 | 0.00520 | −2.42 eV × 0.00520 = −12.6 |
| 600 | 0.01492 | −2.42 eV × 0.01492 = −36.2 |

### Error bars and the sum

The sampling error is the standard error over the patterns. The error from the choice of levels is the difference from the wide groups' mean shifts, of −387.3 meV at 0 K, −611.6 meV at 300 K and −997.3 meV at 600 K. The error from the size is the difference between the two supercells' wide groups at 300 K, |−611.6 − (−451.4)| = 160.2 meV, or that difference's standard error of 83.0 meV if it is more. It includes the smaller supercell's sampling noise and its coarser sum over the electrons' wave vectors, and tests no direction in which the two are equally long. At another temperature it is multiplied by the ratio of the wide groups' shifts, capped at 2. The error from the amplitudes is the shift times |1/√r − 1| at 0 K, and times |1/r − 1| above.

| T (K) | Sampling (meV) | Choice of levels (meV) | Supercell's size, by the wider groups (meV) | Amplitudes (meV) | In quadrature (meV) | DFT's restoring work over the harmonic one |
| --- | --- | --- | --- | --- | --- | --- |
| 0 | 54.7 | 0.0 | 101.4 | 19.3 | 116.9 | 1.11 |
| 300 | 50.4 | 0.0 | 160.2 | 76.0 | 184.4 | 1.14 |
| 600 | 52.6 | 0.0 | 261.2 | 158.9 | 310.3 | 1.19 |

The parts add up as follows, and their bars in quadrature.

| T (K) | In the supercell (meV) | By longer polar waves (meV) | By expansion (meV) | In all (meV) |
| --- | --- | --- | --- | --- |
| 0 | −387 ± 117 | −537 ± 101 | 0 | −924 ± 154 |
| 300 | −612 ± 184 | −581 ± 92 | −13 | −1206 ± 206 |
| 600 | −997 ± 310 | −643 ± 61 | −36 | −1676 ± 316 |

Between 300 and 600 K the slope is (−1676 − (−1206))/300 = −1.567 meV/K. The patterns' own slopes in the supercell are −1.360, −1.279 and −1.218 meV/K, with a standard error of 0.041. The errors from the levels, the size and the amplitudes change between those temperatures by 0.000, 0.337 and 0.276 meV/K, and all four in quadrature give ±0.438 meV/K.

If one phonon of energy E did it all, the supercell's shift would be A coth(E/2kT). A least-squares fit to the three temperatures gives A = −398.4 meV and E = 43.2 meV, and misses by at most 28.3 meV. Fitted one at a time, the patterns give 40.5, 35.2 and 53.4 meV, a standard error of 5.4. Fitted in the same way, the wider groups of levels give 43.2. The supercell's mean phonon has 43.4 meV.

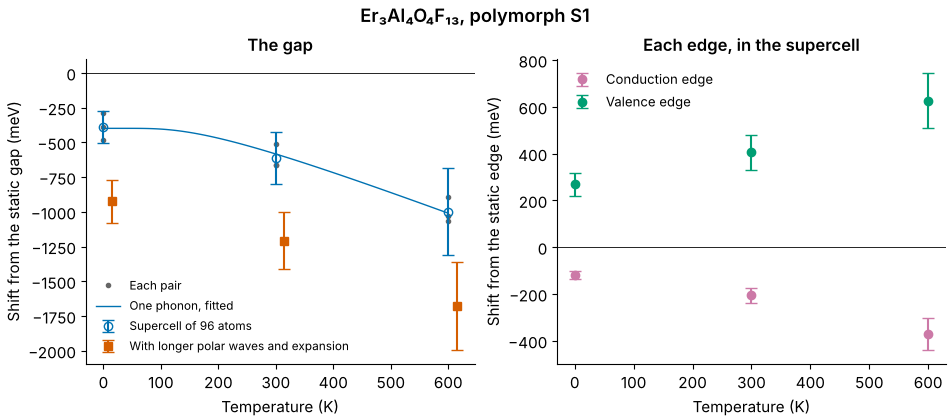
The gap's shift from its value with the atoms at rest, with its error bars (left), and each edge's shift in the main supercell, with its standard error (right). Points of one temperature are set a little apart.

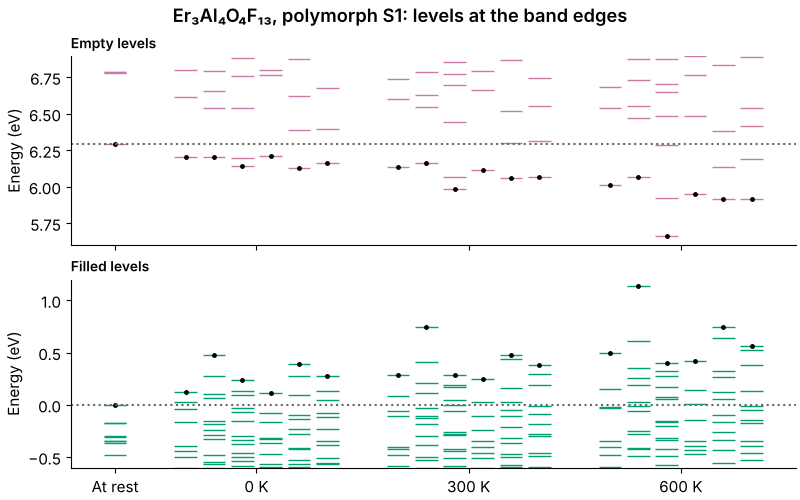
The levels at each band edge's wave vector in the main supercell, at rest and in each displaced arrangement that is used, measured from the highest filled level at rest. Black dots are the means that stand for the edges, and the dotted lines are those at rest.

### Limits

No bar covers the functional's error in the coupling, or the error of the expansion's part. Self-trapping and spin–orbit coupling are left out. Each edge is followed at one wave vector, and another may pass it.

The phonons are those of the potential's own structure, whose atoms lie up to 0.15 Å from DFT's.

Fröhlich's coupling constant is 12.3 for holes and 3.7 for electrons, from the masses at the very edges and summed over all polar phonons (thermally averaged masses and one effective phonon, as used for mobility, give other values). The longer polar waves are taken only to lowest order, which no bar covers.

The longer polar waves' part is for a free electron and a free hole, and would be smaller for a bound pair. Its bar is from halving and doubling the masses.

The expansion by zero-point motion is left out.

### Wall time and hardware

Phonons by finite displacements in PET-MAD, supercells of 96 and 48 atoms: 72 s of wall time on 16 virtual x86-64 CPUs (AMD EPYC), loading included

## Absorption with the atoms in motion, of Er3Al4O4F13 in polymorph S1

Structure: S1 (P1), 24 atoms

Displacing a supercell's atoms lets light drive transitions that the static crystal forbids, by momentum or by symmetry, and it shifts and smears the allowed ones. So the independent-particle spectrum of the main supercell of 96 atoms, from the calculation of the gap against temperature, is compared at rest and as displaced for 300 K. Each is VASP's, in r²SCAN+rVV10 at the held density, on a 3×3×2 mesh of 9 distinct wave vectors, with Gaussians of 0.1 eV. It is used up to 10.43 eV, within which the empty bands cover every transition. The density comes from one wave vector and the mesh need not have the crystal's symmetry, so directions that should be alike can differ a little.

### At rest

The least gap on the mesh is 6.4343 eV. VASP printed these diagonal components:

```
  frequency dependent IMAGINARY DIELECTRIC FUNCTION (independent particle, no local field effects) density-density
     E(ev)      X         Y         Z
    5.000000    0.000000    0.000000    0.000000
    5.100000    0.000000    0.000000    0.000000
    5.200000    0.000000    0.000000    0.000000
    5.300000    0.000000    0.000000    0.000000
    5.400000    0.000000    0.000000    0.000000
    5.500000    0.000000    0.000000    0.000000
    5.600000    0.000000    0.000000    0.000000
    5.700000    0.000000    0.000000    0.000000
    5.800000    0.000000    0.000000    0.000000
    5.900000    0.000000    0.000000    0.000000
    6.000000    0.000000    0.000000    0.000000
    6.100000    0.000000    0.000000    0.000000
    6.200000    0.000024    0.000003    0.000001
    6.300000    0.001438    0.000195    0.000058
    6.400000    0.011580    0.001572    0.000466
    6.500000    0.016717    0.002400    0.000770
    6.600000    0.028402    0.007437    0.002480
    6.700000    0.036692    0.027552    0.009097
    6.800000    0.023037    0.044370    0.014000
    6.900000    0.024705    0.069021    0.021728
    7.000000    0.064402    0.079843    0.049030
    7.100000    0.104730    0.106318    0.076648
    7.200000    0.110455    0.190202    0.083925
    7.300000    0.106034    0.254498    0.100186
    7.400000    0.139050    0.261535    0.118280
    7.500000    0.187830    0.215390    0.171656
    7.600000    0.229091    0.224470    0.238951
    7.700000    0.353051    0.408539    0.365579
    7.800000    0.412434    0.678552    0.398544
    7.900000    0.410321    0.791019    0.408998
    8.000000    0.463819    0.702859    0.543618
    8.100000    0.606807    0.655692    0.741302
    8.200000    0.585785    0.819129    0.867487
    8.300000    0.566063    0.957908    0.864246
    8.400000    0.590373    0.907031    0.874727
    8.500000    0.725907    0.974025    0.907759
    8.600000    0.942372    1.111493    0.887990
    8.700000    0.917254    1.064892    0.909831
    8.800000    0.905965    1.042074    0.908034
    8.900000    0.969554    1.116786    0.984709
    9.000000    1.142247    1.251013    1.173320
    9.100000    1.043966    1.424495    1.165417
    9.200000    0.918406    1.529048    1.094383
    9.300000    0.928405    1.513822    1.095093
    9.400000    1.071688    1.682699    1.239074
    9.500000    1.301926    1.832398    1.379535
    9.600000    1.499969    1.832567    1.584542
    9.700000    1.598902    1.939361    1.638380
    9.800000    1.601724    2.003830    1.565104
    9.900000    1.524808    1.864740    1.617525
   10.000000    1.667420    1.846919    1.751147
   10.100000    1.787149    1.959496    1.871881
   10.200000    1.772624    2.149762    2.110363
   10.300000    1.845694    2.375888    2.267411
   10.400000    1.824895    2.737751    2.296633
```

### At 300 K, pattern 1, forward

The least gap on the mesh is 5.9794 eV. VASP printed these diagonal components:

```
  frequency dependent IMAGINARY DIELECTRIC FUNCTION (independent particle, no local field effects) density-density
     E(ev)      X         Y         Z
    5.000000    0.000000    0.000000    0.000000
    5.100000    0.000000    0.000000    0.000000
    5.200000    0.000000    0.000000    0.000000
    5.300000    0.000000    0.000000    0.000000
    5.400000    0.000000    0.000000    0.000000
    5.500000    0.000000    0.000000    0.000000
    5.600000    0.000000    0.000000    0.000000
    5.700000    0.000000    0.000002    0.000000
    5.800000    0.000029    0.000234    0.000027
    5.900000    0.000420    0.003348    0.000385
    6.000000    0.001222    0.008263    0.000914
    6.100000    0.005741    0.011204    0.002493
    6.200000    0.014521    0.012725    0.005906
    6.300000    0.020753    0.015351    0.008641
    6.400000    0.030559    0.022213    0.014589
    6.500000    0.030023    0.028620    0.015716
    6.600000    0.030651    0.032672    0.019597
    6.700000    0.046677    0.053639    0.027474
    6.800000    0.046414    0.069576    0.028851
    6.900000    0.052547    0.083791    0.036344
    7.000000    0.078512    0.109764    0.047748
    7.100000    0.132254    0.153603    0.080767
    7.200000    0.191957    0.207298    0.134812
    7.300000    0.195870    0.264652    0.173901
    7.400000    0.229956    0.284016    0.222698
    7.500000    0.303356    0.310523    0.247873
    7.600000    0.348810    0.393434    0.297801
    7.700000    0.350651    0.479231    0.354794
    7.800000    0.421447    0.547854    0.418467
    7.900000    0.477573    0.519867    0.467927
    8.000000    0.511751    0.510086    0.546767
    8.100000    0.522244    0.544771    0.640229
    8.200000    0.514100    0.639258    0.708497
    8.300000    0.566882    0.782965    0.786731
    8.400000    0.641397    0.929545    0.821692
    8.500000    0.734612    1.048959    0.841834
    8.600000    0.828514    1.153564    0.825141
    8.700000    0.895547    1.258066    0.877134
    8.800000    0.971649    1.332241    1.002147
    8.900000    1.020469    1.445226    1.191241
    9.000000    1.053521    1.531209    1.245941
    9.100000    1.085246    1.616669    1.217335
    9.200000    1.135776    1.553334    1.279393
    9.300000    1.224385    1.589460    1.351400
    9.400000    1.297043    1.843034    1.304481
    9.500000    1.343937    1.998809    1.333869
    9.600000    1.411021    1.946204    1.434990
    9.700000    1.478066    1.831383    1.531212
    9.800000    1.504758    1.763277    1.630977
    9.900000    1.592533    1.786099    1.655585
   10.000000    1.695107    1.889124    1.729051
   10.100000    1.729770    2.059149    1.842563
   10.200000    1.723422    2.238920    1.965422
   10.300000    1.750114    2.402272    2.093830
   10.400000    1.873284    2.544030    2.189634
```

### At 300 K, pattern 1, reversed

The least gap on the mesh is 5.5455 eV. VASP printed these diagonal components:

```
  frequency dependent IMAGINARY DIELECTRIC FUNCTION (independent particle, no local field effects) density-density
     E(ev)      X         Y         Z
    5.000000    0.000000    0.000000    0.000000
    5.100000    0.000000    0.000000    0.000000
    5.200000    0.000000    0.000000    0.000000
    5.300000    0.000005    0.000010    0.000000
    5.400000    0.000256    0.000515    0.000001
    5.500000    0.001962    0.003969    0.000017
    5.600000    0.003618    0.007155    0.000209
    5.700000    0.004851    0.008446    0.000820
    5.800000    0.007423    0.009705    0.002546
    5.900000    0.013759    0.011970    0.006124
    6.000000    0.022808    0.019337    0.012506
    6.100000    0.026580    0.026481    0.012718
    6.200000    0.024202    0.031114    0.010391
    6.300000    0.032706    0.049635    0.016354
    6.400000    0.051074    0.062442    0.026437
    6.500000    0.060719    0.065648    0.035474
    6.600000    0.074909    0.077080    0.044204
    6.700000    0.090128    0.113855    0.060798
    6.800000    0.110807    0.168310    0.082190
    6.900000    0.132766    0.178841    0.099651
    7.000000    0.144978    0.177843    0.128190
    7.100000    0.186685    0.237120    0.167867
    7.200000    0.238052    0.295591    0.248152
    7.300000    0.288635    0.335480    0.322295
    7.400000    0.324142    0.452070    0.381919
    7.500000    0.329098    0.557981    0.417715
    7.600000    0.366698    0.580791    0.456158
    7.700000    0.441453    0.621744    0.522963
    7.800000    0.469012    0.652015    0.616335
    7.900000    0.528133    0.656985    0.692722
    8.000000    0.570623    0.710414    0.730301
    8.100000    0.614664    0.852608    0.837670
    8.200000    0.716546    0.956017    0.852762
    8.300000    0.796983    1.026584    0.861268
    8.400000    0.872039    1.051708    1.003974
    8.500000    0.836011    1.055864    1.039449
    8.600000    0.854791    1.067815    1.005558
    8.700000    0.939782    1.171928    1.016322
    8.800000    1.019839    1.345957    1.063504
    8.900000    1.070248    1.363774    1.136154
    9.000000    1.078703    1.321805    1.193286
    9.100000    1.087674    1.430820    1.231491
    9.200000    1.108851    1.498498    1.270738
    9.300000    1.210789    1.627419    1.300157
    9.400000    1.301323    1.731833    1.352403
    9.500000    1.374711    1.706106    1.487239
    9.600000    1.418899    1.713600    1.619181
    9.700000    1.413816    1.767269    1.687704
    9.800000    1.515651    1.878323    1.808980
    9.900000    1.633670    2.004528    1.930623
   10.000000    1.730109    2.008512    1.948469
   10.100000    1.851050    2.039651    2.005518
   10.200000    1.981887    2.237092    2.061693
   10.300000    2.012545    2.356963    2.155381
   10.400000    2.030237    2.370404    2.330681
```

### At 300 K, pattern 2, forward

The least gap on the mesh is 5.6962 eV. VASP printed these diagonal components:

```
  frequency dependent IMAGINARY DIELECTRIC FUNCTION (independent particle, no local field effects) density-density
     E(ev)      X         Y         Z
    5.000000    0.000000    0.000000    0.000000
    5.100000    0.000000    0.000000    0.000000
    5.200000    0.000000    0.000000    0.000000
    5.300000    0.000000    0.000000    0.000000
    5.400000    0.000000    0.000000    0.000000
    5.500000    0.000018    0.000017    0.000030
    5.600000    0.000629    0.000573    0.000858
    5.700000    0.003822    0.003467    0.004236
    5.800000    0.006280    0.005395    0.004597
    5.900000    0.014476    0.009773    0.005550
    6.000000    0.037161    0.022841    0.015282
    6.100000    0.035687    0.026078    0.019255
    6.200000    0.035356    0.027612    0.027885
    6.300000    0.039212    0.034526    0.032704
    6.400000    0.042064    0.048444    0.027198
    6.500000    0.084224    0.093410    0.046403
    6.600000    0.117485    0.103935    0.057437
    6.700000    0.128338    0.116401    0.069178
    6.800000    0.155061    0.157513    0.102924
    6.900000    0.144410    0.189452    0.101940
    7.000000    0.180516    0.263164    0.135255
    7.100000    0.218332    0.319502    0.192109
    7.200000    0.240666    0.346664    0.222648
    7.300000    0.300756    0.408129    0.291826
    7.400000    0.337689    0.448800    0.361550
    7.500000    0.332773    0.504341    0.367526
    7.600000    0.362391    0.592235    0.368510
    7.700000    0.469658    0.690973    0.440937
    7.800000    0.561767    0.754319    0.554261
    7.900000    0.556454    0.839835    0.728138
    8.000000    0.563056    0.873503    0.896347
    8.100000    0.593620    0.937965    0.907087
    8.200000    0.624523    0.955625    0.930115
    8.300000    0.706204    0.921713    0.941033
    8.400000    0.855547    1.004544    1.041569
    8.500000    0.960849    1.136922    1.165400
    8.600000    1.020816    1.197022    1.137332
    8.700000    1.068313    1.331200    1.210965
    8.800000    1.094243    1.466960    1.229743
    8.900000    1.083935    1.505508    1.178260
    9.000000    1.164727    1.624347    1.205624
    9.100000    1.202673    1.638803    1.320251
    9.200000    1.219156    1.686933    1.392283
    9.300000    1.266975    1.774934    1.366641
    9.400000    1.294460    1.842362    1.392738
    9.500000    1.376076    1.860216    1.462609
    9.600000    1.445647    1.922549    1.596344
    9.700000    1.511490    1.996369    1.748308
    9.800000    1.589817    1.975044    1.906541
    9.900000    1.631835    2.043731    2.032193
   10.000000    1.678291    2.105928    2.153555
   10.100000    1.698107    2.190287    2.207857
   10.200000    1.723334    2.270236    2.219345
   10.300000    1.778579    2.269681    2.261248
   10.400000    1.872858    2.271476    2.312272
```

### At 300 K, pattern 2, reversed

The least gap on the mesh is 5.9899 eV. VASP printed these diagonal components:

```
  frequency dependent IMAGINARY DIELECTRIC FUNCTION (independent particle, no local field effects) density-density
     E(ev)      X         Y         Z
    5.000000    0.000000    0.000000    0.000000
    5.100000    0.000000    0.000000    0.000000
    5.200000    0.000000    0.000000    0.000000
    5.300000    0.000000    0.000000    0.000000
    5.400000    0.000000    0.000000    0.000000
    5.500000    0.000000    0.000000    0.000000
    5.600000    0.000000    0.000000    0.000000
    5.700000    0.000000    0.000000    0.000000
    5.800000    0.000002    0.000052    0.000003
    5.900000    0.000045    0.000904    0.000058
    6.000000    0.000427    0.002922    0.000265
    6.100000    0.003780    0.005695    0.001637
    6.200000    0.013024    0.009074    0.005474
    6.300000    0.021479    0.007512    0.008030
    6.400000    0.038012    0.012611    0.013457
    6.500000    0.044275    0.022195    0.018233
    6.600000    0.046529    0.035885    0.029918
    6.700000    0.069798    0.049033    0.044397
    6.800000    0.073321    0.057413    0.041323
    6.900000    0.076492    0.071014    0.045190
    7.000000    0.066945    0.090938    0.067176
    7.100000    0.071631    0.121613    0.094162
    7.200000    0.109119    0.175088    0.136038
    7.300000    0.154829    0.222295    0.203366
    7.400000    0.177802    0.214476    0.220986
    7.500000    0.196678    0.246124    0.224840
    7.600000    0.236966    0.312913    0.268817
    7.700000    0.283780    0.390710    0.344598
    7.800000    0.326399    0.467170    0.390254
    7.900000    0.372943    0.521488    0.466103
    8.000000    0.446809    0.620895    0.628472
    8.100000    0.484352    0.729698    0.785913
    8.200000    0.531542    0.805119    0.751825
    8.300000    0.617553    0.915391    0.738300
    8.400000    0.649714    1.032379    0.816071
    8.500000    0.693480    1.053251    0.834075
    8.600000    0.764532    1.059809    0.824213
    8.700000    0.870538    1.112302    0.865910
    8.800000    1.040172    1.181958    0.919622
    8.900000    1.123723    1.260672    0.945624
    9.000000    1.203479    1.271789    0.993579
    9.100000    1.267499    1.304220    1.046174
    9.200000    1.247806    1.421153    1.117745
    9.300000    1.249383    1.601367    1.201896
    9.400000    1.317156    1.726431    1.287676
    9.500000    1.389587    1.748078    1.403239
    9.600000    1.419568    1.728067    1.537781
    9.700000    1.409843    1.801266    1.646968
    9.800000    1.462399    1.929046    1.774851
    9.900000    1.517923    2.024847    1.871089
   10.000000    1.577268    2.126637    1.916907
   10.100000    1.616512    2.130726    1.982340
   10.200000    1.678028    2.119220    2.079533
   10.300000    1.807743    2.139340    2.122643
   10.400000    1.930702    2.207786    2.233922
```

### The onset and the weight

VASP's data file has the same curves more finely. Averaged over the three directions, over steps of 0.02 eV, and over each pair of arrangements, they are:

```
E (eV), at rest, pattern 1, pattern 2
5.38 0.0000 0.0001 0.0000
5.40 0.0000 0.0001 0.0000
5.42 0.0000 0.0002 0.0000
5.44 0.0000 0.0004 0.0000
5.46 0.0000 0.0006 0.0000
5.48 0.0000 0.0008 0.0000
5.50 0.0000 0.0010 0.0000
5.52 0.0000 0.0012 0.0000
5.54 0.0000 0.0014 0.0001
5.56 0.0000 0.0016 0.0001
5.58 0.0000 0.0017 0.0002
5.60 0.0000 0.0018 0.0004
5.62 0.0000 0.0019 0.0006
5.64 0.0000 0.0021 0.0008
5.66 0.0000 0.0022 0.0012
5.68 0.0000 0.0023 0.0015
5.70 0.0000 0.0024 0.0019
5.72 0.0000 0.0024 0.0022
5.74 0.0000 0.0025 0.0025
5.76 0.0000 0.0027 0.0026
5.78 0.0000 0.0030 0.0027
5.80 0.0000 0.0033 0.0027
5.82 0.0000 0.0037 0.0028
5.84 0.0000 0.0042 0.0030
5.86 0.0000 0.0048 0.0034
5.88 0.0000 0.0053 0.0041
5.90 0.0000 0.0060 0.0052
5.92 0.0000 0.0068 0.0065
5.94 0.0000 0.0077 0.0081
5.96 0.0000 0.0087 0.0099
5.98 0.0000 0.0098 0.0116
6.00 0.0000 0.0108 0.0131
6.02 0.0000 0.0118 0.0143
6.04 0.0000 0.0126 0.0150
6.06 0.0000 0.0133 0.0153
6.08 0.0000 0.0138 0.0154
6.10 0.0000 0.0142 0.0154
6.12 0.0000 0.0146 0.0156
6.14 0.0000 0.0150 0.0161
6.16 0.0000 0.0154 0.0170
6.18 0.0000 0.0159 0.0183
6.20 0.0000 0.0165 0.0197
6.22 0.0000 0.0173 0.0211
6.24 0.0001 0.0183 0.0223
6.26 0.0001 0.0198 0.0232
6.28 0.0003 0.0217 0.0236
6.30 0.0006 0.0239 0.0239
6.32 0.0010 0.0264 0.0242
6.34 0.0017 0.0288 0.0247
6.36 0.0025 0.0310 0.0259
6.38 0.0035 0.0329 0.0277
6.40 0.0045 0.0345 0.0304
6.42 0.0054 0.0358 0.0338
6.44 0.0061 0.0368 0.0380
6.46 0.0065 0.0377 0.0425
6.48 0.0066 0.0385 0.0471
6.50 0.0066 0.0394 0.0514
6.52 0.0069 0.0403 0.0553
6.54 0.0075 0.0413 0.0586
6.56 0.0087 0.0426 0.0612
6.58 0.0105 0.0443 0.0633
6.60 0.0128 0.0466 0.0652
6.62 0.0153 0.0494 0.0671
6.64 0.0179 0.0529 0.0693
6.66 0.0204 0.0569 0.0721
6.68 0.0226 0.0611 0.0756
6.70 0.0244 0.0654 0.0795
6.72 0.0257 0.0697 0.0838
6.74 0.0264 0.0737 0.0881
6.76 0.0268 0.0775 0.0920
6.78 0.0269 0.0811 0.0953
6.80 0.0272 0.0844 0.0979
6.82 0.0279 0.0874 0.0996
6.84 0.0294 0.0902 0.1008
6.86 0.0317 0.0927 0.1017
6.88 0.0348 0.0951 0.1029
6.90 0.0385 0.0973 0.1048
6.92 0.0427 0.0996 0.1079
6.94 0.0474 0.1021 0.1125
6.96 0.0525 0.1052 0.1185
6.98 0.0583 0.1093 0.1259
7.00 0.0644 0.1146 0.1340
7.02 0.0710 0.1212 0.1424
7.04 0.0776 0.1292 0.1505
7.06 0.0839 0.1383 0.1578
7.08 0.0900 0.1486 0.1641
7.10 0.0959 0.1598 0.1695
7.12 0.1018 0.1716 0.1747
7.14 0.1081 0.1840 0.1803
7.16 0.1147 0.1963 0.1870
7.18 0.1215 0.2082 0.1952
7.20 0.1282 0.2192 0.2051
7.22 0.1345 0.2292 0.2165
7.24 0.1402 0.2382 0.2287
7.26 0.1453 0.2465 0.2410
7.28 0.1497 0.2548 0.2528
7.30 0.1536 0.2635 0.2634
7.32 0.1570 0.2730 0.2725
7.34 0.1605 0.2832 0.2800
7.36 0.1642 0.2940 0.2858
7.38 0.1683 0.3050 0.2901
7.40 0.1730 0.3158 0.2935
7.42 0.1778 0.3260 0.2964
7.44 0.1825 0.3355 0.2992
7.46 0.1864 0.3444 0.3025
7.48 0.1894 0.3528 0.3068
7.50 0.1916 0.3611 0.3121
7.52 0.1937 0.3696 0.3186
7.54 0.1972 0.3785 0.3263
7.56 0.2036 0.3878 0.3351
7.58 0.2146 0.3974 0.3453
7.60 0.2312 0.4073 0.3571
7.62 0.2535 0.4174 0.3706
7.64 0.2808 0.4277 0.3857
7.66 0.3114 0.4386 0.4022
7.68 0.3436 0.4499 0.4195
7.70 0.3756 0.4618 0.4367
7.72 0.4060 0.4742 0.4533
7.74 0.4338 0.4866 0.4688
7.76 0.4584 0.4988 0.4830
7.78 0.4793 0.5103 0.4963
7.80 0.4963 0.5208 0.5090
7.82 0.5096 0.5302 0.5219
7.84 0.5196 0.5383 0.5353
7.86 0.5270 0.5453 0.5495
7.88 0.5325 0.5515 0.5647
7.90 0.5367 0.5572 0.5809
7.92 0.5406 0.5629 0.5978
7.94 0.5448 0.5693 0.6155
7.96 0.5504 0.5768 0.6338
7.98 0.5587 0.5859 0.6527
8.00 0.5703 0.5968 0.6715
8.02 0.5857 0.6093 0.6895
8.04 0.6044 0.6233 0.7059
8.06 0.6252 0.6382 0.7198
8.08 0.6468 0.6535 0.7310
8.10 0.6679 0.6687 0.7396
8.12 0.6876 0.6832 0.7462
8.14 0.7061 0.6967 0.7516
8.16 0.7236 0.7090 0.7564
8.18 0.7407 0.7203 0.7613
8.20 0.7574 0.7312 0.7665
8.22 0.7729 0.7426 0.7723
8.24 0.7858 0.7552 0.7788
8.26 0.7942 0.7697 0.7864
8.28 0.7975 0.7859 0.7956
8.30 0.7959 0.8036 0.8069
8.32 0.7912 0.8220 0.8208
8.34 0.7863 0.8402 0.8375
8.36 0.7836 0.8573 0.8569
8.38 0.7850 0.8730 0.8781
8.40 0.7910 0.8866 0.8999
8.42 0.8011 0.8981 0.9208
8.44 0.8145 0.9075 0.9394
8.46 0.8305 0.9150 0.9546
8.48 0.8488 0.9210 0.9660
8.50 0.8694 0.9261 0.9738
8.52 0.8923 0.9308 0.9791
8.54 0.9168 0.9356 0.9832
8.56 0.9413 0.9411 0.9875
8.58 0.9633 0.9477 0.9931
8.60 0.9802 0.9560 1.0008
8.62 0.9898 0.9663 1.0111
8.64 0.9914 0.9787 1.0241
8.66 0.9860 0.9931 1.0397
8.68 0.9759 1.0092 1.0574
8.70 0.9641 1.0265 1.0766
8.72 0.9535 1.0448 1.0960
8.74 0.9465 1.0637 1.1146
8.76 0.9439 1.0830 1.1312
8.78 0.9460 1.1027 1.1448
8.80 0.9522 1.1225 1.1553
8.82 0.9615 1.1421 1.1627
8.84 0.9732 1.1609 1.1679
8.86 0.9870 1.1780 1.1721
8.88 1.0035 1.1926 1.1768
8.90 1.0240 1.2043 1.1831
8.92 1.0498 1.2132 1.1918
8.94 1.0814 1.2198 1.2029
8.96 1.1174 1.2253 1.2159
8.98 1.1547 1.2309 1.2299
9.00 1.1883 1.2375 1.2439
9.02 1.2135 1.2453 1.2569
9.04 1.2272 1.2541 1.2685
9.06 1.2291 1.2630 1.2788
9.08 1.2222 1.2712 1.2880
9.10 1.2114 1.2781 1.2966
9.12 1.2011 1.2837 1.3053
9.14 1.1940 1.2885 1.3145
9.16 1.1897 1.2935 1.3246
9.18 1.1860 1.2997 1.3357
9.20 1.1804 1.3079 1.3475
9.22 1.1726 1.3187 1.3598
9.24 1.1647 1.3320 1.3723
9.26 1.1608 1.3477 1.3848
9.28 1.1650 1.3653 1.3974
9.30 1.1797 1.3840 1.4102
9.32 1.2040 1.4030 1.4235
9.34 1.2347 1.4217 1.4370
9.36 1.2678 1.4395 1.4506
9.38 1.3002 1.4561 1.4640
9.40 1.3311 1.4716 1.4768
9.42 1.3616 1.4862 1.4891
9.44 1.3936 1.5002 1.5011
9.46 1.4284 1.5139 1.5134
9.48 1.4660 1.5274 1.5264
9.50 1.5045 1.5408 1.5400
9.52 1.5415 1.5536 1.5541
9.54 1.5743 1.5655 1.5681
9.56 1.6013 1.5758 1.5818
9.58 1.6224 1.5841 1.5952
9.60 1.6389 1.5905 1.6083
9.62 1.6532 1.5955 1.6219
9.64 1.6680 1.5999 1.6363
9.66 1.6852 1.6046 1.6519
9.68 1.7050 1.6106 1.6684
9.70 1.7254 1.6184 1.6857
9.72 1.7425 1.6281 1.7034
9.74 1.7524 1.6397 1.7210
9.76 1.7521 1.6530 1.7385
9.78 1.7416 1.6678 1.7558
9.80 1.7233 1.6837 1.7729
9.82 1.7021 1.7005 1.7897
9.84 1.6830 1.7178 1.8062
9.86 1.6700 1.7349 1.8222
9.88 1.6654 1.7515 1.8380
9.90 1.6695 1.7671 1.8536
9.92 1.6807 1.7816 1.8692
9.94 1.6967 1.7950 1.8846
9.96 1.7154 1.8078 1.8995
9.98 1.7352 1.8204 1.9136
10.00 1.7552 1.8335 1.9263
10.02 1.7757 1.8475 1.9375
10.04 1.7973 1.8631 1.9472
10.06 1.8207 1.8806 1.9556
10.08 1.8460 1.9001 1.9634
10.10 1.8729 1.9214 1.9710
10.12 1.9005 1.9440 1.9788
10.14 1.9282 1.9673 1.9872
10.16 1.9556 1.9906 1.9961
10.18 1.9831 2.0131 2.0054
10.20 2.0110 2.0347 2.0149
10.22 2.0398 2.0550 2.0246
10.24 2.0697 2.0743 2.0341
10.26 2.1004 2.0928 2.0435
10.28 2.1317 2.1108 2.0531
10.30 2.1630 2.1285 2.0633
10.32 2.1936 2.1464 2.0747
10.34 2.2226 2.1646 2.0878
10.36 2.2487 2.1834 2.1029
10.38 2.2704 2.2029 2.1199
10.40 2.2860 2.2231 2.1382
```

Each is summed from zero, a row standing for 0.01 eV on either side, and the table gives the photon energy by which the area reaches each value. Areas are used since the mesh leaves spikes in the curve itself.

| Area under ε₂ from zero (eV) | Reached at rest by (eV) | At 300 K, pattern 1 (eV) | At 300 K, pattern 2 (eV) | Shift (meV) |
| --- | --- | --- | --- | --- |
| 0.01 | 6.916 | 6.409 | 6.412 | −506 ± 2 |
| 0.03 | 7.171 | 6.792 | 6.739 | −406 ± 26 |
| 0.1 | 7.587 | 7.273 | 7.240 | −330 ± 16 |
| 0.3 | 8.027 | 7.799 | 7.813 | −221 ± 7 |
| 1 | 8.859 | 8.709 | 8.685 | −162 ± 12 |
| 3 | 10.205 | 10.078 | 10.039 | −147 ± 19 |

The area in each window, in eV, shows how the motion changes the absorption there.

| Window (eV) | At rest | At 300 K |
| --- | --- | --- |
| 5.5 to 6.0 | 0.0000 | 0.0018 ± 0.0001 |
| 6.0 to 6.5 | 0.0008 | 0.0117 ± 0.0003 |
| 6.5 to 7.0 | 0.0136 | 0.0403 ± 0.0035 |
| 7.0 to 7.5 | 0.0681 | 0.1175 ± 0.0020 |
| 7.5 to 8.0 | 0.2016 | 0.2397 ± 0.0027 |
| 8.0 to 8.5 | 0.3729 | 0.3948 ± 0.0093 |
| 8.5 to 9.0 | 0.4945 | 0.5456 ± 0.0066 |
| 9.0 to 9.5 | 0.6246 | 0.6876 ± 0.0047 |
| 9.5 to 10.0 | 0.8395 | 0.8501 ± 0.0154 |

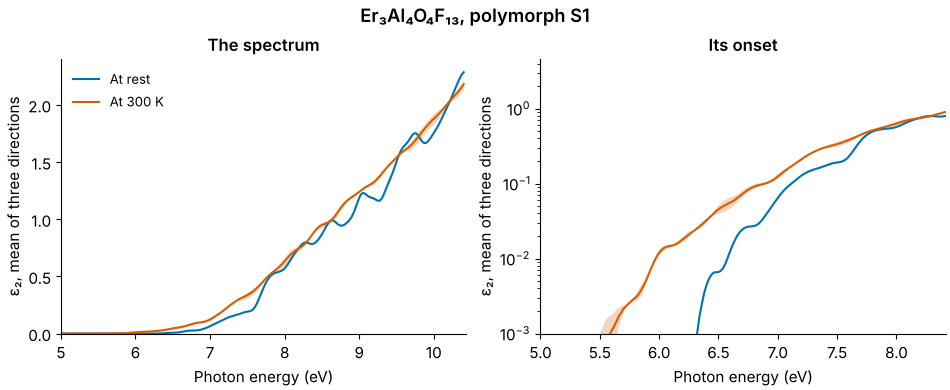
The imaginary part of the permittivity in a supercell of 96 atoms, at rest and displaced as at 300 K, on a linear and a logarithmic scale. The shading spans the two pairs of arrangements. Both curves have the same Gaussian smearing of 0.1 eV.

### Limits

The mesh's least gap at rest is 6.43 eV, against 6.29 eV at the wave vectors where the gap's shift is followed. A mesh this coarse can leave false peaks in either curve, and no finer one was tried.

The smallest areas can follow the smearing's tail and each arrangement's outermost levels, whose least gaps on the mesh are 5.98, 5.55, 5.70 and 5.99 eV. Those depend on the supercell's size, so these shifts aren't the gap's.

Electrons and holes don't interact, the gap is that of r²SCAN+rVV10, and spin–orbit coupling, thermal expansion and polar waves longer than the supercell are left out.

The bars are half the difference between two pairs of arrangements, and at least one in the last digit. They cover sampling alone, and two pairs can agree by chance.

The displacements are those of PET-MAD's harmonic phonons, and DFT's restoring work on them is 1.14 times the harmonic one.

### Wall time and hardware

## Molecular dynamics of Er3Al4O4F13, polymorph S1

Classical molecular dynamics in a learned interatomic potential, by velocity Verlet with stochastic rescaling of the velocities and of the cell, which sample the constant-temperature, constant-pressure ensemble. It asks whether the structure survives heat, where it melts, and how its atoms move. The nuclei are classical, which overstates the heat capacity and the expansion of light or stiffly bound atoms near room temperature, and understates their motion. The potential has no explicit electrons. The runs last tens of picoseconds in small boxes, so surviving them shows that nothing happens quickly, and says nothing of slow decomposition.

### The box

Relaxed again in the learned potential, the cell has 24 atoms, with a = 4.757, b = 7.243 and c = 8.346 Å, α = 79.5°, β = 73.8° and γ = 87.8°. Its volume is 11.311 Å³ per atom, 1.8% more than in r²SCAN+rVV10. This is the smallest cell with its shortest edges, and all directions below refer to it.

| Atom | Element | x | y | z |
| --- | --- | --- | --- | --- |
| 1 | O | 0.3498 | 0.3662 | 0.9807 |
| 2 | O | 0.0880 | 0.3277 | 0.3329 |
| 3 | O | 0.9397 | 0.0746 | 0.1637 |
| 4 | O | 0.8011 | 0.5461 | 0.0542 |
| 5 | F | 0.2961 | 0.9412 | 0.3619 |
| 6 | F | 0.1738 | 0.6838 | 0.1724 |
| 7 | F | 0.5111 | 0.5887 | 0.3860 |
| 8 | F | 0.0569 | 0.9202 | 0.9051 |
| 9 | F | 0.9927 | 0.0785 | 0.5938 |
| 10 | F | 0.7290 | 0.4568 | 0.6597 |
| 11 | F | 0.3951 | 0.1602 | 0.7409 |
| 12 | F | 0.5789 | 0.7201 | 0.8186 |
| 13 | F | 0.1419 | 0.6214 | 0.6934 |
| 14 | F | 0.7752 | 0.8560 | 0.4545 |
| 15 | F | 0.4909 | 0.0038 | 0.0061 |
| 16 | F | 0.5769 | 0.1685 | 0.4516 |
| 17 | F | 0.9351 | 0.2833 | 0.8629 |
| 18 | Al | 0.6936 | 0.4850 | 0.8796 |
| 19 | Al | 0.9596 | 0.0892 | 0.3687 |
| 20 | Al | 0.1979 | 0.1399 | 0.9638 |
| 21 | Al | 0.0932 | 0.4634 | 0.1370 |
| 22 | Er | 0.2162 | 0.3787 | 0.5521 |
| 23 | Er | 0.6917 | 0.8147 | 0.1669 |
| 24 | Er | 0.3573 | 0.8896 | 0.6446 |

It was repeated 3×2×2 times, which gives 288 atoms and a box 13.7 Å wide at its narrowest. The time step was 2 fs, set by the lightest atom.

### Heating until it flows

Three independent runs began at 100 K and were heated at 20 K/ps at zero pressure, with the cell free to change size and shape. The first run's table has every element. Each row is a mean over 2 ps. An element's order is the projection of its 20 strongest Bragg amplitudes on those of the crystal at rest, Re Σ F(hkl) F₀(hkl)* / Σ |F₀(hkl)|². Vibration lowers it gently, and melting takes it to 0. Its move is the mean squared shift, in Å², of its atoms' mean positions since two rows before. The order counts as lost from where its mean over the atoms stays under 0.25, which sliding layers or turning groups can bring about too. The box flows from where every element's move stays over 1.5 Å².

| T (K) | Enthalpy (meV/atom) | V (Å³/atom) | O order | F order | Al order | Er order | Mean order | O move | F move | Al move | Er move |
| --- | --- | --- | --- | --- | --- | --- | --- | --- | --- | --- | --- |
| 120 | 0.0 | 11.337 | 0.99 | 0.99 | 1.00 | 0.99 | 0.99 | 0.00 | 0.00 | 0.00 | 0.00 |
| 160 | 11.4 | 11.368 | 0.99 | 0.98 | 0.99 | 0.99 | 0.99 | 0.00 | 0.00 | 0.00 | 0.00 |
| 200 | 23.4 | 11.382 | 0.99 | 0.97 | 0.99 | 0.99 | 0.98 | 0.00 | 0.00 | 0.00 | 0.00 |
| 240 | 30.1 | 11.407 | 0.99 | 0.97 | 0.99 | 0.99 | 0.98 | 0.00 | 0.00 | 0.00 | 0.00 |
| 280 | 42.8 | 11.452 | 0.99 | 0.97 | 0.99 | 0.99 | 0.98 | 0.00 | 0.00 | 0.00 | 0.00 |
| 320 | 51.3 | 11.396 | 0.98 | 0.97 | 0.99 | 0.98 | 0.98 | 0.00 | 0.00 | 0.00 | 0.00 |
| 360 | 66.4 | 11.453 | 0.98 | 0.96 | 0.99 | 0.98 | 0.97 | 0.00 | 0.00 | 0.00 | 0.00 |
| 400 | 75.6 | 11.479 | 0.98 | 0.95 | 0.98 | 0.98 | 0.97 | 0.00 | 0.00 | 0.00 | 0.00 |
| 440 | 83.2 | 11.473 | 0.98 | 0.95 | 0.98 | 0.98 | 0.96 | 0.00 | 0.00 | 0.00 | 0.00 |
| 480 | 94.6 | 11.493 | 0.97 | 0.95 | 0.98 | 0.98 | 0.96 | 0.00 | 0.00 | 0.00 | 0.00 |
| 520 | 103.8 | 11.519 | 0.98 | 0.94 | 0.98 | 0.98 | 0.96 | 0.00 | 0.00 | 0.00 | 0.00 |
| 560 | 115.6 | 11.515 | 0.97 | 0.93 | 0.98 | 0.98 | 0.95 | 0.00 | 0.00 | 0.00 | 0.00 |
| 600 | 129.0 | 11.617 | 0.97 | 0.92 | 0.98 | 0.98 | 0.94 | 0.00 | 0.00 | 0.00 | 0.00 |
| 640 | 134.4 | 11.598 | 0.97 | 0.92 | 0.98 | 0.98 | 0.95 | 0.00 | 0.00 | 0.00 | 0.00 |
| 680 | 149.2 | 11.621 | 0.97 | 0.92 | 0.97 | 0.97 | 0.94 | 0.00 | 0.00 | 0.00 | 0.00 |
| 720 | 158.3 | 11.634 | 0.96 | 0.91 | 0.97 | 0.97 | 0.94 | 0.00 | 0.00 | 0.00 | 0.00 |
| 760 | 178.3 | 11.676 | 0.96 | 0.90 | 0.97 | 0.97 | 0.93 | 0.00 | 0.00 | 0.00 | 0.00 |
| 800 | 173.9 | 11.691 | 0.96 | 0.90 | 0.97 | 0.97 | 0.93 | 0.00 | 0.00 | 0.00 | 0.00 |
| 840 | 194.5 | 11.720 | 0.95 | 0.89 | 0.96 | 0.96 | 0.92 | 0.00 | 0.00 | 0.00 | 0.00 |
| 880 | 212.5 | 11.788 | 0.94 | 0.87 | 0.95 | 0.94 | 0.90 | 0.00 | 0.00 | 0.00 | 0.00 |
| 920 | 221.6 | 11.713 | 0.94 | 0.88 | 0.95 | 0.94 | 0.91 | 0.00 | 0.01 | 0.00 | 0.01 |
| 960 | 235.7 | 11.789 | 0.94 | 0.86 | 0.95 | 0.95 | 0.90 | 0.00 | 0.00 | 0.00 | 0.00 |
| 1000 | 233.5 | 11.767 | 0.94 | 0.87 | 0.95 | 0.95 | 0.91 | 0.00 | 0.00 | 0.00 | 0.00 |
| 1040 | 248.2 | 11.839 | 0.94 | 0.85 | 0.95 | 0.94 | 0.89 | 0.00 | 0.00 | 0.00 | 0.00 |
| 1080 | 254.8 | 11.801 | 0.94 | 0.85 | 0.95 | 0.94 | 0.89 | 0.00 | 0.00 | 0.00 | 0.00 |
| 1120 | 263.0 | 11.872 | 0.94 | 0.84 | 0.95 | 0.93 | 0.89 | 0.00 | 0.01 | 0.00 | 0.01 |
| 1160 | 278.4 | 11.895 | 0.93 | 0.83 | 0.94 | 0.93 | 0.88 | 0.00 | 0.01 | 0.00 | 0.01 |
| 1200 | 290.0 | 11.959 | 0.92 | 0.80 | 0.93 | 0.91 | 0.85 | 0.00 | 0.01 | 0.01 | 0.01 |
| 1240 | 311.6 | 12.023 | 0.92 | 0.80 | 0.93 | 0.91 | 0.86 | 0.00 | 0.01 | 0.01 | 0.01 |
| 1280 | 319.9 | 12.034 | 0.91 | 0.78 | 0.92 | 0.90 | 0.84 | 0.00 | 0.02 | 0.01 | 0.01 |
| 1320 | 324.7 | 11.922 | 0.92 | 0.80 | 0.94 | 0.92 | 0.86 | 0.00 | 0.01 | 0.00 | 0.01 |
| 1360 | 340.9 | 11.977 | 0.91 | 0.80 | 0.93 | 0.91 | 0.85 | 0.01 | 0.01 | 0.01 | 0.01 |
| 1400 | 342.7 | 11.980 | 0.91 | 0.77 | 0.92 | 0.89 | 0.83 | 0.00 | 0.01 | 0.01 | 0.01 |
| 1440 | 350.2 | 11.951 | 0.91 | 0.76 | 0.92 | 0.90 | 0.83 | 0.01 | 0.02 | 0.01 | 0.01 |
| 1480 | 389.5 | 12.179 | 0.90 | 0.71 | 0.91 | 0.88 | 0.79 | 0.01 | 0.04 | 0.01 | 0.02 |
| 1520 | 410.1 | 12.144 | 0.89 | 0.70 | 0.91 | 0.87 | 0.79 | 0.01 | 0.06 | 0.02 | 0.02 |
| 1560 | 427.0 | 12.201 | 0.89 | 0.74 | 0.91 | 0.89 | 0.81 | 0.01 | 0.05 | 0.02 | 0.02 |
| 1600 | 427.6 | 12.215 | 0.87 | 0.70 | 0.89 | 0.87 | 0.78 | 0.02 | 0.10 | 0.03 | 0.04 |
| 1640 | 434.1 | 12.421 | 0.86 | 0.63 | 0.88 | 0.86 | 0.74 | 0.03 | 0.12 | 0.03 | 0.04 |
| 1680 | 457.5 | 12.582 | 0.82 | 0.60 | 0.83 | 0.80 | 0.70 | 0.04 | 0.42 | 0.06 | 0.09 |
| 1720 | 487.2 | 12.969 | 0.67 | 0.32 | 0.65 | 0.57 | 0.47 | 0.28 | 1.57 | 0.39 | 0.60 |
| 1760 | 521.8 | 13.526 | 0.51 | 0.13 | 0.50 | 0.43 | 0.29 | 0.62 | 2.67 | 0.53 | 0.86 |
| 1800 | 523.6 | 13.748 | 0.35 | 0.07 | 0.38 | 0.34 | 0.20 | 0.89 | 3.23 | 0.81 | 1.23 |
| 1840 | 551.5 | 13.798 | 0.26 | 0.03 | 0.26 | 0.20 | 0.13 | 1.20 | 3.43 | 1.29 | 1.11 |
| 1880 | 579.4 | 14.577 | 0.19 | 0.02 | 0.22 | 0.08 | 0.09 | 1.76 | 5.43 | 1.83 | 2.01 |
| 1920 | 596.1 | 14.533 | 0.12 | -0.01 | 0.11 | 0.00 | 0.03 | 1.93 | 6.36 | 1.63 | 2.39 |
| 1960 | 608.1 | 14.647 | 0.09 | -0.01 | 0.04 | 0.00 | 0.02 | 1.85 | 5.83 | 1.88 | 2.23 |
| 2000 | 615.5 | 14.757 | 0.06 | 0.00 | -0.01 | 0.01 | 0.01 | 2.11 | 5.63 | 2.52 | 2.58 |
| 2040 | 643.9 | 15.137 | 0.03 | -0.03 | 0.00 | -0.01 | -0.01 | 2.09 | 6.28 | 2.32 | 2.35 |

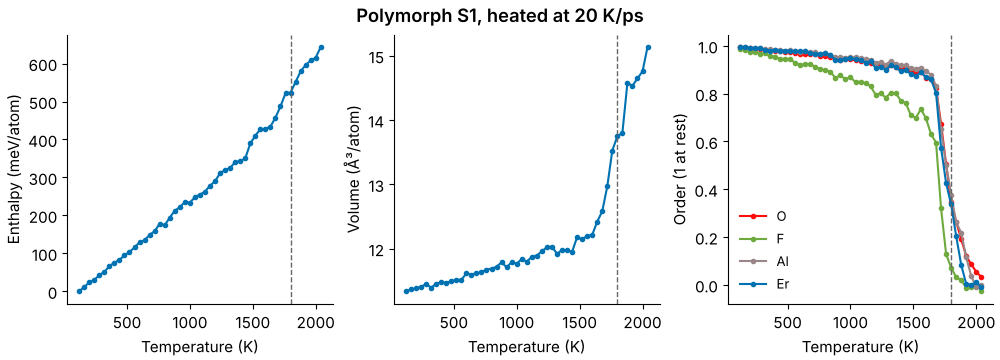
The enthalpy (from the first point), volume and each element's order as polymorph S1 is heated at 20 K/ps in the learned potential. The dashed line, at 1800 K, is where the order's mean over the atoms falls under 0.25 for good.

Heated at 20 K/ps, the crystal lost its order at about 1800 K, and all its atoms flowed from about 1880 K. A perfect crystal with no surface superheats at this rate, so it would melt below where it flowed.

Another run, with the order's mean over the atoms, and the least move among the elements:

| T (K) | Enthalpy (meV/atom) | V (Å³/atom) | Mean order | Move |
| --- | --- | --- | --- | --- |
| 120 | 0.0 | 11.382 | 0.99 | 0.00 |
| 160 | 9.5 | 11.355 | 0.99 | 0.00 |
| 200 | 20.1 | 11.423 | 0.98 | 0.00 |
| 240 | 31.4 | 11.406 | 0.98 | 0.00 |
| 280 | 45.8 | 11.453 | 0.97 | 0.00 |
| 320 | 54.6 | 11.400 | 0.97 | 0.00 |
| 360 | 61.5 | 11.445 | 0.97 | 0.00 |
| 400 | 71.3 | 11.470 | 0.97 | 0.00 |
| 440 | 84.9 | 11.506 | 0.96 | 0.00 |
| 480 | 95.9 | 11.481 | 0.96 | 0.00 |
| 520 | 109.3 | 11.578 | 0.95 | 0.00 |
| 560 | 118.5 | 11.553 | 0.95 | 0.00 |
| 600 | 130.1 | 11.552 | 0.95 | 0.00 |
| 640 | 138.3 | 11.595 | 0.94 | 0.00 |
| 680 | 150.9 | 11.574 | 0.94 | 0.00 |
| 720 | 160.0 | 11.616 | 0.93 | 0.00 |
| 760 | 164.1 | 11.687 | 0.93 | 0.00 |
| 800 | 184.1 | 11.626 | 0.93 | 0.00 |
| 840 | 189.6 | 11.651 | 0.92 | 0.00 |
| 880 | 204.4 | 11.688 | 0.91 | 0.00 |
| 920 | 209.9 | 11.688 | 0.92 | 0.00 |
| 960 | 229.1 | 11.704 | 0.90 | 0.00 |
| 1000 | 242.2 | 11.798 | 0.89 | 0.00 |
| 1040 | 258.2 | 11.772 | 0.89 | 0.00 |
| 1080 | 256.0 | 11.802 | 0.89 | 0.00 |
| 1120 | 272.6 | 11.902 | 0.87 | 0.00 |
| 1160 | 283.7 | 11.856 | 0.88 | 0.00 |
| 1200 | 290.1 | 11.910 | 0.89 | 0.00 |
| 1240 | 295.8 | 11.908 | 0.87 | 0.00 |
| 1280 | 327.3 | 12.043 | 0.85 | 0.01 |
| 1320 | 322.6 | 11.952 | 0.85 | 0.00 |
| 1360 | 339.7 | 12.014 | 0.85 | 0.01 |
| 1400 | 355.1 | 12.072 | 0.83 | 0.01 |
| 1440 | 367.9 | 12.042 | 0.82 | 0.01 |
| 1480 | 382.1 | 12.071 | 0.82 | 0.01 |
| 1520 | 395.0 | 12.197 | 0.81 | 0.02 |
| 1560 | 410.8 | 12.063 | 0.82 | 0.01 |
| 1600 | 429.4 | 12.262 | 0.79 | 0.01 |
| 1640 | 437.3 | 12.209 | 0.79 | 0.01 |
| 1680 | 452.5 | 12.351 | 0.71 | 0.04 |
| 1720 | 482.2 | 12.565 | 0.65 | 0.08 |
| 1760 | 507.5 | 13.153 | 0.38 | 0.49 |
| 1800 | 536.8 | 13.847 | 0.23 | 0.76 |
| 1840 | 548.7 | 14.282 | 0.13 | 1.10 |
| 1880 | 581.1 | 14.613 | 0.07 | 1.87 |
| 1920 | 609.9 | 14.675 | 0.05 | 2.78 |
| 1960 | 620.1 | 15.077 | 0.03 | 1.61 |
| 2000 | 635.8 | 15.216 | 0.02 | 1.95 |
| 2040 | 640.5 | 15.144 | 0.02 | 3.56 |

Another run, with the order's mean over the atoms, and the least move among the elements:

| T (K) | Enthalpy (meV/atom) | V (Å³/atom) | Mean order | Move |
| --- | --- | --- | --- | --- |
| 120 | 0.0 | 11.353 | 0.99 | 0.00 |
| 160 | 9.2 | 11.369 | 0.99 | 0.00 |
| 200 | 19.4 | 11.366 | 0.99 | 0.00 |
| 240 | 31.2 | 11.419 | 0.98 | 0.00 |
| 280 | 39.9 | 11.467 | 0.98 | 0.00 |
| 320 | 50.2 | 11.455 | 0.98 | 0.00 |
| 360 | 63.3 | 11.473 | 0.97 | 0.00 |
| 400 | 74.0 | 11.482 | 0.96 | 0.00 |
| 440 | 84.7 | 11.480 | 0.96 | 0.00 |
| 480 | 93.9 | 11.478 | 0.96 | 0.00 |
| 520 | 103.6 | 11.532 | 0.96 | 0.00 |
| 560 | 116.5 | 11.504 | 0.95 | 0.00 |
| 600 | 124.8 | 11.552 | 0.95 | 0.00 |
| 640 | 138.5 | 11.619 | 0.94 | 0.00 |
| 680 | 147.4 | 11.609 | 0.94 | 0.00 |
| 720 | 161.9 | 11.634 | 0.93 | 0.00 |
| 760 | 166.0 | 11.612 | 0.93 | 0.00 |
| 800 | 180.1 | 11.663 | 0.93 | 0.00 |
| 840 | 194.5 | 11.707 | 0.92 | 0.00 |
| 880 | 196.1 | 11.740 | 0.92 | 0.00 |
| 920 | 210.1 | 11.686 | 0.91 | 0.00 |
| 960 | 229.7 | 11.793 | 0.91 | 0.00 |
| 1000 | 235.2 | 11.762 | 0.90 | 0.00 |
| 1040 | 247.5 | 11.804 | 0.90 | 0.00 |
| 1080 | 269.4 | 11.900 | 0.88 | 0.00 |
| 1120 | 281.8 | 11.903 | 0.88 | 0.00 |
| 1160 | 284.0 | 11.871 | 0.88 | 0.00 |
| 1200 | 297.6 | 11.948 | 0.87 | 0.01 |
| 1240 | 306.1 | 11.947 | 0.86 | 0.00 |
| 1280 | 326.1 | 11.880 | 0.85 | 0.01 |
| 1320 | 330.2 | 12.007 | 0.84 | 0.01 |
| 1360 | 345.6 | 12.099 | 0.82 | 0.01 |
| 1400 | 359.6 | 12.003 | 0.83 | 0.01 |
| 1440 | 374.6 | 11.963 | 0.83 | 0.01 |
| 1480 | 377.8 | 12.088 | 0.83 | 0.01 |
| 1520 | 379.0 | 12.130 | 0.82 | 0.01 |
| 1560 | 396.0 | 12.091 | 0.83 | 0.01 |
| 1600 | 402.4 | 12.191 | 0.81 | 0.01 |
| 1640 | 432.8 | 12.215 | 0.80 | 0.01 |
| 1680 | 438.4 | 12.236 | 0.78 | 0.01 |
| 1720 | 467.1 | 12.390 | 0.73 | 0.02 |
| 1760 | 489.7 | 12.680 | 0.66 | 0.06 |
| 1800 | 530.5 | 13.436 | 0.44 | 0.21 |
| 1840 | 559.7 | 13.852 | 0.28 | 0.73 |
| 1880 | 564.0 | 14.300 | 0.20 | 1.48 |
| 1920 | 581.8 | 14.465 | 0.10 | 2.25 |
| 1960 | 612.7 | 14.849 | 0.06 | 2.21 |
| 2000 | 648.4 | 14.978 | 0.04 | 2.02 |
| 2040 | 658.7 | 15.128 | 0.00 | 3.25 |
| 2080 | 663.4 | 15.209 | -0.01 | 4.57 |

Read in the same way, the runs give:

| Run | Order lost (K) | Flows (K) |
| --- | --- | --- |
| 1 | 1800 | 1880 |
| 2 | 1800 | 1880 |
| 3 | 1880 | 1920 |

Over 3 independent heating runs the order was lost at 1827 ± 27 K. That error is the runs' scatter, and leaves out the potential's own. It is the standard error of the mean, or half the step between rows if that is larger.

### The crystal beside its own melt

A second copy of the box was melted, and cooled to 1320 K. That melt and the crystal were each followed there for 8 ps at zero pressure. The enthalpy is from the crystal at rest. Errors are from five blocks, and are doubled, since blocks so short are correlated.

|  | Enthalpy (meV/atom) | V (Å³/atom) |
| --- | --- | --- |
| Crystal | 356.6 ± 12.7 | 11.966 ± 0.060 |
| Melt | 441.4 ± 5.2 | 14.417 ± 0.103 |

So the heat of melting at that temperature is 441.4 − 356.6 = 85 ± 14 meV per atom, and the volume changes by 14.417/11.966 − 1 = 20%. A melt that is thick at that temperature may not have had time to settle, which those errors leave out.

A surface takes away the barrier to melting, so such a melt was stacked on a slab of the crystal 31.8 Å thick, cut across the c axis where that leaves the least dipole. That gave 864 atoms, 52.4 Å long, with two interfaces of 216 Å². Copies settled for 4 ps at each temperature and then ran for 40 ps at zero pressure. Melting takes up heat and freezing gives it out, so the enthalpy shows which side grows. The table has it in meV per atom, from the mean of each run's first three values.

| Time (ps) | 1050 K | 1180 K | 1320 K | 1450 K | 1580 K | 1710 K |
| --- | --- | --- | --- | --- | --- | --- |
| 1 | 1.6 | 1.4 | 4.4 | -2.6 | -2.0 | -3.2 |
| 3 | -1.7 | -1.5 | -5.5 | -2.5 | -3.6 | 3.1 |
| 5 | 0.0 | 0.1 | 1.1 | 5.1 | 5.6 | 0.2 |
| 7 | 0.5 | -0.3 | 0.5 | 8.3 | 11.6 | -2.1 |
| 9 | -3.0 | 1.9 | 5.8 | 9.7 | 2.1 | -5.1 |
| 11 | -6.0 | 1.4 | -0.4 | 17.1 | 5.1 | -14.7 |
| 13 | -4.9 | -8.5 | -3.4 | 15.5 | 0.6 | -9.1 |
| 15 | -7.5 | -2.9 | -1.5 | 13.1 | -0.7 | -8.6 |
| 17 | -1.5 | -4.5 | -3.4 | 17.4 | -3.1 | 0.3 |
| 19 | -3.6 | -9.5 | 4.9 | 20.2 | -3.7 | 2.0 |
| 21 | -3.3 | -2.4 | -5.4 | 20.1 | 4.6 | -14.6 |
| 23 | 2.0 | -5.3 | 1.1 | 22.1 | 4.2 | 8.1 |
| 25 | -5.4 | -5.9 | -1.8 | 20.2 | 9.1 | -6.3 |
| 27 | -3.0 | -8.1 | -6.5 | 22.3 | 16.8 | -7.1 |
| 29 | -5.4 | -1.9 | -12.5 | 24.9 | 11.6 | 4.6 |
| 31 | -0.1 | -4.6 | -12.0 | 15.1 | 12.5 | -3.3 |
| 33 | -0.3 | -11.8 | -10.4 | 14.3 | -2.1 | -13.4 |
| 35 | 0.7 | 5.5 | -3.8 | 25.8 | 4.5 | 0.0 |
| 37 | 4.6 | -4.0 | -15.3 | 21.5 | 7.5 | 7.9 |
| 39 | 6.3 | -10.1 | -4.9 | 28.3 | 11.6 | -3.5 |

The mean of the last three values, over the heat of melting of 85 meV per atom, is the run's rise, which is about the share of the box that melted between those times. It misses what melted sooner, so it can be small in a hot run whose slab has gone. Its error is from the scatter between successive values, taken 1.6 times since they are correlated. The table also gives the share of each element's atoms in the slab that ended within 1.5 Å of where they began, and the share of the melt's atoms within 0.7 Å of the crystal's lattice, carried on beyond its faces, at the start and at the end. A run melts if its rise is over 6% and over twice its error. If instead no element kept 30% of its places, its slab counts as gone, by melting while it settled, provided that a colder run melted. Otherwise it has only left its places, as sliding would do too. It grows if half the melt ends on the lattice, or if the enthalpy fell by 6% and the share on the lattice rose by 10 points, since a cold melt also gives out heat by relaxing.

| T (K) | Rise (%) | O kept (%) | F kept (%) | Al kept (%) | Er kept (%) | Melt on the lattice (%) | Verdict |
| --- | --- | --- | --- | --- | --- | --- | --- |
| 1050 | 5 ± 4 | 99 | 92 | 100 | 96 | 5 to 3 | steady |
| 1180 | -3 ± 7 | 100 | 88 | 100 | 90 | 7 to 5 | steady |
| 1320 | -9 ± 7 | 78 | 50 | 77 | 68 | 6 to 7 | steady |
| 1450 | 30 ± 5 | 24 | 7 | 23 | 26 | 5 to 7 | melts |
| 1580 | 9 ± 7 | 15 | 4 | 15 | 17 | 6 to 5 | slab gone |
| 1710 | 2 ± 11 | 5 | 0 | 8 | 1 | 5 to 4 | slab gone |

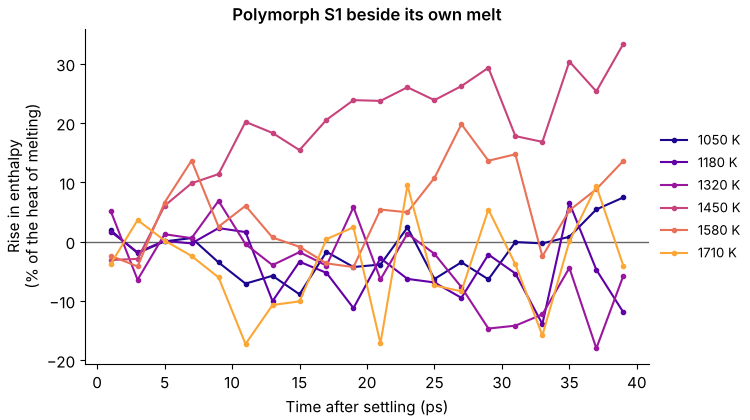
The enthalpy of a box of polymorph S1 and its melt against time, at 6 temperatures, from each run's start and as a share of the heat of melting. A rising line is melting, and a falling one is growth or a relaxing melt. A level line is a slab that neither melts nor grows, or one that has already gone. At 1580 and 1710 K the slab had gone, but any rise from the run's start to its end is too small or too uncertain to show by itself that it melted.

Beside its own melt it melted from 1450 K, and at 1320 K did not clearly melt in 40 ps. It was never seen to grow, so the melting point may be well below 1450 K, and below runs in which the slab stood. A complex crystal grows far more slowly than it melts, and a slab this thin can melt a little below the bulk. This is melting to a liquid of the same composition, and a real sample may first split into other compounds, which takes longer than any of these runs.

### Runs at fixed temperatures

Independent runs began from the crystal at rest. Each settled for 10 ps and was measured for 20 ps at zero pressure, and then ran for 20 ps in its mean cell with a weak thermostat, so that the vibrations are undisturbed. The temperatures were chosen from the runs above. The enthalpy is measured from the crystal at rest, and errors are from five blocks.

| T set (K) | T found (K) | Enthalpy (meV/atom) | V (Å³/atom) | a (Å) | b (Å) | c (Å) | α (°) | β (°) | γ (°) |
| --- | --- | --- | --- | --- | --- | --- | --- | --- | --- |
| 300 | 297 | 77.8 ± 0.5 | 11.441 ± 0.006 | 4.783 ± 0.004 | 7.271 ± 0.003 | 8.365 ± 0.004 | 79.47 ± 0.06 | 73.78 ± 0.08 | 87.66 ± 0.08 |
| 550 | 557 | 147.3 ± 1.7 | 11.539 ± 0.011 | 4.799 ± 0.005 | 7.294 ± 0.006 | 8.377 ± 0.010 | 79.58 ± 0.20 | 73.85 ± 0.13 | 87.73 ± 0.09 |
| 800 | 813 | 217.1 ± 1.5 | 11.659 ± 0.017 | 4.814 ± 0.009 | 7.339 ± 0.009 | 8.378 ± 0.016 | 79.70 ± 0.12 | 73.94 ± 0.23 | 87.79 ± 0.14 |
| 1075 | 1078 | 292.3 ± 3.5 | 11.828 ± 0.008 | 4.853 ± 0.006 | 7.342 ± 0.016 | 8.395 ± 0.015 | 80.09 ± 0.11 | 74.48 ± 0.06 | 87.92 ± 0.11 |
| 1325 | 1307 | 359.3 ± 2.7 | 11.974 ± 0.019 | 4.876 ± 0.006 | 7.409 ± 0.012 | 8.366 ± 0.024 | 80.33 ± 0.30 | 74.78 ± 0.30 | 87.87 ± 0.17 |

A run that is still changing shows a drift. These are successive tenths of each measured stretch, as the enthalpy in meV per atom and V in Å³ per atom.

| Tenth | 300 K | 550 K | 800 K | 1075 K | 1325 K |
| --- | --- | --- | --- | --- | --- |
| 1 | 79.7, 11.420 | 144.0, 11.566 | 221.5, 11.714 | 297.3, 11.793 | 342.3, 12.040 |
| 2 | 76.4, 11.437 | 145.9, 11.568 | 215.6, 11.664 | 299.0, 11.863 | 361.7, 11.994 |
| 3 | 79.1, 11.445 | 145.3, 11.507 | 208.3, 11.616 | 294.4, 11.800 | 368.1, 11.973 |
| 4 | 79.2, 11.414 | 150.4, 11.564 | 219.4, 11.633 | 277.4, 11.810 | 366.6, 11.880 |
| 5 | 77.1, 11.454 | 149.1, 11.565 | 220.8, 11.672 | 277.8, 11.856 | 353.2, 11.975 |
| 6 | 75.8, 11.464 | 142.9, 11.557 | 223.8, 11.733 | 287.1, 11.803 | 373.0, 12.057 |
| 7 | 76.4, 11.466 | 141.3, 11.507 | 218.2, 11.688 | 294.1, 11.827 | 358.7, 11.982 |
| 8 | 79.9, 11.415 | 146.9, 11.503 | 213.3, 11.628 | 293.7, 11.884 | 355.0, 11.951 |
| 9 | 77.2, 11.440 | 156.1, 11.524 | 214.8, 11.617 | 303.3, 11.819 | 350.1, 11.909 |
| 10 | 77.4, 11.457 | 150.8, 11.527 | 215.2, 11.621 | 298.7, 11.821 | 364.1, 11.979 |

Straight lines were put through the runs at 300, 550, 800, 1075 and 1325 K. They take the two coldest runs, and further ones for as long as the framework stands, no element diffuses and the relaxed frame stays within 3 meV per atom of the coldest's (below). A line's slope is Σ (T − T̄) y / Σ (T − T̄)², where T is the temperature found and Σ (T − T̄)² = 646019 K². With y = ln V, the volume's expansion is 29.380/646019 = 45 ± 3 × 10⁻⁶/K. The same for a, b and c gives 20 ± 2, 17 ± 3 and 1 ± 2 × 10⁻⁶/K. With y the enthalpy in meV, the heat capacity is 179924/646019 = 0.2785 meV/K per atom, or 3.23 ± 0.03 k. The errors are from the blocks' errors, or from the points' scatter about the line where that is larger. These are means over that range with classical nuclei, and a classical harmonic crystal has exactly 3 k.

### Whether it survives

The last frame of each run was relaxed at 0 K, cell and all. A crystal that only vibrated returns to its starting energy, one that gathered defects ends above it, and an end below it is a lower structure or distortion that this box can hold. The framework counts as standing if the order's mean over the atoms is over 0.2 and some element's is over 0.3.

| T (K) | O order | F order | Al order | Er order | Mean order | Relaxed energy (meV/atom) | Relaxed V (Å³/atom) | Atoms off their sites |
| --- | --- | --- | --- | --- | --- | --- | --- | --- |
| 300 | 0.98 | 0.96 | 0.99 | 0.99 | 0.97 | 0.0 | 11.314 | 0 |
| 550 | 0.97 | 0.93 | 0.98 | 0.97 | 0.95 | 0.0 | 11.309 | 0 |
| 800 | 0.96 | 0.89 | 0.96 | 0.96 | 0.92 | 0.0 | 11.309 | 0 |
| 1075 | 0.93 | 0.84 | 0.95 | 0.94 | 0.88 | 0.0 | 11.310 | 0 |
| 1325 | 0.91 | 0.79 | 0.93 | 0.91 | 0.85 | 0.0 | 11.310 | 0 |

The framework stood for 50 ps at 300, 550, 800, 1075 and 1325 K. Relaxed at 0 K, the last frame from 300, 550, 800, 1075 and 1325 K returned to the starting structure. No element's own diffusion was resolved while the framework stood.

### Thermal motion

The atoms' paths were followed over the last 40 ps of each run.

The mean squared displacement of O, in Å²:

| Time (ps) | 300 K | 550 K | 800 K | 1075 K | 1325 K |
| --- | --- | --- | --- | --- | --- |
| 0.05 | 0.029 | 0.053 | 0.079 | 0.106 | 0.133 |
| 0.10 | 0.033 | 0.061 | 0.094 | 0.129 | 0.169 |
| 0.15 | 0.034 | 0.064 | 0.098 | 0.137 | 0.179 |
| 0.25 | 0.035 | 0.065 | 0.102 | 0.145 | 0.191 |
| 0.45 | 0.029 | 0.058 | 0.093 | 0.135 | 0.180 |
| 0.75 | 0.029 | 0.057 | 0.092 | 0.133 | 0.178 |
| 1.35 | 0.031 | 0.059 | 0.091 | 0.135 | 0.182 |
| 2.30 | 0.030 | 0.059 | 0.092 | 0.134 | 0.183 |
| 4.00 | 0.031 | 0.060 | 0.096 | 0.132 | 0.182 |
| 6.00 | 0.033 | 0.060 | 0.090 | 0.132 | 0.180 |
| 8.00 | 0.032 | 0.060 | 0.094 | 0.137 | 0.177 |
| 10.00 | 0.031 | 0.063 | 0.094 | 0.136 | 0.178 |
| 12.00 | 0.033 | 0.062 | 0.092 | 0.137 | 0.175 |
| 14.00 | 0.030 | 0.059 | 0.090 | 0.124 | 0.190 |
| 16.00 | 0.033 | 0.063 | 0.089 | 0.133 | 0.181 |

The mean squared displacement of F, in Å²:

| Time (ps) | 300 K | 550 K | 800 K | 1075 K | 1325 K |
| --- | --- | --- | --- | --- | --- |
| 0.05 | 0.046 | 0.084 | 0.126 | 0.171 | 0.214 |
| 0.10 | 0.059 | 0.111 | 0.172 | 0.241 | 0.318 |
| 0.15 | 0.053 | 0.101 | 0.161 | 0.237 | 0.324 |
| 0.25 | 0.057 | 0.106 | 0.169 | 0.251 | 0.343 |
| 0.45 | 0.048 | 0.095 | 0.157 | 0.237 | 0.337 |
| 0.75 | 0.047 | 0.094 | 0.153 | 0.233 | 0.332 |
| 1.35 | 0.051 | 0.096 | 0.153 | 0.237 | 0.333 |
| 2.30 | 0.048 | 0.096 | 0.155 | 0.235 | 0.335 |
| 4.00 | 0.049 | 0.095 | 0.158 | 0.228 | 0.333 |
| 6.00 | 0.050 | 0.093 | 0.153 | 0.236 | 0.336 |
| 8.00 | 0.050 | 0.097 | 0.156 | 0.231 | 0.325 |
| 10.00 | 0.049 | 0.098 | 0.152 | 0.238 | 0.333 |
| 12.00 | 0.050 | 0.095 | 0.157 | 0.244 | 0.323 |
| 14.00 | 0.049 | 0.099 | 0.154 | 0.236 | 0.327 |
| 16.00 | 0.049 | 0.101 | 0.156 | 0.233 | 0.343 |

The mean squared displacement of Al, in Å²:

| Time (ps) | 300 K | 550 K | 800 K | 1075 K | 1325 K |
| --- | --- | --- | --- | --- | --- |
| 0.05 | 0.019 | 0.036 | 0.055 | 0.076 | 0.095 |
| 0.10 | 0.026 | 0.048 | 0.074 | 0.104 | 0.135 |
| 0.15 | 0.028 | 0.053 | 0.083 | 0.118 | 0.155 |
| 0.25 | 0.029 | 0.055 | 0.086 | 0.127 | 0.170 |
| 0.45 | 0.024 | 0.047 | 0.077 | 0.114 | 0.158 |
| 0.75 | 0.023 | 0.047 | 0.077 | 0.115 | 0.156 |
| 1.35 | 0.025 | 0.048 | 0.076 | 0.116 | 0.159 |
| 2.30 | 0.023 | 0.048 | 0.077 | 0.115 | 0.159 |
| 4.00 | 0.024 | 0.047 | 0.079 | 0.114 | 0.158 |
| 6.00 | 0.025 | 0.047 | 0.076 | 0.110 | 0.157 |
| 8.00 | 0.025 | 0.048 | 0.078 | 0.117 | 0.153 |
| 10.00 | 0.025 | 0.050 | 0.077 | 0.112 | 0.154 |
| 12.00 | 0.025 | 0.047 | 0.079 | 0.114 | 0.151 |
| 14.00 | 0.024 | 0.049 | 0.071 | 0.111 | 0.161 |
| 16.00 | 0.026 | 0.049 | 0.074 | 0.117 | 0.165 |

The mean squared displacement of Er, in Å²:

| Time (ps) | 300 K | 550 K | 800 K | 1075 K | 1325 K |
| --- | --- | --- | --- | --- | --- |
| 0.05 | 0.010 | 0.018 | 0.026 | 0.036 | 0.044 |
| 0.10 | 0.028 | 0.050 | 0.076 | 0.105 | 0.128 |
| 0.15 | 0.040 | 0.074 | 0.114 | 0.162 | 0.199 |
| 0.25 | 0.043 | 0.079 | 0.127 | 0.193 | 0.247 |
| 0.45 | 0.027 | 0.053 | 0.091 | 0.145 | 0.199 |
| 0.75 | 0.028 | 0.055 | 0.091 | 0.145 | 0.195 |
| 1.35 | 0.030 | 0.058 | 0.093 | 0.147 | 0.199 |
| 2.30 | 0.028 | 0.056 | 0.093 | 0.147 | 0.199 |
| 4.00 | 0.028 | 0.057 | 0.093 | 0.145 | 0.203 |
| 6.00 | 0.031 | 0.056 | 0.092 | 0.152 | 0.203 |
| 8.00 | 0.031 | 0.060 | 0.097 | 0.152 | 0.206 |
| 10.00 | 0.030 | 0.059 | 0.093 | 0.160 | 0.199 |
| 12.00 | 0.033 | 0.056 | 0.094 | 0.151 | 0.196 |
| 14.00 | 0.029 | 0.058 | 0.093 | 0.142 | 0.200 |
| 16.00 | 0.033 | 0.059 | 0.090 | 0.155 | 0.210 |

U is the variance of an atom's position along one direction, for the atoms that kept to one site, with their mean position over each picosecond within 1 Å of it, and B = 8π²U is the thermal factor that diffraction would measure. Their errors are from the scatter among copies of one site, and from how far the run was off its temperature, and are doubled, since the copies don't move independently. The counts and the furthest move compare an atom's mean position in the last picosecond with that in the first, so they leave out vibration and fast turning. D is a sixth of the slope of the mean squared displacement, between a tenth and four tenths of the run. It is resolved if it's over three times its error, from resampling the atoms, and ten atoms went beyond 2 Å, or if it's over twice its error and five went beyond 6 Å. The element then diffuses if two went beyond 6 Å, and otherwise D is an upper limit. Short of that, it changes place if any atom went beyond 2 Å, and strays if over a quarter of its atoms didn't keep to one site. Otherwise it vibrates, off its site if half its atoms ended over 0.5 Å from any.

| T (K) | Element | Atoms | Kept one site | Median from a site (Å) | U (Å²) | B (Å²) | Over 2 Å | Over 6 Å | Furthest (Å) | D (cm²/s) | Verdict |
| --- | --- | --- | --- | --- | --- | --- | --- | --- | --- | --- | --- |
| 300 | O | 48 | 48 | 0.01 | 0.0051 ± 0.0001 | 0.40 ± 0.01 | 0 | 0 | 0.1 | not resolved | vibrates |
| 300 | F | 156 | 156 | 0.02 | 0.0083 ± 0.0002 | 0.66 ± 0.01 | 0 | 0 | 0.1 | not resolved | vibrates |
| 300 | Al | 48 | 48 | 0.01 | 0.0041 ± 0.0001 | 0.33 ± 0.01 | 0 | 0 | 0.1 | not resolved | vibrates |
| 300 | Er | 36 | 36 | 0.02 | 0.0050 ± 0.0002 | 0.39 ± 0.01 | 0 | 0 | 0.1 | not resolved | vibrates |
| 550 | O | 48 | 48 | 0.03 | 0.0098 ± 0.0003 | 0.77 ± 0.02 | 0 | 0 | 0.1 | not resolved | vibrates |
| 550 | F | 156 | 156 | 0.04 | 0.0161 ± 0.0004 | 1.27 ± 0.04 | 0 | 0 | 0.1 | not resolved | vibrates |
| 550 | Al | 48 | 48 | 0.03 | 0.0080 ± 0.0002 | 0.63 ± 0.02 | 0 | 0 | 0.1 | not resolved | vibrates |
| 550 | Er | 36 | 36 | 0.04 | 0.0096 ± 0.0003 | 0.76 ± 0.02 | 0 | 0 | 0.1 | not resolved | vibrates |
| 800 | O | 48 | 48 | 0.03 | 0.0155 ± 0.0005 | 1.22 ± 0.04 | 0 | 0 | 0.1 | not resolved | vibrates |
| 800 | F | 156 | 156 | 0.05 | 0.0260 ± 0.0009 | 2.05 ± 0.07 | 0 | 0 | 0.2 | not resolved | vibrates |
| 800 | Al | 48 | 48 | 0.04 | 0.0128 ± 0.0005 | 1.01 ± 0.04 | 0 | 0 | 0.1 | not resolved | vibrates |
| 800 | Er | 36 | 36 | 0.04 | 0.0157 ± 0.0006 | 1.24 ± 0.05 | 0 | 0 | 0.2 | not resolved | vibrates |
| 1075 | O | 48 | 48 | 0.06 | 0.0223 ± 0.0003 | 1.76 ± 0.02 | 0 | 0 | 0.3 | not resolved | vibrates |
| 1075 | F | 156 | 154 | 0.09 | 0.0392 ± 0.0004 | 3.09 ± 0.03 | 0 | 0 | 1.1 | not resolved | vibrates |
| 1075 | Al | 48 | 48 | 0.07 | 0.0191 ± 0.0003 | 1.51 ± 0.02 | 0 | 0 | 0.3 | not resolved | vibrates |
| 1075 | Er | 36 | 36 | 0.08 | 0.0246 ± 0.0005 | 1.94 ± 0.04 | 0 | 0 | 0.3 | not resolved | vibrates |
| 1325 | O | 48 | 48 | 0.08 | 0.0299 ± 0.0010 | 2.36 ± 0.08 | 0 | 0 | 0.2 | not resolved | vibrates |
| 1325 | F | 156 | 155 | 0.11 | 0.0553 ± 0.0016 | 4.36 ± 0.12 | 0 | 0 | 0.7 | not resolved | vibrates |
| 1325 | Al | 48 | 48 | 0.08 | 0.0262 ± 0.0008 | 2.07 ± 0.06 | 0 | 0 | 0.2 | not resolved | vibrates |
| 1325 | Er | 36 | 36 | 0.11 | 0.0331 ± 0.0011 | 2.61 ± 0.09 | 0 | 0 | 0.4 | not resolved | vibrates |

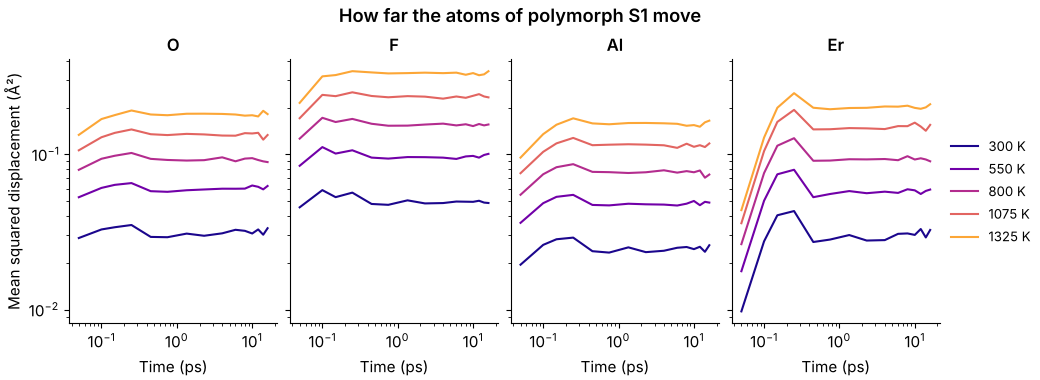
Each element's mean squared displacement against time in polymorph S1, with no defects put in. A level line is bounded motion, such as vibration or a group's turning, and one that keeps rising is hopping, diffusion or the sliding of layers or chains.

### Radial distributions

g(r) is the density of one element's atoms at a distance r from another's, over their mean density. It was gathered in the mean cell in steps of 0.05 Å, and is printed in steps of 0.1 Å from the first that isn't empty.

At 300 K:

| r (Å) | O–O | O–F | O–Al | O–Er | F–F | F–Al | F–Er | Al–Al | Al–Er | Er–Er |
| --- | --- | --- | --- | --- | --- | --- | --- | --- | --- | --- |
| 1.65 | 0 | 0 | 1.24 | 0 | 0 | 0.26 | 0 | 0 | 0 | 0 |
| 1.75 | 0 | 0 | 24.31 | 0 | 0 | 4.29 | 0 | 0 | 0 | 0 |
| 1.85 | 0 | 0 | 11.80 | 0 | 0 | 6.62 | 0 | 0 | 0 | 0 |
| 1.95 | 0 | 0 | 1.20 | 0 | 0 | 2.86 | 0 | 0 | 0 | 0 |
| 2.05 | 0 | 0 | 0.02 | 0.28 | 0 | 0.65 | 0.95 | 0 | 0 | 0 |
| 2.15 | 0 | 0 | 0 | 2.91 | 0.02 | 0.15 | 4.53 | 0 | 0 | 0 |
| 2.25 | 0 | 0 | 0 | 4.87 | 0.44 | 0.13 | 5.86 | 0 | 0 | 0 |
| 2.35 | 0 | 0.05 | 0 | 2.48 | 1.65 | 0.13 | 4.97 | 0 | 0 | 0 |
| 2.45 | 0 | 0.80 | 0 | 0.27 | 2.28 | 0.15 | 3.14 | 0 | 0 | 0 |
| 2.55 | 0.08 | 2.80 | 0 | 0 | 2.23 | 0.14 | 1.57 | 0 | 0 | 0 |
| 2.65 | 1.26 | 3.86 | 0.06 | 0 | 2.67 | 0.07 | 0.90 | 0 | 0 | 0 |
| 2.75 | 6.08 | 2.86 | 0.19 | 0 | 2.55 | 0.03 | 0.56 | 0.05 | 0 | 0 |
| 2.85 | 7.36 | 1.92 | 0.53 | 0 | 2.10 | 0.02 | 0.39 | 1.16 | 0 | 0 |
| 2.95 | 2.37 | 1.80 | 0.58 | 0 | 1.42 | 0.09 | 0.28 | 3.38 | 0.01 | 0 |
| 3.05 | 0.52 | 1.55 | 0.26 | 0 | 1.14 | 0.28 | 0.24 | 3.69 | 0.50 | 0 |
| 3.15 | 1.37 | 0.93 | 0.16 | 0 | 0.90 | 0.43 | 0.36 | 2.77 | 1.40 | 0 |
| 3.25 | 0.93 | 0.44 | 0.37 | 0 | 0.74 | 0.65 | 0.50 | 3.48 | 2.94 | 0 |
| 3.35 | 0.56 | 0.19 | 0.79 | 0 | 0.56 | 1.21 | 0.57 | 1.78 | 4.76 | 0 |
| 3.45 | 0.79 | 0.25 | 1.82 | 0 | 0.46 | 1.74 | 0.64 | 1.36 | 2.95 | 0.32 |
| 3.55 | 0.79 | 0.61 | 1.88 | 0.02 | 0.49 | 1.88 | 0.70 | 1.06 | 2.34 | 1.68 |
| 3.65 | 0.64 | 0.68 | 0.70 | 0.16 | 0.47 | 1.30 | 0.76 | 0.28 | 1.96 | 1.57 |
| 3.75 | 0.79 | 0.55 | 0.33 | 0.45 | 0.40 | 0.77 | 0.96 | 0.01 | 1.99 | 0.23 |
| 3.85 | 0.90 | 0.52 | 0.43 | 0.67 | 0.54 | 0.53 | 1.13 | 0 | 1.22 | 0.36 |
| 3.95 | 0.86 | 0.60 | 0.65 | 1.08 | 0.68 | 0.75 | 1.02 | 0 | 0.87 | 1.82 |
| 4.05 | 0.53 | 0.71 | 1.03 | 1.54 | 0.65 | 1.19 | 0.91 | 0 | 1.51 | 2.71 |
| 4.15 | 0.75 | 0.69 | 1.14 | 2.41 | 0.65 | 2.00 | 0.97 | 0 | 1.43 | 1.34 |
| 4.25 | 0.93 | 0.72 | 1.11 | 2.37 | 1.00 | 2.47 | 1.07 | 0 | 0.91 | 1.49 |
| 4.35 | 0.68 | 0.70 | 1.07 | 2.00 | 1.38 | 1.86 | 1.19 | 0 | 0.46 | 0.86 |
| 4.45 | 0.48 | 0.76 | 1.26 | 1.84 | 1.49 | 1.22 | 1.25 | 0 | 0.39 | 0.56 |
| 4.55 | 0.32 | 0.96 | 1.77 | 1.92 | 1.42 | 0.97 | 1.23 | 0.12 | 0.61 | 1.25 |
| 4.65 | 0.86 | 1.30 | 1.47 | 2.57 | 1.39 | 0.93 | 1.12 | 0.72 | 0.54 | 1.85 |
| 4.75 | 1.71 | 1.50 | 0.86 | 2.83 | 1.32 | 0.95 | 1.13 | 2.20 | 0.23 | 2.48 |
| 4.85 | 1.53 | 1.60 | 0.60 | 2.41 | 1.26 | 0.87 | 1.03 | 2.18 | 0.32 | 2.24 |
| 4.95 | 0.54 | 1.62 | 0.47 | 1.76 | 1.15 | 0.77 | 0.84 | 1.49 | 0.71 | 1.49 |
| 5.05 | 0.37 | 1.47 | 0.54 | 1.22 | 1.16 | 0.78 | 0.66 | 1.02 | 0.70 | 1.00 |
| 5.15 | 0.66 | 1.30 | 0.57 | 0.70 | 1.08 | 0.80 | 0.71 | 0.86 | 0.58 | 1.03 |
| 5.25 | 0.76 | 1.20 | 0.55 | 0.46 | 0.98 | 0.85 | 0.76 | 1.15 | 0.89 | 1.12 |
| 5.35 | 0.71 | 1.31 | 0.59 | 0.45 | 0.89 | 0.79 | 0.75 | 1.81 | 1.37 | 1.33 |
| 5.45 | 0.72 | 1.34 | 0.72 | 0.59 | 0.84 | 0.76 | 0.63 | 2.22 | 1.65 | 1.04 |
| 5.55 | 0.75 | 1.24 | 1.08 | 0.61 | 0.82 | 0.86 | 0.64 | 2.16 | 1.40 | 0.63 |
| 5.65 | 0.77 | 1.07 | 1.18 | 0.63 | 0.80 | 1.08 | 0.76 | 1.67 | 1.03 | 0.76 |
| 5.75 | 0.70 | 0.92 | 1.17 | 0.71 | 0.80 | 1.23 | 0.71 | 0.87 | 1.07 | 0.80 |
| 5.85 | 0.61 | 0.82 | 1.18 | 0.84 | 0.78 | 1.25 | 0.74 | 0.69 | 1.17 | 0.87 |
| 5.95 | 0.60 | 0.86 | 0.80 | 0.91 | 0.75 | 1.13 | 0.83 | 0.73 | 1.37 | 0.99 |

At 550 K:

| r (Å) | O–O | O–F | O–Al | O–Er | F–F | F–Al | F–Er | Al–Al | Al–Er | Er–Er |
| --- | --- | --- | --- | --- | --- | --- | --- | --- | --- | --- |
| 1.65 | 0 | 0 | 2.73 | 0 | 0 | 0.58 | 0 | 0 | 0 | 0 |
| 1.75 | 0 | 0 | 21.15 | 0 | 0 | 4.51 | 0 | 0 | 0 | 0 |
| 1.85 | 0 | 0 | 12.70 | 0 | 0 | 5.66 | 0 | 0 | 0 | 0 |
| 1.95 | 0 | 0 | 1.97 | 0.01 | 0 | 2.90 | 0.05 | 0 | 0 | 0 |
| 2.05 | 0 | 0 | 0.17 | 0.45 | 0 | 0.90 | 1.40 | 0 | 0 | 0 |
| 2.15 | 0 | 0 | 0.02 | 2.82 | 0.06 | 0.28 | 4.32 | 0 | 0 | 0 |
| 2.25 | 0 | 0.01 | 0 | 4.36 | 0.56 | 0.17 | 5.54 | 0 | 0 | 0 |
| 2.35 | 0 | 0.16 | 0.01 | 2.41 | 1.66 | 0.14 | 4.53 | 0 | 0 | 0 |
| 2.45 | 0.01 | 1.07 | 0 | 0.64 | 2.19 | 0.12 | 3.01 | 0 | 0 | 0 |
| 2.55 | 0.21 | 2.59 | 0.02 | 0.13 | 2.31 | 0.11 | 1.80 | 0 | 0 | 0 |
| 2.65 | 1.82 | 3.42 | 0.11 | 0.01 | 2.51 | 0.08 | 1.10 | 0 | 0 | 0 |
| 2.75 | 5.28 | 2.93 | 0.22 | 0 | 2.36 | 0.06 | 0.61 | 0.19 | 0 | 0 |
| 2.85 | 6.39 | 2.07 | 0.41 | 0 | 1.96 | 0.07 | 0.46 | 1.29 | 0 | 0 |
| 2.95 | 3.00 | 1.76 | 0.44 | 0 | 1.53 | 0.14 | 0.34 | 3.20 | 0.04 | 0 |
| 3.05 | 1.20 | 1.39 | 0.36 | 0 | 1.19 | 0.27 | 0.33 | 3.39 | 0.44 | 0 |
| 3.15 | 1.20 | 0.95 | 0.24 | 0 | 0.91 | 0.43 | 0.37 | 3.19 | 1.41 | 0 |
| 3.25 | 0.93 | 0.53 | 0.43 | 0 | 0.74 | 0.73 | 0.43 | 3.05 | 2.96 | 0 |
| 3.35 | 0.69 | 0.33 | 0.86 | 0 | 0.59 | 1.17 | 0.55 | 1.94 | 3.76 | 0.01 |
| 3.45 | 0.73 | 0.36 | 1.47 | 0 | 0.52 | 1.52 | 0.65 | 1.42 | 3.44 | 0.32 |
| 3.55 | 0.75 | 0.57 | 1.77 | 0.08 | 0.53 | 1.63 | 0.67 | 1.00 | 2.49 | 1.32 |
| 3.65 | 0.69 | 0.66 | 0.90 | 0.19 | 0.52 | 1.34 | 0.83 | 0.39 | 2.09 | 1.28 |
| 3.75 | 0.74 | 0.59 | 0.47 | 0.44 | 0.47 | 0.90 | 0.93 | 0.08 | 1.88 | 0.83 |
| 3.85 | 0.82 | 0.52 | 0.48 | 0.71 | 0.52 | 0.71 | 0.99 | 0 | 1.49 | 0.73 |
| 3.95 | 0.81 | 0.57 | 0.69 | 1.00 | 0.59 | 0.81 | 0.99 | 0 | 1.15 | 1.72 |
| 4.05 | 0.68 | 0.66 | 0.94 | 1.51 | 0.66 | 1.25 | 0.97 | 0 | 1.24 | 2.01 |
| 4.15 | 0.82 | 0.71 | 1.10 | 2.12 | 0.76 | 1.82 | 0.97 | 0 | 1.29 | 1.64 |
| 4.25 | 0.76 | 0.69 | 1.08 | 2.29 | 1.01 | 2.17 | 1.10 | 0 | 0.91 | 1.55 |
| 4.35 | 0.65 | 0.71 | 1.15 | 2.09 | 1.30 | 1.93 | 1.21 | 0 | 0.59 | 0.96 |
| 4.45 | 0.49 | 0.82 | 1.25 | 1.95 | 1.41 | 1.36 | 1.17 | 0.04 | 0.49 | 0.81 |
| 4.55 | 0.53 | 1.01 | 1.60 | 1.97 | 1.38 | 1.07 | 1.25 | 0.22 | 0.61 | 1.21 |
| 4.65 | 0.91 | 1.28 | 1.39 | 2.45 | 1.35 | 0.93 | 1.19 | 0.83 | 0.48 | 1.73 |
| 4.75 | 1.34 | 1.40 | 1.02 | 2.69 | 1.33 | 0.88 | 1.11 | 1.73 | 0.30 | 2.11 |
| 4.85 | 1.33 | 1.51 | 0.62 | 2.40 | 1.27 | 0.88 | 0.96 | 1.94 | 0.40 | 2.13 |
| 4.95 | 0.87 | 1.54 | 0.56 | 1.86 | 1.18 | 0.83 | 0.86 | 1.70 | 0.55 | 1.62 |
| 5.05 | 0.53 | 1.52 | 0.50 | 1.33 | 1.16 | 0.78 | 0.77 | 1.18 | 0.69 | 1.19 |
| 5.15 | 0.62 | 1.36 | 0.55 | 0.81 | 1.08 | 0.78 | 0.71 | 0.93 | 0.66 | 0.98 |
| 5.25 | 0.69 | 1.27 | 0.58 | 0.52 | 0.98 | 0.85 | 0.70 | 1.19 | 0.86 | 1.06 |
| 5.35 | 0.68 | 1.28 | 0.62 | 0.48 | 0.92 | 0.83 | 0.72 | 1.60 | 1.28 | 1.18 |
| 5.45 | 0.70 | 1.29 | 0.77 | 0.56 | 0.87 | 0.81 | 0.71 | 2.05 | 1.52 | 1.04 |
| 5.55 | 0.75 | 1.22 | 0.95 | 0.61 | 0.82 | 0.87 | 0.71 | 2.12 | 1.38 | 0.95 |
| 5.65 | 0.72 | 1.07 | 1.07 | 0.69 | 0.80 | 1.02 | 0.72 | 1.67 | 1.19 | 0.79 |
| 5.75 | 0.71 | 0.95 | 1.15 | 0.70 | 0.80 | 1.16 | 0.72 | 1.12 | 1.07 | 0.80 |
| 5.85 | 0.68 | 0.90 | 1.10 | 0.75 | 0.76 | 1.20 | 0.74 | 0.78 | 1.14 | 0.82 |
| 5.95 | 0.56 | 0.89 | 0.89 | 1.00 | 0.77 | 1.14 | 0.80 | 0.68 | 1.34 | 0.71 |

At 800 K:

| r (Å) | O–O | O–F | O–Al | O–Er | F–F | F–Al | F–Er | Al–Al | Al–Er | Er–Er |
| --- | --- | --- | --- | --- | --- | --- | --- | --- | --- | --- |
| 1.55 | 0 | 0 | 0.04 | 0 | 0 | 0.02 | 0 | 0 | 0 | 0 |
| 1.65 | 0 | 0 | 4.04 | 0 | 0 | 0.93 | 0 | 0 | 0 | 0 |
| 1.75 | 0 | 0 | 19.19 | 0 | 0 | 4.31 | 0 | 0 | 0 | 0 |
| 1.85 | 0 | 0 | 12.75 | 0 | 0 | 5.04 | 0 | 0 | 0 | 0 |
| 1.95 | 0 | 0 | 2.60 | 0.02 | 0 | 2.77 | 0.12 | 0 | 0 | 0 |
| 2.05 | 0 | 0 | 0.39 | 0.75 | 0.01 | 1.15 | 1.62 | 0 | 0 | 0 |
| 2.15 | 0 | 0 | 0.06 | 2.78 | 0.12 | 0.48 | 4.24 | 0 | 0 | 0 |
| 2.25 | 0 | 0.03 | 0 | 3.56 | 0.62 | 0.23 | 5.20 | 0 | 0 | 0 |
| 2.35 | 0 | 0.31 | 0.01 | 2.41 | 1.55 | 0.15 | 4.36 | 0 | 0 | 0 |
| 2.45 | 0.05 | 1.21 | 0.03 | 0.98 | 2.27 | 0.13 | 2.89 | 0 | 0 | 0 |
| 2.55 | 0.51 | 2.43 | 0.02 | 0.27 | 2.36 | 0.10 | 1.88 | 0 | 0 | 0 |
| 2.65 | 2.08 | 3.16 | 0.12 | 0.07 | 2.35 | 0.12 | 1.17 | 0.05 | 0 | 0 |
| 2.75 | 4.89 | 2.86 | 0.21 | 0.01 | 2.19 | 0.09 | 0.77 | 0.30 | 0 | 0 |
| 2.85 | 5.51 | 2.14 | 0.35 | 0 | 1.88 | 0.11 | 0.51 | 1.44 | 0 | 0 |
| 2.95 | 3.35 | 1.69 | 0.36 | 0 | 1.54 | 0.16 | 0.47 | 2.99 | 0.09 | 0 |
| 3.05 | 1.42 | 1.29 | 0.36 | 0 | 1.20 | 0.33 | 0.39 | 3.27 | 0.50 | 0 |
| 3.15 | 1.20 | 0.94 | 0.39 | 0 | 0.96 | 0.48 | 0.41 | 3.29 | 1.29 | 0 |
| 3.25 | 1.17 | 0.63 | 0.50 | 0 | 0.76 | 0.73 | 0.43 | 3.16 | 2.44 | 0 |
| 3.35 | 0.72 | 0.46 | 0.84 | 0.01 | 0.64 | 1.11 | 0.53 | 1.89 | 3.36 | 0.04 |
| 3.45 | 0.65 | 0.43 | 1.39 | 0.02 | 0.57 | 1.39 | 0.62 | 1.30 | 3.50 | 0.28 |
| 3.55 | 0.68 | 0.60 | 1.58 | 0.10 | 0.54 | 1.43 | 0.63 | 0.90 | 2.93 | 0.83 |
| 3.65 | 0.78 | 0.66 | 0.97 | 0.23 | 0.56 | 1.26 | 0.78 | 0.54 | 2.33 | 1.32 |
| 3.75 | 0.81 | 0.60 | 0.61 | 0.46 | 0.54 | 0.99 | 0.86 | 0.14 | 1.79 | 1.20 |
| 3.85 | 0.74 | 0.54 | 0.57 | 0.72 | 0.52 | 0.84 | 0.95 | 0.04 | 1.64 | 1.13 |
| 3.95 | 0.75 | 0.60 | 0.67 | 1.02 | 0.58 | 0.93 | 0.99 | 0.01 | 1.25 | 1.44 |
| 4.05 | 0.74 | 0.64 | 0.90 | 1.40 | 0.70 | 1.29 | 0.97 | 0 | 1.25 | 1.84 |
| 4.15 | 0.71 | 0.66 | 1.06 | 1.92 | 0.85 | 1.72 | 1.03 | 0 | 1.13 | 1.58 |
| 4.25 | 0.73 | 0.69 | 1.13 | 2.15 | 1.01 | 1.96 | 1.06 | 0 | 0.86 | 1.53 |
| 4.35 | 0.62 | 0.72 | 1.16 | 2.10 | 1.20 | 1.81 | 1.17 | 0 | 0.67 | 1.15 |
| 4.45 | 0.66 | 0.83 | 1.26 | 2.02 | 1.30 | 1.50 | 1.24 | 0.07 | 0.62 | 1.07 |
| 4.55 | 0.65 | 1.01 | 1.37 | 2.12 | 1.31 | 1.15 | 1.28 | 0.35 | 0.54 | 1.19 |
| 4.65 | 0.87 | 1.19 | 1.30 | 2.34 | 1.34 | 1.00 | 1.18 | 0.79 | 0.49 | 1.70 |
| 4.75 | 1.19 | 1.35 | 1.05 | 2.45 | 1.30 | 0.89 | 1.11 | 1.37 | 0.39 | 1.89 |
| 4.85 | 1.19 | 1.50 | 0.78 | 2.26 | 1.27 | 0.88 | 1.00 | 1.92 | 0.45 | 1.92 |
| 4.95 | 0.94 | 1.47 | 0.58 | 2.05 | 1.22 | 0.83 | 0.86 | 1.64 | 0.48 | 1.59 |
| 5.05 | 0.70 | 1.50 | 0.54 | 1.44 | 1.14 | 0.83 | 0.77 | 1.28 | 0.63 | 1.31 |
| 5.15 | 0.65 | 1.40 | 0.51 | 0.93 | 1.09 | 0.80 | 0.70 | 1.11 | 0.70 | 1.02 |
| 5.25 | 0.65 | 1.34 | 0.60 | 0.64 | 1.02 | 0.82 | 0.70 | 1.08 | 0.90 | 1.00 |
| 5.35 | 0.66 | 1.28 | 0.63 | 0.56 | 0.92 | 0.84 | 0.71 | 1.53 | 1.10 | 1.06 |
| 5.45 | 0.64 | 1.29 | 0.78 | 0.56 | 0.87 | 0.82 | 0.73 | 1.91 | 1.34 | 0.98 |
| 5.55 | 0.75 | 1.19 | 0.89 | 0.62 | 0.84 | 0.87 | 0.73 | 2.06 | 1.42 | 1.01 |
| 5.65 | 0.73 | 1.10 | 1.00 | 0.71 | 0.81 | 0.99 | 0.71 | 1.66 | 1.22 | 0.94 |
| 5.75 | 0.77 | 0.99 | 1.11 | 0.71 | 0.78 | 1.09 | 0.77 | 1.28 | 1.16 | 0.87 |
| 5.85 | 0.68 | 0.94 | 1.08 | 0.80 | 0.76 | 1.16 | 0.74 | 0.91 | 1.22 | 0.82 |
| 5.95 | 0.57 | 0.89 | 0.92 | 0.91 | 0.79 | 1.13 | 0.82 | 0.69 | 1.31 | 0.78 |

At 1075 K:

| r (Å) | O–O | O–F | O–Al | O–Er | F–F | F–Al | F–Er | Al–Al | Al–Er | Er–Er |
| --- | --- | --- | --- | --- | --- | --- | --- | --- | --- | --- |
| 1.55 | 0 | 0 | 0.07 | 0 | 0 | 0.06 | 0 | 0 | 0 | 0 |
| 1.65 | 0 | 0 | 5.12 | 0 | 0 | 1.12 | 0 | 0 | 0 | 0 |
| 1.75 | 0 | 0 | 17.07 | 0 | 0 | 4.26 | 0 | 0 | 0 | 0 |
| 1.85 | 0 | 0 | 12.74 | 0 | 0 | 4.52 | 0.01 | 0 | 0 | 0 |
| 1.95 | 0 | 0 | 3.56 | 0.09 | 0 | 2.70 | 0.26 | 0 | 0 | 0 |
| 2.05 | 0 | 0 | 0.70 | 0.98 | 0.02 | 1.31 | 1.95 | 0 | 0 | 0 |
| 2.15 | 0 | 0 | 0.11 | 2.80 | 0.17 | 0.57 | 4.05 | 0 | 0 | 0 |
| 2.25 | 0.01 | 0.08 | 0.06 | 3.03 | 0.73 | 0.29 | 4.77 | 0 | 0 | 0 |
| 2.35 | 0 | 0.42 | 0.03 | 2.49 | 1.50 | 0.16 | 4.05 | 0 | 0 | 0 |
| 2.45 | 0.17 | 1.30 | 0.06 | 1.02 | 2.08 | 0.13 | 2.91 | 0 | 0 | 0 |
| 2.55 | 0.80 | 2.37 | 0.08 | 0.39 | 2.36 | 0.14 | 1.84 | 0.01 | 0 | 0 |
| 2.65 | 2.17 | 2.81 | 0.11 | 0.11 | 2.28 | 0.12 | 1.31 | 0.13 | 0 | 0 |
| 2.75 | 4.54 | 2.73 | 0.22 | 0.04 | 2.10 | 0.13 | 0.87 | 0.56 | 0 | 0 |
| 2.85 | 4.70 | 2.19 | 0.26 | 0 | 1.81 | 0.15 | 0.67 | 1.32 | 0.02 | 0 |
| 2.95 | 3.55 | 1.63 | 0.29 | 0.01 | 1.53 | 0.23 | 0.54 | 2.49 | 0.13 | 0 |
| 3.05 | 2.05 | 1.38 | 0.41 | 0 | 1.27 | 0.36 | 0.45 | 3.26 | 0.62 | 0 |
| 3.15 | 1.32 | 0.94 | 0.37 | 0.01 | 1.01 | 0.52 | 0.42 | 3.43 | 1.37 | 0 |
| 3.25 | 1.12 | 0.66 | 0.57 | 0.02 | 0.82 | 0.73 | 0.47 | 2.97 | 2.21 | 0 |
| 3.35 | 0.68 | 0.57 | 0.85 | 0.02 | 0.65 | 0.98 | 0.51 | 2.12 | 3.02 | 0.07 |
| 3.45 | 0.66 | 0.57 | 1.31 | 0.06 | 0.61 | 1.21 | 0.60 | 1.37 | 3.13 | 0.31 |
| 3.55 | 0.64 | 0.60 | 1.34 | 0.12 | 0.56 | 1.31 | 0.66 | 1.00 | 2.90 | 0.78 |
| 3.65 | 0.69 | 0.65 | 1.10 | 0.27 | 0.54 | 1.23 | 0.73 | 0.46 | 2.46 | 1.00 |
| 3.75 | 0.81 | 0.59 | 0.82 | 0.45 | 0.54 | 1.13 | 0.84 | 0.24 | 2.09 | 1.27 |
| 3.85 | 0.74 | 0.58 | 0.60 | 0.66 | 0.56 | 0.97 | 0.91 | 0.11 | 1.68 | 1.26 |
| 3.95 | 0.69 | 0.59 | 0.64 | 0.95 | 0.63 | 1.04 | 0.97 | 0.03 | 1.38 | 1.47 |
| 4.05 | 0.72 | 0.64 | 0.89 | 1.28 | 0.72 | 1.29 | 1.01 | 0 | 1.24 | 1.80 |
| 4.15 | 0.80 | 0.65 | 0.93 | 1.70 | 0.87 | 1.58 | 1.01 | 0 | 1.00 | 1.60 |
| 4.25 | 0.77 | 0.70 | 1.10 | 1.99 | 1.01 | 1.78 | 1.07 | 0.02 | 0.87 | 1.45 |
| 4.35 | 0.68 | 0.77 | 1.16 | 2.18 | 1.15 | 1.76 | 1.15 | 0.02 | 0.78 | 1.27 |
| 4.45 | 0.59 | 0.90 | 1.30 | 2.11 | 1.25 | 1.48 | 1.18 | 0.14 | 0.62 | 1.20 |
| 4.55 | 0.62 | 0.97 | 1.32 | 2.23 | 1.28 | 1.29 | 1.19 | 0.36 | 0.56 | 1.19 |
| 4.65 | 0.78 | 1.15 | 1.24 | 2.29 | 1.27 | 1.05 | 1.21 | 0.76 | 0.52 | 1.42 |
| 4.75 | 1.05 | 1.24 | 1.01 | 2.36 | 1.28 | 0.97 | 1.12 | 1.19 | 0.48 | 1.70 |
| 4.85 | 1.11 | 1.38 | 0.77 | 2.28 | 1.27 | 0.90 | 1.04 | 1.59 | 0.52 | 1.76 |
| 4.95 | 1.01 | 1.45 | 0.69 | 1.89 | 1.22 | 0.84 | 0.91 | 1.55 | 0.52 | 1.72 |
| 5.05 | 0.89 | 1.51 | 0.58 | 1.63 | 1.17 | 0.80 | 0.83 | 1.52 | 0.63 | 1.38 |
| 5.15 | 0.76 | 1.44 | 0.60 | 1.06 | 1.10 | 0.77 | 0.77 | 1.28 | 0.74 | 1.16 |
| 5.25 | 0.71 | 1.36 | 0.59 | 0.81 | 1.02 | 0.82 | 0.71 | 1.27 | 0.84 | 1.03 |
| 5.35 | 0.59 | 1.29 | 0.68 | 0.62 | 0.95 | 0.83 | 0.70 | 1.39 | 1.05 | 1.13 |
| 5.45 | 0.66 | 1.25 | 0.78 | 0.59 | 0.89 | 0.88 | 0.72 | 1.70 | 1.25 | 1.04 |
| 5.55 | 0.64 | 1.17 | 0.87 | 0.60 | 0.83 | 0.94 | 0.72 | 1.74 | 1.30 | 0.95 |
| 5.65 | 0.72 | 1.08 | 0.92 | 0.72 | 0.83 | 0.99 | 0.73 | 1.64 | 1.29 | 0.92 |
| 5.75 | 0.70 | 1.02 | 0.93 | 0.74 | 0.79 | 1.05 | 0.73 | 1.47 | 1.25 | 0.84 |
| 5.85 | 0.75 | 0.96 | 0.99 | 0.77 | 0.77 | 1.09 | 0.76 | 0.99 | 1.18 | 0.79 |
| 5.95 | 0.61 | 0.90 | 1.00 | 0.90 | 0.79 | 1.07 | 0.79 | 0.70 | 1.29 | 0.73 |

At 1325 K:

| r (Å) | O–O | O–F | O–Al | O–Er | F–F | F–Al | F–Er | Al–Al | Al–Er | Er–Er |
| --- | --- | --- | --- | --- | --- | --- | --- | --- | --- | --- |
| 1.55 | 0 | 0 | 0.23 | 0 | 0 | 0.13 | 0 | 0 | 0 | 0 |
| 1.65 | 0 | 0 | 5.50 | 0 | 0 | 1.49 | 0 | 0 | 0 | 0 |
| 1.75 | 0 | 0 | 16.17 | 0 | 0 | 4.00 | 0 | 0 | 0 | 0 |
| 1.85 | 0 | 0 | 11.90 | 0.01 | 0 | 4.14 | 0.03 | 0 | 0 | 0 |
| 1.95 | 0 | 0 | 4.40 | 0.09 | 0 | 2.73 | 0.45 | 0 | 0 | 0 |
| 2.05 | 0 | 0 | 1.10 | 0.96 | 0.04 | 1.32 | 2.06 | 0 | 0 | 0 |
| 2.15 | 0 | 0.01 | 0.31 | 2.45 | 0.24 | 0.63 | 4.10 | 0 | 0 | 0 |
| 2.25 | 0 | 0.13 | 0.12 | 2.98 | 0.77 | 0.34 | 4.56 | 0 | 0 | 0 |
| 2.35 | 0.07 | 0.54 | 0.05 | 2.27 | 1.55 | 0.21 | 3.72 | 0 | 0 | 0 |
| 2.45 | 0.26 | 1.37 | 0.06 | 1.21 | 2.04 | 0.15 | 2.74 | 0 | 0 | 0 |
| 2.55 | 0.90 | 2.20 | 0.08 | 0.55 | 2.32 | 0.14 | 1.92 | 0.02 | 0 | 0 |
| 2.65 | 2.41 | 2.65 | 0.13 | 0.23 | 2.19 | 0.15 | 1.33 | 0.30 | 0 | 0 |
| 2.75 | 3.80 | 2.56 | 0.21 | 0.07 | 1.94 | 0.13 | 1.00 | 0.61 | 0 | 0 |
| 2.85 | 4.34 | 2.17 | 0.25 | 0.05 | 1.81 | 0.19 | 0.75 | 1.47 | 0.04 | 0 |
| 2.95 | 3.58 | 1.65 | 0.30 | 0.02 | 1.48 | 0.28 | 0.60 | 2.42 | 0.12 | 0 |
| 3.05 | 2.42 | 1.24 | 0.34 | 0.02 | 1.20 | 0.36 | 0.50 | 2.97 | 0.47 | 0 |
| 3.15 | 1.57 | 0.97 | 0.39 | 0.02 | 1.00 | 0.53 | 0.48 | 3.21 | 1.17 | 0 |
| 3.25 | 1.16 | 0.77 | 0.53 | 0.02 | 0.85 | 0.71 | 0.50 | 2.99 | 2.06 | 0.02 |
| 3.35 | 0.85 | 0.64 | 0.78 | 0.04 | 0.72 | 0.92 | 0.52 | 2.08 | 2.71 | 0.05 |
| 3.45 | 0.63 | 0.63 | 1.18 | 0.08 | 0.64 | 1.13 | 0.53 | 1.47 | 3.10 | 0.21 |
| 3.55 | 0.58 | 0.67 | 1.32 | 0.21 | 0.63 | 1.23 | 0.65 | 0.83 | 2.95 | 0.57 |
| 3.65 | 0.63 | 0.69 | 1.16 | 0.31 | 0.60 | 1.17 | 0.66 | 0.68 | 2.69 | 1.04 |
| 3.75 | 0.78 | 0.64 | 0.84 | 0.43 | 0.55 | 1.12 | 0.81 | 0.34 | 2.32 | 1.25 |
| 3.85 | 0.75 | 0.61 | 0.76 | 0.72 | 0.60 | 1.05 | 0.85 | 0.12 | 1.96 | 1.67 |
| 3.95 | 0.73 | 0.61 | 0.69 | 0.95 | 0.65 | 1.14 | 0.96 | 0.09 | 1.49 | 1.63 |
| 4.05 | 0.70 | 0.63 | 0.92 | 1.23 | 0.76 | 1.35 | 1.00 | 0.05 | 1.23 | 1.60 |
| 4.15 | 0.76 | 0.64 | 0.98 | 1.54 | 0.86 | 1.53 | 1.03 | 0.01 | 1.03 | 1.50 |
| 4.25 | 0.67 | 0.68 | 1.00 | 1.91 | 1.00 | 1.70 | 1.07 | 0.02 | 0.84 | 1.45 |
| 4.35 | 0.63 | 0.79 | 1.16 | 2.05 | 1.11 | 1.68 | 1.17 | 0.05 | 0.70 | 1.36 |
| 4.45 | 0.66 | 0.85 | 1.18 | 2.04 | 1.21 | 1.54 | 1.22 | 0.13 | 0.65 | 1.23 |
| 4.55 | 0.68 | 0.99 | 1.20 | 2.14 | 1.23 | 1.29 | 1.21 | 0.37 | 0.56 | 1.29 |
| 4.65 | 0.87 | 1.13 | 1.23 | 2.25 | 1.26 | 1.08 | 1.20 | 0.72 | 0.52 | 1.36 |
| 4.75 | 0.98 | 1.25 | 1.03 | 2.26 | 1.23 | 1.00 | 1.13 | 1.00 | 0.55 | 1.57 |
| 4.85 | 1.00 | 1.29 | 0.89 | 2.18 | 1.22 | 0.90 | 1.02 | 1.38 | 0.50 | 1.65 |
| 4.95 | 0.99 | 1.40 | 0.74 | 1.90 | 1.19 | 0.85 | 0.93 | 1.49 | 0.51 | 1.56 |
| 5.05 | 0.86 | 1.41 | 0.62 | 1.73 | 1.17 | 0.82 | 0.82 | 1.49 | 0.58 | 1.33 |
| 5.15 | 0.80 | 1.44 | 0.61 | 1.28 | 1.11 | 0.81 | 0.74 | 1.47 | 0.71 | 1.16 |
| 5.25 | 0.73 | 1.42 | 0.62 | 0.97 | 1.04 | 0.83 | 0.75 | 1.39 | 0.81 | 0.97 |
| 5.35 | 0.62 | 1.33 | 0.63 | 0.79 | 0.97 | 0.84 | 0.70 | 1.53 | 1.02 | 0.93 |
| 5.45 | 0.62 | 1.23 | 0.76 | 0.64 | 0.91 | 0.88 | 0.71 | 1.66 | 1.12 | 0.99 |
| 5.55 | 0.70 | 1.19 | 0.79 | 0.66 | 0.87 | 0.94 | 0.74 | 1.63 | 1.27 | 0.99 |
| 5.65 | 0.71 | 1.11 | 0.86 | 0.72 | 0.82 | 0.98 | 0.71 | 1.56 | 1.23 | 1.04 |
| 5.75 | 0.72 | 1.06 | 0.94 | 0.75 | 0.79 | 1.03 | 0.77 | 1.34 | 1.28 | 0.88 |
| 5.85 | 0.72 | 0.98 | 0.99 | 0.77 | 0.81 | 1.05 | 0.79 | 1.10 | 1.33 | 0.93 |
| 5.95 | 0.64 | 0.93 | 0.97 | 0.83 | 0.81 | 1.06 | 0.82 | 0.82 | 1.32 | 0.77 |

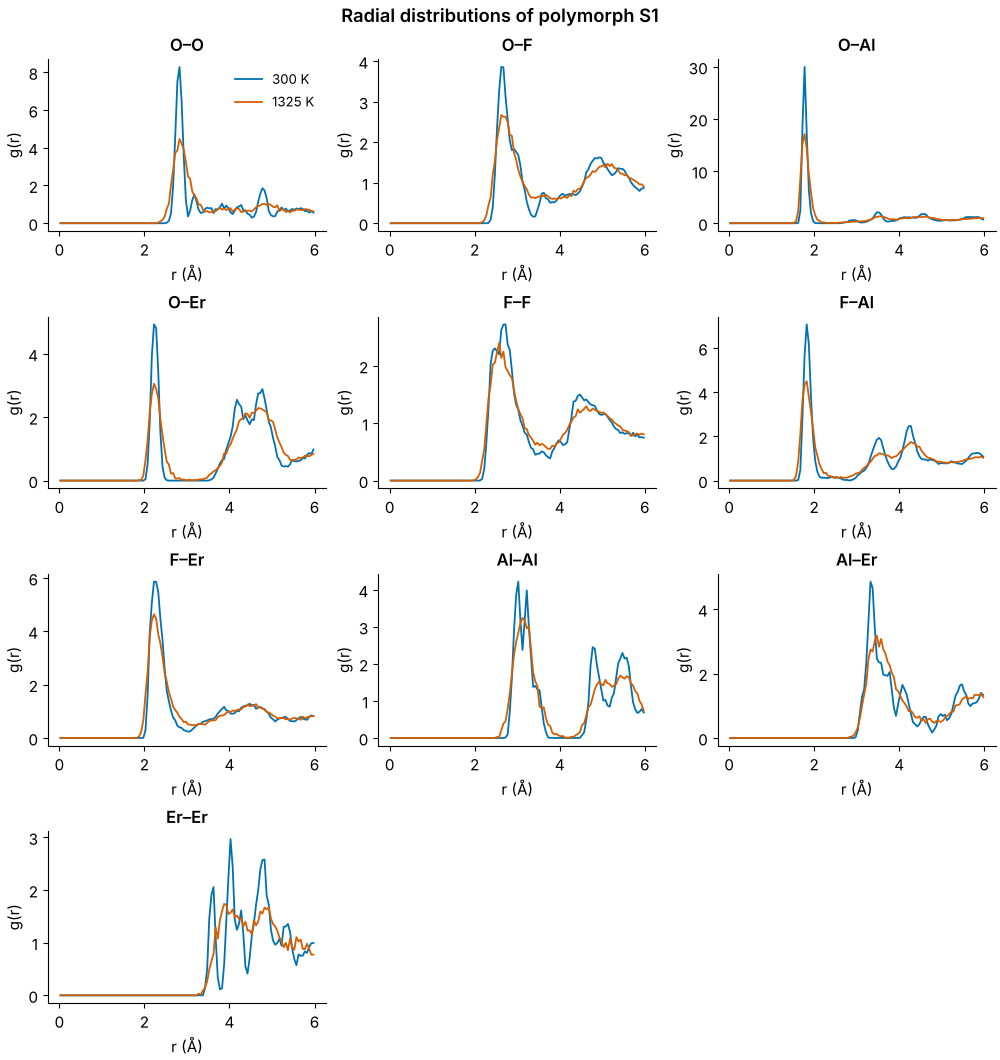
The radial distribution of each pair of elements in polymorph S1, at 300 and 1325 K.

The number of neighbours is the integral of 4πr²ρ g(r) out to the minimum after the first peak, on the finer steps. A peak under 0.8 doesn't count, and a pair is left out unless g(r), smoothed, then falls to under 1 and under 0.6 of the peak within the range gathered.

| T (K) | Pair | Peak (Å) | Height | Minimum (Å) | Of the second round the first | Of the first round the second |
| --- | --- | --- | --- | --- | --- | --- |
| 300 | O–O | 2.83 | 8.3 | 4.55 | 5.49 | 5.49 |
| 550 | O–O | 2.83 | 6.6 | 4.50 | 5.38 | 5.38 |
| 800 | O–O | 2.83 | 5.9 | 4.40 | 5.11 | 5.11 |
| 1075 | O–O | 2.88 | 5.1 | 4.50 | 5.29 | 5.29 |
| 1325 | O–O | 2.83 | 4.5 | 3.55 | 3.33 | 3.33 |
| 300 | O–F | 2.62 | 3.9 | 3.40 | 7.95 | 2.45 |
| 550 | O–F | 2.62 | 3.6 | 3.40 | 7.90 | 2.43 |
| 800 | O–F | 2.68 | 3.2 | 3.40 | 7.82 | 2.41 |
| 1075 | O–F | 2.73 | 2.9 | 3.45 | 7.88 | 2.43 |
| 1325 | O–F | 2.62 | 2.7 | 3.95 | 10.26 | 3.16 |
| 300 | O–Al | 1.78 | 30.0 | 2.25 | 2.25 | 2.25 |
| 550 | O–Al | 1.78 | 25.2 | 2.40 | 2.25 | 2.25 |
| 800 | O–Al | 1.78 | 21.6 | 2.30 | 2.25 | 2.25 |
| 1075 | O–Al | 1.78 | 17.8 | 2.35 | 2.25 | 2.25 |
| 1325 | O–Al | 1.78 | 17.1 | 2.45 | 2.27 | 2.27 |
| 300 | O–Er | 2.23 | 4.9 | 2.70 | 0.75 | 1.00 |
| 550 | O–Er | 2.23 | 4.5 | 2.80 | 0.75 | 1.00 |
| 800 | O–Er | 2.23 | 3.7 | 3.00 | 0.75 | 1.00 |
| 1075 | O–Er | 2.18 | 3.3 | 3.05 | 0.75 | 1.00 |
| 1325 | O–Er | 2.23 | 3.1 | 3.15 | 0.75 | 1.00 |
| 300 | F–F | 2.73 | 2.7 | 3.75 | 9.60 | 9.60 |
| 550 | F–F | 2.68 | 2.6 | 3.80 | 9.80 | 9.80 |
| 800 | F–F | 2.58 | 2.4 | 3.85 | 10.01 | 10.01 |
| 1075 | F–F | 2.58 | 2.4 | 3.75 | 9.41 | 9.41 |
| 1325 | F–F | 2.58 | 2.4 | 3.75 | 9.34 | 9.34 |
| 300 | F–Al | 1.83 | 7.1 | 2.85 | 1.00 | 3.25 |
| 550 | F–Al | 1.83 | 6.1 | 2.80 | 1.00 | 3.24 |
| 800 | F–Al | 1.83 | 5.3 | 2.80 | 1.00 | 3.24 |
| 1075 | F–Al | 1.78 | 5.0 | 2.75 | 0.98 | 3.19 |
| 1325 | F–Al | 1.83 | 4.5 | 2.70 | 0.97 | 3.14 |
| 300 | F–Er | 2.23 | 5.9 | 3.05 | 1.76 | 7.63 |
| 550 | F–Er | 2.27 | 5.6 | 3.05 | 1.76 | 7.64 |
| 800 | F–Er | 2.23 | 5.4 | 3.15 | 1.82 | 7.87 |
| 1075 | F–Er | 2.23 | 4.8 | 3.15 | 1.81 | 7.82 |
| 1325 | F–Er | 2.23 | 4.6 | 3.15 | 1.80 | 7.80 |
| 300 | Al–Al | 3.03 | 4.2 | 4.00 | 3.50 | 3.50 |
| 550 | Al–Al | 3.03 | 3.6 | 3.95 | 3.50 | 3.50 |
| 800 | Al–Al | 3.23 | 3.4 | 4.15 | 3.50 | 3.50 |
| 1075 | Al–Al | 3.12 | 3.6 | 4.10 | 3.50 | 3.50 |
| 1325 | Al–Al | 3.12 | 3.2 | 4.25 | 3.50 | 3.50 |
| 300 | Al–Er | 3.33 | 4.9 | 3.95 | 3.36 | 4.49 |
| 550 | Al–Er | 3.38 | 3.8 | 4.80 | 5.01 | 6.67 |
| 800 | Al–Er | 3.43 | 3.5 | 4.80 | 5.01 | 6.67 |
| 1075 | Al–Er | 3.43 | 3.3 | 4.80 | 4.97 | 6.62 |
| 1325 | Al–Er | 3.48 | 3.2 | 4.90 | 5.12 | 6.83 |
| 300 | Er–Er | 3.62 | 2.1 | 3.80 | 0.67 | 0.67 |
| 550 | Er–Er | 3.58 | 1.6 | 3.80 | 0.67 | 0.67 |

### Vibrational spectra

Each element's spectrum is the power of the Fourier transform of its velocities, in overlapping windows of 4 ps, with the frequencies corrected for the time step. For comparison the 864 harmonic modes of the same box were found at 0 K by finite displacements, up to 27.3 THz, and none is imaginary beyond 0.3i THz. The difference between the two is from expansion and anharmonic motion.

The spectrum of O in 1/THz, smoothed by a Gaussian of σ = 0.30 THz, up to 31.2 THz and without the empty rows:

| THz | Harmonic | 300 K | 550 K | 800 K | 1075 K | 1325 K |
| --- | --- | --- | --- | --- | --- | --- |
| 0.25 | 0.001 | 0.000 | 0.000 | 0.000 | 0.000 | 0.000 |
| 0.75 | 0.000 | 0.000 | 0.001 | 0.001 | 0.002 | 0.002 |
| 1.25 | 0.003 | 0.003 | 0.003 | 0.004 | 0.005 | 0.005 |
| 1.75 | 0.007 | 0.008 | 0.006 | 0.007 | 0.009 | 0.009 |
| 2.25 | 0.009 | 0.009 | 0.009 | 0.010 | 0.012 | 0.012 |
| 2.75 | 0.011 | 0.011 | 0.011 | 0.012 | 0.013 | 0.013 |
| 3.25 | 0.012 | 0.013 | 0.013 | 0.015 | 0.016 | 0.016 |
| 3.75 | 0.015 | 0.017 | 0.017 | 0.018 | 0.021 | 0.022 |
| 4.25 | 0.022 | 0.023 | 0.023 | 0.023 | 0.025 | 0.027 |
| 4.75 | 0.026 | 0.026 | 0.026 | 0.028 | 0.029 | 0.032 |
| 5.25 | 0.029 | 0.032 | 0.030 | 0.033 | 0.033 | 0.036 |
| 5.75 | 0.034 | 0.035 | 0.035 | 0.039 | 0.038 | 0.038 |
| 6.25 | 0.039 | 0.039 | 0.040 | 0.041 | 0.040 | 0.038 |
| 6.75 | 0.045 | 0.044 | 0.041 | 0.039 | 0.039 | 0.040 |
| 7.25 | 0.036 | 0.036 | 0.037 | 0.040 | 0.040 | 0.041 |
| 7.75 | 0.031 | 0.035 | 0.041 | 0.046 | 0.044 | 0.042 |
| 8.25 | 0.046 | 0.045 | 0.049 | 0.050 | 0.047 | 0.046 |
| 8.75 | 0.058 | 0.052 | 0.053 | 0.053 | 0.052 | 0.050 |
| 9.25 | 0.059 | 0.056 | 0.056 | 0.058 | 0.055 | 0.050 |
| 9.75 | 0.059 | 0.059 | 0.059 | 0.057 | 0.053 | 0.051 |
| 10.25 | 0.055 | 0.057 | 0.056 | 0.051 | 0.052 | 0.051 |
| 10.75 | 0.048 | 0.052 | 0.053 | 0.050 | 0.054 | 0.053 |
| 11.25 | 0.046 | 0.053 | 0.054 | 0.051 | 0.054 | 0.053 |
| 11.75 | 0.056 | 0.057 | 0.054 | 0.052 | 0.050 | 0.050 |
| 12.25 | 0.054 | 0.052 | 0.049 | 0.048 | 0.048 | 0.047 |
| 12.75 | 0.045 | 0.043 | 0.043 | 0.044 | 0.045 | 0.047 |
| 13.25 | 0.042 | 0.041 | 0.041 | 0.041 | 0.044 | 0.047 |
| 13.75 | 0.040 | 0.040 | 0.040 | 0.042 | 0.045 | 0.045 |
| 14.25 | 0.044 | 0.045 | 0.043 | 0.044 | 0.045 | 0.044 |
| 14.75 | 0.044 | 0.039 | 0.040 | 0.038 | 0.038 | 0.041 |
| 15.25 | 0.025 | 0.025 | 0.028 | 0.030 | 0.032 | 0.035 |
| 15.75 | 0.016 | 0.022 | 0.025 | 0.028 | 0.031 | 0.034 |
| 16.25 | 0.024 | 0.023 | 0.025 | 0.028 | 0.030 | 0.033 |
| 16.75 | 0.020 | 0.021 | 0.027 | 0.031 | 0.033 | 0.034 |
| 17.25 | 0.026 | 0.028 | 0.033 | 0.035 | 0.035 | 0.035 |
| 17.75 | 0.037 | 0.032 | 0.037 | 0.038 | 0.036 | 0.036 |
| 18.25 | 0.034 | 0.035 | 0.038 | 0.039 | 0.037 | 0.037 |
| 18.75 | 0.043 | 0.040 | 0.038 | 0.042 | 0.040 | 0.037 |
| 19.25 | 0.038 | 0.044 | 0.044 | 0.041 | 0.039 | 0.036 |
| 19.75 | 0.049 | 0.048 | 0.042 | 0.036 | 0.036 | 0.034 |
| 20.25 | 0.045 | 0.041 | 0.033 | 0.030 | 0.031 | 0.033 |
| 20.75 | 0.036 | 0.028 | 0.023 | 0.026 | 0.029 | 0.034 |
| 21.25 | 0.012 | 0.017 | 0.023 | 0.031 | 0.032 | 0.037 |
| 21.75 | 0.015 | 0.025 | 0.031 | 0.035 | 0.036 | 0.040 |
| 22.25 | 0.040 | 0.029 | 0.030 | 0.037 | 0.042 | 0.050 |
| 22.75 | 0.025 | 0.025 | 0.037 | 0.046 | 0.057 | 0.059 |
| 23.25 | 0.017 | 0.040 | 0.057 | 0.066 | 0.071 | 0.062 |
| 23.75 | 0.045 | 0.083 | 0.088 | 0.077 | 0.069 | 0.058 |
| 24.25 | 0.116 | 0.111 | 0.092 | 0.072 | 0.062 | 0.052 |
| 24.75 | 0.091 | 0.085 | 0.082 | 0.064 | 0.049 | 0.041 |
| 25.25 | 0.090 | 0.077 | 0.057 | 0.042 | 0.032 | 0.028 |
| 25.75 | 0.084 | 0.049 | 0.029 | 0.025 | 0.021 | 0.020 |
| 26.25 | 0.036 | 0.020 | 0.014 | 0.015 | 0.014 | 0.014 |
| 26.75 | 0.008 | 0.010 | 0.010 | 0.010 | 0.010 | 0.010 |
| 27.25 | 0.006 | 0.006 | 0.006 | 0.007 | 0.007 | 0.008 |
| 27.75 | 0.002 | 0.003 | 0.004 | 0.005 | 0.005 | 0.006 |
| 28.25 | 0.000 | 0.002 | 0.003 | 0.004 | 0.004 | 0.005 |
| 28.75 | 0.000 | 0.001 | 0.002 | 0.003 | 0.003 | 0.004 |
| 29.25 | 0.000 | 0.001 | 0.002 | 0.002 | 0.003 | 0.003 |
| 29.75 | 0.000 | 0.001 | 0.001 | 0.002 | 0.002 | 0.003 |
| 30.25 | 0.000 | 0.001 | 0.001 | 0.002 | 0.002 | 0.002 |
| 30.75 | 0.000 | 0.001 | 0.001 | 0.001 | 0.002 | 0.002 |
| 31.25 | 0.000 | 0.000 | 0.001 | 0.001 | 0.001 | 0.002 |

The spectrum of F in 1/THz, smoothed by a Gaussian of σ = 0.30 THz, up to 31.2 THz and without the empty rows:

| THz | Harmonic | 300 K | 550 K | 800 K | 1075 K | 1325 K |
| --- | --- | --- | --- | --- | --- | --- |
| 0.25 | 0.002 | 0.000 | 0.000 | 0.000 | 0.001 | 0.001 |
| 0.75 | 0.000 | 0.001 | 0.001 | 0.002 | 0.003 | 0.005 |
| 1.25 | 0.004 | 0.007 | 0.006 | 0.008 | 0.010 | 0.013 |
| 1.75 | 0.012 | 0.016 | 0.013 | 0.014 | 0.019 | 0.022 |
| 2.25 | 0.015 | 0.018 | 0.018 | 0.020 | 0.025 | 0.028 |
| 2.75 | 0.022 | 0.023 | 0.024 | 0.027 | 0.031 | 0.034 |
| 3.25 | 0.025 | 0.027 | 0.030 | 0.035 | 0.039 | 0.044 |
| 3.75 | 0.032 | 0.040 | 0.042 | 0.047 | 0.053 | 0.058 |
| 4.25 | 0.054 | 0.059 | 0.060 | 0.063 | 0.069 | 0.074 |
| 4.75 | 0.072 | 0.076 | 0.077 | 0.082 | 0.083 | 0.088 |
| 5.25 | 0.091 | 0.096 | 0.090 | 0.098 | 0.091 | 0.093 |
| 5.75 | 0.097 | 0.098 | 0.097 | 0.101 | 0.095 | 0.093 |
| 6.25 | 0.098 | 0.098 | 0.099 | 0.095 | 0.094 | 0.090 |
| 6.75 | 0.097 | 0.095 | 0.091 | 0.086 | 0.089 | 0.086 |
| 7.25 | 0.078 | 0.082 | 0.084 | 0.086 | 0.087 | 0.085 |
| 7.75 | 0.078 | 0.083 | 0.088 | 0.090 | 0.086 | 0.084 |
| 8.25 | 0.096 | 0.091 | 0.090 | 0.088 | 0.083 | 0.081 |
| 8.75 | 0.093 | 0.088 | 0.083 | 0.080 | 0.076 | 0.075 |
| 9.25 | 0.081 | 0.075 | 0.074 | 0.072 | 0.069 | 0.068 |
| 9.75 | 0.069 | 0.065 | 0.068 | 0.064 | 0.065 | 0.064 |
| 10.25 | 0.060 | 0.061 | 0.063 | 0.062 | 0.063 | 0.063 |
| 10.75 | 0.053 | 0.060 | 0.065 | 0.063 | 0.063 | 0.065 |
| 11.25 | 0.064 | 0.066 | 0.068 | 0.065 | 0.066 | 0.065 |
| 11.75 | 0.070 | 0.071 | 0.069 | 0.068 | 0.068 | 0.065 |
| 12.25 | 0.077 | 0.072 | 0.069 | 0.069 | 0.067 | 0.063 |
| 12.75 | 0.071 | 0.064 | 0.062 | 0.064 | 0.062 | 0.058 |
| 13.25 | 0.058 | 0.062 | 0.061 | 0.058 | 0.058 | 0.054 |
| 13.75 | 0.065 | 0.062 | 0.059 | 0.053 | 0.052 | 0.049 |
| 14.25 | 0.065 | 0.056 | 0.053 | 0.048 | 0.047 | 0.043 |
| 14.75 | 0.054 | 0.044 | 0.044 | 0.039 | 0.039 | 0.037 |
| 15.25 | 0.033 | 0.031 | 0.032 | 0.031 | 0.032 | 0.031 |
| 15.75 | 0.021 | 0.026 | 0.027 | 0.027 | 0.028 | 0.027 |
| 16.25 | 0.027 | 0.023 | 0.025 | 0.025 | 0.025 | 0.025 |
| 16.75 | 0.020 | 0.019 | 0.022 | 0.023 | 0.023 | 0.022 |
| 17.25 | 0.018 | 0.021 | 0.023 | 0.022 | 0.022 | 0.021 |
| 17.75 | 0.023 | 0.022 | 0.022 | 0.021 | 0.020 | 0.019 |
| 18.25 | 0.023 | 0.022 | 0.021 | 0.019 | 0.016 | 0.017 |
| 18.75 | 0.025 | 0.020 | 0.016 | 0.015 | 0.013 | 0.014 |
| 19.25 | 0.015 | 0.013 | 0.012 | 0.011 | 0.011 | 0.012 |
| 19.75 | 0.009 | 0.010 | 0.010 | 0.009 | 0.010 | 0.010 |
| 20.25 | 0.008 | 0.008 | 0.007 | 0.007 | 0.008 | 0.008 |
| 20.75 | 0.006 | 0.006 | 0.005 | 0.006 | 0.006 | 0.007 |
| 21.25 | 0.002 | 0.003 | 0.004 | 0.005 | 0.005 | 0.006 |
| 21.75 | 0.002 | 0.003 | 0.004 | 0.004 | 0.005 | 0.005 |
| 22.25 | 0.004 | 0.003 | 0.003 | 0.004 | 0.004 | 0.004 |
| 22.75 | 0.002 | 0.002 | 0.002 | 0.003 | 0.003 | 0.004 |
| 23.25 | 0.000 | 0.001 | 0.002 | 0.002 | 0.003 | 0.003 |
| 23.75 | 0.001 | 0.001 | 0.002 | 0.002 | 0.002 | 0.003 |
| 24.25 | 0.001 | 0.002 | 0.002 | 0.002 | 0.002 | 0.002 |
| 24.75 | 0.001 | 0.001 | 0.002 | 0.002 | 0.002 | 0.002 |
| 25.25 | 0.001 | 0.001 | 0.001 | 0.001 | 0.001 | 0.002 |
| 25.75 | 0.001 | 0.001 | 0.001 | 0.001 | 0.001 | 0.001 |
| 26.25 | 0.000 | 0.001 | 0.001 | 0.001 | 0.001 | 0.001 |
| 26.75 | 0.000 | 0.000 | 0.000 | 0.001 | 0.001 | 0.001 |
| 27.25 | 0.000 | 0.000 | 0.000 | 0.001 | 0.001 | 0.001 |
| 27.75 | 0.000 | 0.000 | 0.000 | 0.000 | 0.001 | 0.001 |
| 28.25 | 0.000 | 0.000 | 0.000 | 0.000 | 0.000 | 0.001 |
| 28.75 | 0.000 | 0.000 | 0.000 | 0.000 | 0.000 | 0.001 |

The spectrum of Al in 1/THz, smoothed by a Gaussian of σ = 0.30 THz, up to 31.2 THz and without the empty rows:

| THz | Harmonic | 300 K | 550 K | 800 K | 1075 K | 1325 K |
| --- | --- | --- | --- | --- | --- | --- |
| 0.25 | 0.002 | 0.000 | 0.000 | 0.000 | 0.001 | 0.001 |
| 0.75 | 0.000 | 0.001 | 0.002 | 0.002 | 0.003 | 0.003 |
| 1.25 | 0.005 | 0.006 | 0.006 | 0.007 | 0.009 | 0.010 |
| 1.75 | 0.012 | 0.015 | 0.012 | 0.013 | 0.016 | 0.017 |
| 2.25 | 0.016 | 0.018 | 0.017 | 0.018 | 0.021 | 0.021 |
| 2.75 | 0.020 | 0.020 | 0.021 | 0.021 | 0.023 | 0.023 |
| 3.25 | 0.022 | 0.023 | 0.024 | 0.025 | 0.024 | 0.026 |
| 3.75 | 0.027 | 0.029 | 0.028 | 0.028 | 0.029 | 0.030 |
| 4.25 | 0.030 | 0.031 | 0.030 | 0.030 | 0.033 | 0.034 |
| 4.75 | 0.030 | 0.031 | 0.031 | 0.033 | 0.036 | 0.038 |
| 5.25 | 0.035 | 0.038 | 0.036 | 0.039 | 0.039 | 0.041 |
| 5.75 | 0.038 | 0.040 | 0.040 | 0.043 | 0.042 | 0.043 |
| 6.25 | 0.041 | 0.042 | 0.043 | 0.044 | 0.044 | 0.043 |
| 6.75 | 0.045 | 0.044 | 0.043 | 0.040 | 0.043 | 0.043 |
| 7.25 | 0.034 | 0.035 | 0.038 | 0.041 | 0.044 | 0.044 |
| 7.75 | 0.030 | 0.034 | 0.041 | 0.046 | 0.047 | 0.046 |
| 8.25 | 0.040 | 0.043 | 0.048 | 0.051 | 0.048 | 0.049 |
| 8.75 | 0.049 | 0.050 | 0.050 | 0.050 | 0.048 | 0.050 |
| 9.25 | 0.048 | 0.049 | 0.049 | 0.051 | 0.048 | 0.051 |
| 9.75 | 0.046 | 0.046 | 0.048 | 0.050 | 0.050 | 0.053 |
| 10.25 | 0.045 | 0.046 | 0.051 | 0.052 | 0.056 | 0.057 |
| 10.75 | 0.040 | 0.049 | 0.059 | 0.058 | 0.064 | 0.064 |
| 11.25 | 0.055 | 0.061 | 0.068 | 0.065 | 0.071 | 0.067 |
| 11.75 | 0.069 | 0.076 | 0.078 | 0.071 | 0.071 | 0.065 |
| 12.25 | 0.088 | 0.079 | 0.074 | 0.069 | 0.064 | 0.060 |
| 12.75 | 0.073 | 0.065 | 0.060 | 0.062 | 0.060 | 0.055 |
| 13.25 | 0.063 | 0.062 | 0.058 | 0.057 | 0.057 | 0.054 |
| 13.75 | 0.065 | 0.060 | 0.056 | 0.055 | 0.055 | 0.053 |
| 14.25 | 0.063 | 0.057 | 0.054 | 0.057 | 0.055 | 0.053 |
| 14.75 | 0.053 | 0.051 | 0.053 | 0.053 | 0.052 | 0.053 |
| 15.25 | 0.044 | 0.045 | 0.049 | 0.048 | 0.052 | 0.052 |
| 15.75 | 0.039 | 0.048 | 0.049 | 0.047 | 0.051 | 0.051 |
| 16.25 | 0.052 | 0.045 | 0.046 | 0.046 | 0.048 | 0.049 |
| 16.75 | 0.038 | 0.036 | 0.044 | 0.048 | 0.048 | 0.049 |
| 17.25 | 0.034 | 0.045 | 0.050 | 0.052 | 0.051 | 0.049 |
| 17.75 | 0.057 | 0.056 | 0.058 | 0.056 | 0.050 | 0.048 |
| 18.25 | 0.070 | 0.062 | 0.059 | 0.054 | 0.045 | 0.045 |
| 18.75 | 0.077 | 0.061 | 0.049 | 0.047 | 0.041 | 0.042 |
| 19.25 | 0.054 | 0.046 | 0.042 | 0.040 | 0.037 | 0.037 |
| 19.75 | 0.041 | 0.042 | 0.039 | 0.035 | 0.033 | 0.033 |
| 20.25 | 0.039 | 0.041 | 0.033 | 0.030 | 0.029 | 0.029 |
| 20.75 | 0.041 | 0.031 | 0.023 | 0.024 | 0.024 | 0.027 |
| 21.25 | 0.015 | 0.016 | 0.019 | 0.022 | 0.022 | 0.024 |
| 21.75 | 0.010 | 0.018 | 0.021 | 0.023 | 0.022 | 0.021 |
| 22.25 | 0.028 | 0.019 | 0.019 | 0.020 | 0.020 | 0.023 |
| 22.75 | 0.016 | 0.013 | 0.017 | 0.019 | 0.021 | 0.023 |
| 23.25 | 0.007 | 0.014 | 0.019 | 0.021 | 0.023 | 0.022 |
| 23.75 | 0.013 | 0.024 | 0.026 | 0.024 | 0.023 | 0.021 |
| 24.25 | 0.029 | 0.032 | 0.029 | 0.025 | 0.022 | 0.020 |
| 24.75 | 0.027 | 0.030 | 0.029 | 0.024 | 0.018 | 0.016 |
| 25.25 | 0.033 | 0.028 | 0.022 | 0.017 | 0.013 | 0.012 |
| 25.75 | 0.029 | 0.019 | 0.012 | 0.011 | 0.009 | 0.009 |
| 26.25 | 0.013 | 0.008 | 0.006 | 0.007 | 0.007 | 0.007 |
| 26.75 | 0.003 | 0.005 | 0.005 | 0.005 | 0.005 | 0.005 |
| 27.25 | 0.003 | 0.003 | 0.003 | 0.003 | 0.004 | 0.004 |
| 27.75 | 0.001 | 0.002 | 0.002 | 0.003 | 0.003 | 0.004 |
| 28.25 | 0.000 | 0.001 | 0.002 | 0.002 | 0.002 | 0.003 |
| 28.75 | 0.000 | 0.001 | 0.001 | 0.002 | 0.002 | 0.003 |
| 29.25 | 0.000 | 0.001 | 0.001 | 0.001 | 0.002 | 0.002 |
| 29.75 | 0.000 | 0.001 | 0.001 | 0.001 | 0.002 | 0.002 |
| 30.25 | 0.000 | 0.000 | 0.001 | 0.001 | 0.001 | 0.002 |
| 30.75 | 0.000 | 0.000 | 0.001 | 0.001 | 0.001 | 0.002 |
| 31.25 | 0.000 | 0.000 | 0.001 | 0.001 | 0.001 | 0.001 |

The spectrum of Er in 1/THz, smoothed by a Gaussian of σ = 0.30 THz, up to 31.2 THz and without the empty rows:

| THz | Harmonic | 300 K | 550 K | 800 K | 1075 K | 1325 K |
| --- | --- | --- | --- | --- | --- | --- |
| 0.25 | 0.015 | 0.000 | 0.001 | 0.003 | 0.005 | 0.007 |
| 0.75 | 0.004 | 0.009 | 0.014 | 0.021 | 0.033 | 0.040 |
| 1.25 | 0.051 | 0.086 | 0.076 | 0.096 | 0.119 | 0.124 |
| 1.75 | 0.164 | 0.212 | 0.189 | 0.196 | 0.232 | 0.234 |
| 2.25 | 0.230 | 0.259 | 0.279 | 0.268 | 0.298 | 0.288 |
| 2.75 | 0.323 | 0.302 | 0.324 | 0.295 | 0.290 | 0.265 |
| 3.25 | 0.278 | 0.256 | 0.259 | 0.258 | 0.229 | 0.224 |
| 3.75 | 0.199 | 0.184 | 0.180 | 0.186 | 0.168 | 0.177 |
| 4.25 | 0.136 | 0.135 | 0.129 | 0.136 | 0.129 | 0.135 |
| 4.75 | 0.117 | 0.110 | 0.110 | 0.106 | 0.099 | 0.103 |
| 5.25 | 0.101 | 0.093 | 0.087 | 0.083 | 0.074 | 0.077 |
| 5.75 | 0.073 | 0.069 | 0.065 | 0.066 | 0.057 | 0.056 |
| 6.25 | 0.053 | 0.051 | 0.049 | 0.050 | 0.043 | 0.042 |
| 6.75 | 0.045 | 0.040 | 0.036 | 0.034 | 0.031 | 0.032 |
| 7.25 | 0.028 | 0.026 | 0.025 | 0.026 | 0.025 | 0.026 |
| 7.75 | 0.019 | 0.019 | 0.020 | 0.022 | 0.021 | 0.021 |
| 8.25 | 0.018 | 0.018 | 0.019 | 0.020 | 0.018 | 0.018 |
| 8.75 | 0.018 | 0.018 | 0.018 | 0.017 | 0.016 | 0.016 |
| 9.25 | 0.016 | 0.015 | 0.015 | 0.015 | 0.013 | 0.013 |
| 9.75 | 0.013 | 0.013 | 0.013 | 0.012 | 0.011 | 0.011 |
| 10.25 | 0.011 | 0.010 | 0.010 | 0.010 | 0.010 | 0.010 |
| 10.75 | 0.007 | 0.008 | 0.008 | 0.009 | 0.008 | 0.009 |
| 11.25 | 0.006 | 0.007 | 0.008 | 0.008 | 0.008 | 0.008 |
| 11.75 | 0.008 | 0.009 | 0.008 | 0.009 | 0.008 | 0.008 |
| 12.25 | 0.009 | 0.008 | 0.008 | 0.008 | 0.007 | 0.007 |
| 12.75 | 0.007 | 0.006 | 0.007 | 0.007 | 0.007 | 0.006 |
| 13.25 | 0.006 | 0.006 | 0.006 | 0.006 | 0.006 | 0.006 |
| 13.75 | 0.006 | 0.006 | 0.006 | 0.006 | 0.005 | 0.005 |
| 14.25 | 0.007 | 0.006 | 0.005 | 0.005 | 0.005 | 0.004 |
| 14.75 | 0.006 | 0.004 | 0.004 | 0.004 | 0.004 | 0.004 |
| 15.25 | 0.003 | 0.003 | 0.003 | 0.003 | 0.003 | 0.003 |
| 15.75 | 0.002 | 0.002 | 0.002 | 0.002 | 0.002 | 0.003 |
| 16.25 | 0.002 | 0.002 | 0.002 | 0.002 | 0.002 | 0.002 |
| 16.75 | 0.001 | 0.001 | 0.001 | 0.002 | 0.002 | 0.002 |
| 17.25 | 0.001 | 0.001 | 0.001 | 0.002 | 0.002 | 0.002 |
| 17.75 | 0.001 | 0.001 | 0.001 | 0.001 | 0.001 | 0.001 |
| 18.25 | 0.001 | 0.001 | 0.001 | 0.001 | 0.001 | 0.001 |
| 18.75 | 0.001 | 0.001 | 0.001 | 0.001 | 0.001 | 0.001 |
| 19.25 | 0.001 | 0.001 | 0.001 | 0.001 | 0.001 | 0.001 |
| 19.75 | 0.000 | 0.001 | 0.001 | 0.001 | 0.001 | 0.001 |
| 20.25 | 0.001 | 0.001 | 0.001 | 0.001 | 0.001 | 0.001 |
| 20.75 | 0.000 | 0.000 | 0.001 | 0.001 | 0.001 | 0.001 |
| 21.25 | 0.000 | 0.000 | 0.000 | 0.000 | 0.001 | 0.001 |
| 21.75 | 0.000 | 0.000 | 0.000 | 0.000 | 0.000 | 0.001 |

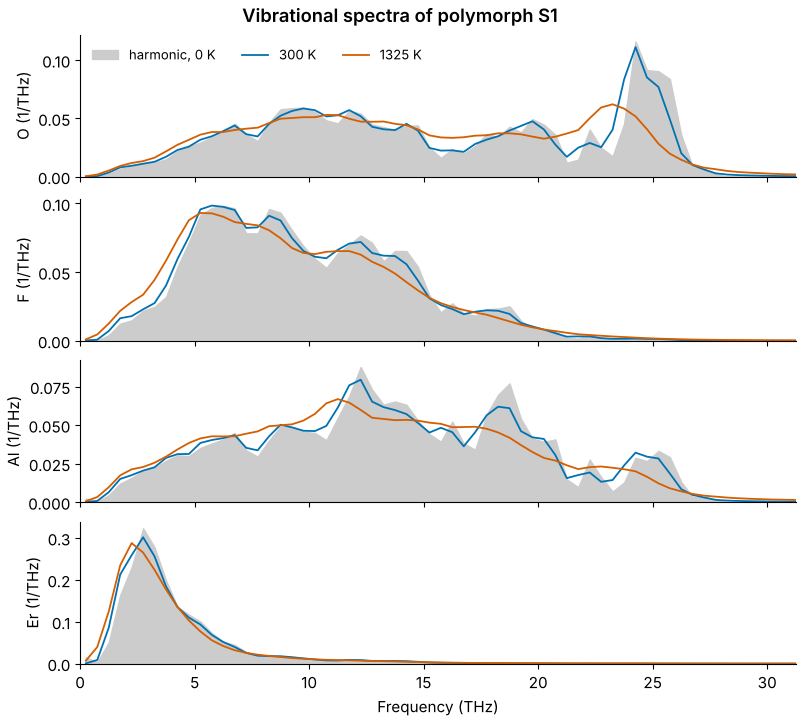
Each element's vibrational spectrum in polymorph S1, from its velocities at 300 and 1325 K, over the harmonic spectrum of the same box at 0 K (grey). Each curve has an area of 1.

Each element's mean frequency is the first moment of its spectrum before smoothing, from 0.2 THz to a quarter above the highest harmonic mode. Broad tails count in it, so it can rise while the peaks fall. The table has it in THz, with the error from the scatter between parts of the run, and its change from the harmonic one.

| Element | Harmonic | 300 K | 550 K | 800 K | 1075 K | 1325 K |
| --- | --- | --- | --- | --- | --- | --- |
| O | 15.67 | 15.55 ± 0.09 (−0.8%) | 15.39 ± 0.12 (−1.8%) | 15.17 ± 0.15 (−3.2%) | 15.03 ± 0.08 (−4.1%) | 14.94 ± 0.11 (−4.7%) |
| F | 9.86 | 9.71 ± 0.03 (−1.5%) | 9.73 ± 0.03 (−1.3%) | 9.60 ± 0.02 (−2.7%) | 9.52 ± 0.02 (−3.5%) | 9.42 ± 0.05 (−4.5%) |
| Al | 13.72 | 13.57 ± 0.03 (−1.1%) | 13.46 ± 0.10 (−1.9%) | 13.32 ± 0.06 (−2.9%) | 13.12 ± 0.05 (−4.4%) | 13.09 ± 0.07 (−4.6%) |
| Er | 4.11 | 4.03 ± 0.05 (−2.0%) | 4.04 ± 0.03 (−1.7%) | 4.02 ± 0.02 (−2.2%) | 3.85 ± 0.05 (−6.2%) | 3.88 ± 0.04 (−5.7%) |

In the runs beside the melt the potential warned, for 7% of the configurations, that its answers are less reliable.

## Field gradients at the nuclei of Er3Al4O4F13, polymorph S1

A nucleus with a spin above 1/2 isn't spherical, so its energy depends on its direction in the gradient of the electric field at its site. That gradient is a traceless tensor, zero at a cubic site, and comes mostly from the atom's own p and d electrons close to the nucleus. It is therefore a sensitive mark of how a site is bonded. Its principal values are ordered so that |Vxx| ≤ |Vyy| ≤ |Vzz|, and it is described by Vzz and the asymmetry η = |Vxx − Vyy|/|Vzz|. The sign of Vzz means little where η is near 1.

VASP finds the tensor from the all-electron density that the PAW method rebuilds inside each atom. The structures are held as they were relaxed in r²SCAN+rVV10, and the dispersion term, which hardly touches the density, is left out here. Each run is made in r²SCAN and again in LAK, a meta-GGA of another design, and the difference is the error bar. Each functional has its own zero of total energy, so the two energies can't be compared. The bar shows how far a value hangs on the functional, and leaves out the error of the structure, vibrations and spin–orbit coupling. Like atoms' values are averaged. A gradient under 0.005×10²¹ V/m² is within the numerical noise, and gets no η or coupling.

The coupling C_Q = eQVzz/h sets the levels of H = h C_Q [3Iz² − I(I + 1) + η(Ix² − Iy²)]/(4I(2I − 1)), whose transitions in no magnetic field are the lines of quadrupole resonance. Nuclear constants, which are inputs: ¹⁷O, spin 5/2, Q = -25.6 mb; ²⁷Al, spin 5/2, Q = 146.6 mb. The usual NMR nuclei of F have no quadrupole moment, so their gradients split no NMR line.

Polymorph S1 has the space group P1 and 24 atoms in its cell. The 4f shell of Er is frozen in the core, without spin.

They made up the lowest mixture of competing phases at 0 K in the learned potential of the structure search. DFT may favour another mixture, so a sample that split could hold other phases, with other spectra.

Values at Er are in VASP's tables but aren't used, since they hang on shells that this calculation treats poorly.

### Er3Al4O4F13, polymorph S1

Within 0.02 Å its space group is P1, and its cell of 24 atoms has these vectors in Å, which fix x, y and z: a₁ = (4.7292, -0.0052, 0.0081); a₂ = (0.2729, 7.1843, -0.0021); a₃ = (2.3312, 1.4188, 7.8506). Each atom's number in VASP's tables for this cell (a supercell has its own), its site and its fractional coordinates are:

```
  1 O1    0.35198 0.36731 0.97791
  2 O2    0.09233 0.32930 0.33416
  3 O3    0.93776 0.07548 0.16395
  4 O4    0.79898 0.54660 0.05533
  5 F1    0.29618 0.93917 0.36289
  6 F2    0.17365 0.68780 0.17370
  7 F3    0.50593 0.58982 0.38895
  8 F4    0.05756 0.91693 0.90509
  9 F5    0.98952 0.07757 0.59630
 10 F6    0.72693 0.45733 0.65477
 11 F7    0.40272 0.15555 0.73967
 12 F8    0.57954 0.72496 0.81541
 13 F9    0.13279 0.61949 0.69912
 14 F10   0.77396 0.85406 0.45598
 15 F11   0.49414 0.00271 0.00918
 16 F12   0.57479 0.17095 0.44903
 17 F13   0.93714 0.28175 0.85851
 18 Al1   0.69876 0.48857 0.87572
 19 Al2   0.95928 0.09015 0.36951
 20 Al3   0.19959 0.13818 0.96312
 21 Al4   0.09547 0.46466 0.13689
 22 Er1   0.21896 0.37735 0.55396
 23 Er2   0.69015 0.81421 0.16931
 24 Er3   0.35340 0.88779 0.64268
```

| Site | Atoms in the cell | Neighbours (within 1.2 times either atom's nearest, as they are or scaled by covalent radii, with no atom but hydrogen between; a cation among anions lists only those) |
| --- | --- | --- |
| O1 | 1 | 3 Al at 1.75–1.86 Å |
| O2 | 1 | 2 Al at 1.75–1.80 Å; 1 Er at 2.16 Å |
| O3 | 1 | 2 Al at 1.76–1.77 Å; 1 Er at 2.24 Å |
| O4 | 1 | 2 Al at 1.76–1.81 Å; 1 Er at 2.28 Å |
| F1 | 1 | 1 Al at 1.89 Å; 2 Er at 2.36–2.38 Å |
| F2 | 1 | 1 Al at 1.76 Å; 2 Er at 2.44–2.63 Å |
| F3 | 1 | 2 Er at 2.10–2.20 Å |
| F4 | 1 | 1 Al at 1.94 Å; 2 Er at 2.28–2.40 Å |
| F5 | 1 | 1 Al at 1.92 Å; 2 Er at 2.23–2.37 Å |
| F6 | 1 | 1 Al at 1.86 Å; 1 Er at 2.33 Å; 1 F at 2.43 Å |
| F7 | 1 | 1 Al at 1.82 Å; 2 Er at 2.26–2.33 Å |
| F8 | 1 | 1 Al at 1.80 Å; 1 Er at 2.18 Å |
| F9 | 1 | 2 Er at 2.14–2.25 Å; 1 Al at 2.28 Å; 1 F at 2.43 Å |
| F10 | 1 | 1 Al at 1.87 Å; 1 Er at 2.19 Å; 1 Er at 2.59 Å |
| F11 | 1 | 1 Al at 1.76 Å; 1 Er at 2.10 Å |
| F12 | 1 | 1 Al at 1.86 Å; 2 Er at 2.29–2.42 Å |
| F13 | 1 | 2 Al at 1.83–1.88 Å; 1 Er at 2.49 Å |
| Al1 | 1 | 2 O at 1.80–1.81 Å; 3 F at 1.80–1.86 Å; 1 F at 2.28 Å |
| Al2 | 1 | 2 O at 1.76–1.80 Å; 4 F at 1.86–1.92 Å |
| Al3 | 1 | 4 F at 1.76–1.94 Å; 2 O at 1.77–1.86 Å |
| Al4 | 1 | 3 O at 1.75–1.76 Å; 1 F at 1.76 Å |
| Er1 | 1 | 7 F at 2.10–2.49 Å; 1 O at 2.16 Å |
| Er2 | 1 | 7 F at 2.10–2.63 Å; 2 O at 2.24–2.28 Å |
| Er3 | 1 | 8 F at 2.14–2.42 Å |

The main run is in r²SCAN, on a 5×4×3 mesh of k-points. Its settings, its last cycles and its gradients are:

```
ENCUT = 600
LASPH = True
EDIFF = 4.8e-06
ISMEAR = 0
SIGMA = 0.03
METAGGA = R2SCAN
LEFG = True

       N       E                     dE             d eps       ncg     rms          rms(c)
DAV:   6    -0.287846087863E+03    0.57890E-04   -0.22190E-03 11644   0.369E-01    0.114E-01
DAV:   7    -0.287846078433E+03    0.94307E-05   -0.29986E-04 11516   0.132E-01    0.396E-02
DAV:   8    -0.287846073765E+03    0.46679E-05   -0.12748E-05  6036   0.517E-02
   1 F= -.28784607E+03 E0= -.28784607E+03  d E =-.111600E-31

Electric field gradients (V/A^2)
---------------------------------------------------------------------
 ion       V_xx      V_yy      V_zz      V_xy      V_xz      V_yz
---------------------------------------------------------------------
   1      -4.608    22.623   -18.016    29.228   -41.709    14.993
   2     -23.100    14.322     8.779     6.551    24.465   -13.497
   3     -21.131    -7.437    28.568    21.665    -4.857    -2.986
   4       2.456    -9.341     6.885   -11.042    38.543    14.151
   5      10.547   -18.945     8.398   -66.880     0.218     5.609
   6      19.696    36.141   -55.836    12.360   -13.600    24.172
   7     -13.342     2.862    10.479    13.057   -29.619   -34.584
   8     -29.585    11.933    17.652    33.845   -25.781    28.021
   9       1.455    -3.508     2.052     8.852    34.487    -2.786
  10      10.348   -51.970    41.622    -7.335     0.932    43.328
  11     -41.678     8.504    33.174   -12.775    11.327    11.254
  12     -14.818    37.131   -22.313   -39.593    25.205   -43.315
  13     -21.128    29.373    -8.245    18.955   -29.418     0.733
  14     -19.379     9.216    10.163    30.069   -22.287    -3.990
  15      27.742    -4.971   -22.771   -55.593    35.302   -22.314
  16      33.821     5.604   -39.425   -46.152   -48.468    -8.294
  17      -0.573    15.873   -15.300   -71.838     8.713   -17.113
  18       1.417     4.117    -5.534    -8.500   -13.240    -6.943
  19      20.094   -11.107    -8.987   -16.050   -11.261    -4.248
  20       8.110     8.541   -16.651    -0.830    17.826     4.764
  21       5.809    14.656   -20.466    30.282   -15.802     0.341
  22      70.245   -11.623   -58.622   -43.039    23.647   -28.519
  23     128.517  -177.076    48.559    -4.457    19.202    85.776
  24      43.815   -24.784   -19.031    59.423    32.800    54.170
```

For an error bar it is repeated in LAK, on a 5×4×3 mesh of k-points. Its settings, its last cycles and its gradients are:

```
ENCUT = 600
LASPH = True
EDIFF = 4.8e-06
ISMEAR = 0
SIGMA = 0.03
METAGGA = LAK
LEFG = True

       N       E                     dE             d eps       ncg     rms          rms(c)
DAV:   6     0.166585474466E+02    0.30188E-03   -0.24198E-03 11204   0.516E-01    0.117E-01
DAV:   7     0.166584250925E+02   -0.12235E-03   -0.25490E-04 11956   0.118E-01    0.289E-02
DAV:   8     0.166584248552E+02   -0.23732E-06   -0.18304E-05  6716   0.802E-02
   1 F= 0.16658425E+02 E0= 0.16658425E+02  d E =-.113630E-22

Electric field gradients (V/A^2)
---------------------------------------------------------------------
 ion       V_xx      V_yy      V_zz      V_xy      V_xz      V_yz
---------------------------------------------------------------------
   1      -4.788    22.132   -17.344    28.110   -40.876    14.795
   2     -22.456    14.322     8.134     5.650    23.501   -13.258
   3     -20.019    -8.690    28.709    20.147    -4.728    -2.938
   4       2.535    -9.684     7.149   -10.916    37.994    12.792
   5       9.283   -16.878     7.595   -63.978    -0.158     3.830
   6      17.469    34.937   -52.407    11.862   -14.055    23.821
   7     -10.820     2.518     8.302    10.958   -27.550   -31.626
   8     -27.482    12.734    14.748    32.222   -22.890    26.769
   9       0.603    -3.246     2.644     8.926    32.854    -2.537
  10       8.808   -49.472    40.664    -6.490     0.747    41.228
  11     -39.448     8.448    31.000   -13.040    10.518    10.631
  12     -14.594    36.388   -21.794   -37.038    22.684   -41.398
  13     -20.014    26.826    -6.812    16.008   -27.449    -0.177
  14     -19.372     9.761     9.611    29.093   -20.802    -3.991
  15      25.758    -3.925   -21.833   -52.665    33.076   -20.542
  16      32.654     5.459   -38.113   -44.276   -45.471    -7.943
  17      -0.917    16.334   -15.417   -68.759     8.237   -16.587
  18       0.996     4.363    -5.360    -8.931   -13.169    -6.809
  19      20.165   -10.940    -9.226   -16.154   -11.232    -4.326
  20       8.143     8.639   -16.782    -1.089    17.992     4.741
  21       5.261    15.462   -20.724    30.237   -15.481     0.634
  22      80.629   -20.491   -60.138   -42.053    27.513   -33.826
  23     143.393  -194.546    51.153    -4.797    23.860    93.715
  24      48.733   -26.665   -22.068    68.578    36.423    60.010
```

At Al4, atom 21 of the table, the tensor's principal values are -9.21, -33.30 and 42.51 V/Å². As 1 V/Å² is 10²⁰ V/m², Vzz = 4.251×10²¹ V/m², and η = |-0.921 − (-3.330)|/4.251 = 0.57. Its coupling is C_Q = eQVzz/h = 0.02418 × (146.6) × (4.251) = 15.069 MHz.

| Site | Atoms | Vzz (10²¹ V/m²) | η |
| --- | --- | --- | --- |
| O1 | 1 | -6.436 ± 0.150 | 0.37 ± 0.02 |
| O2 | 1 | -3.920 ± 0.149 | 0.45 ± 0.02 |
| O3 | 1 | -3.708 ± 0.173 | 0.61 ± 0.08 |
| O4 | 1 | +4.343 ± 0.045 | 0.99 ± 0.04 |
| F1 | 1 | -7.294 ± 0.373 | 0.77 ± 0.01 |
| F2 | 1 | -6.492 ± 0.296 | 0.40 ± 0.01 |
| F3 | 1 | +5.547 ± 0.537 | 0.33 ± 0.05 |
| F4 | 1 | -6.471 ± 0.450 | 0.34 ± 0.04 |
| F5 | 1 | +3.670 ± 0.169 | 0.90 ± 0.01 |
| F6 | 1 | -6.959 ± 0.357 | 0.69 ± 0.03 |
| F7 | 1 | -4.710 ± 0.213 | 0.61 ± 0.03 |
| F8 | 1 | +8.246 ± 0.431 | 0.13 ± <0.01 |
| F9 | 1 | -4.788 ± 0.399 | 0.58 ± 0.03 |
| F10 | 1 | -4.387 ± 0.156 | 0.73 ± <0.01 |
| F11 | 1 | +8.538 ± 0.502 | 0.12 ± 0.01 |
| F12 | 1 | +7.884 ± 0.357 | 0.90 ± 0.01 |
| F13 | 1 | +8.345 ± 0.310 | 0.56 ± 0.02 |
| Al1 | 1 | -2.044 ± 0.009 | 0.26 ± 0.01 |
| Al2 | 1 | +2.896 ± 0.011 | 0.61 ± <0.01 |
| Al3 | 1 | -2.658 ± 0.025 | 0.33 ± 0.01 |
| Al4 | 1 | +4.251 ± <0.001 | 0.57 ± <0.01 |

| Site | Nucleus | C_Q (MHz) | Lines with no applied or hyperfine field (MHz) |
| --- | --- | --- | --- |
| O1 | ¹⁷O | +3.98 ± 0.09 | 0.68, 1.17 |
| O2 | ¹⁷O | +2.43 ± 0.09 | 0.44, 0.70 |
| O3 | ¹⁷O | +2.30 ± 0.11 | 0.46, 0.65 |
| O4 | ¹⁷O | -2.69 ± 0.03 | 0.71, 0.71 |
| Al1 | ²⁷Al | -7.24 ± 0.03 | 1.17, 2.14 |
| Al2 | ²⁷Al | +10.27 ± 0.04 | 2.06, 2.90 |
| Al3 | ²⁷Al | -9.42 ± 0.09 | 1.57, 2.77 |
| Al4 | ²⁷Al | +15.07 ± <0.01 | 2.94, 4.28 |

### Al2O3, a competing phase

Within 0.02 Å its space group is R-3c, and its cell of 10 atoms has these vectors in Å, which fix x, y and z: a₁ = (-4.7497, 0.0000, 0.0000); a₂ = (2.3749, -4.1134, 0.0000); a₃ = (2.3749, 1.3711, 4.3212). Each atom's number in VASP's tables for this cell (a supercell has its own), its site and its fractional coordinates are:

```
  1 O1    0.80634 0.25000 0.75000
  2 O1    0.80634 0.05634 0.25000
  3 O1    0.19366 0.94366 0.75000
  4 O1    0.50000 0.55634 0.75000
  5 O1    0.50000 0.44366 0.25000
  6 O1    0.19366 0.75000 0.25000
  7 Al1   0.29629 0.14814 0.44443
  8 Al1   0.70371 0.35186 0.05557
  9 Al1   0.29629 0.64814 0.94443
 10 Al1   0.70371 0.85186 0.55557
```

| Site | Atoms in the cell | Neighbours (within 1.2 times either atom's nearest, as they are or scaled by covalent radii, with no atom but hydrogen between; a cation among anions lists only those) |
| --- | --- | --- |
| O1 | 6 | 4 Al at 1.85–1.96 Å |
| Al1 | 4 | 6 O at 1.85–1.96 Å |

The main run is in r²SCAN, on a 7×6×5 mesh of k-points. Its settings, its last cycles and its gradients are:

```
ENCUT = 600
LASPH = True
EDIFF = 2e-06
ISMEAR = 0
SIGMA = 0.03
METAGGA = R2SCAN
LEFG = True

       N       E                     dE             d eps       ncg     rms          rms(c)
DAV:   6    -0.963275676274E+02   -0.52777E-06   -0.90865E-05 10712   0.962E-02    0.152E-02
DAV:   7    -0.963275831022E+02   -0.15475E-04   -0.20566E-06  6360   0.237E-02    0.560E-03
DAV:   8    -0.963275826613E+02    0.44082E-06   -0.26318E-06  6352   0.147E-02
   1 F= -.96327583E+02 E0= -.96327583E+02  d E =-.140546E-15

Electric field gradients (V/A^2)
---------------------------------------------------------------------
 ion       V_xx      V_yy      V_zz      V_xy      V_xz      V_yz
---------------------------------------------------------------------
   1       9.663    -6.149    -3.514    -0.016    -0.001   -33.740
   2      -2.170     5.689    -3.519     6.822   -29.230    16.865
   3      -2.170     5.689    -3.519     6.821   -29.230    16.865
   4      -2.165     5.689    -3.524    -6.843    29.228    16.878
   5      -2.166     5.689    -3.524    -6.844    29.229    16.878
   6       9.663    -6.149    -3.514    -0.016    -0.001   -33.740
   7      -3.014    -3.015     6.029     0.001     0.000    -0.000
   8      -3.014    -3.013     6.028    -0.001    -0.000    -0.000
   9      -3.014    -3.013     6.028    -0.001     0.000    -0.000
  10      -3.014    -3.015     6.029     0.001     0.000    -0.000
```

For an error bar it is repeated in LAK, on a 7×6×5 mesh of k-points. Its settings, its last cycles and its gradients are:

```
ENCUT = 600
LASPH = True
EDIFF = 2e-06
ISMEAR = 0
SIGMA = 0.03
METAGGA = LAK
LEFG = True

       N       E                     dE             d eps       ncg     rms          rms(c)
DAV:   6    -0.727217511985E+02    0.20222E-04   -0.78170E-04 11448   0.293E-01    0.645E-02
DAV:   7    -0.727217749733E+02   -0.23775E-04   -0.55869E-05 11448   0.935E-02    0.666E-03
DAV:   8    -0.727217759904E+02   -0.10171E-05   -0.19440E-06  6352   0.193E-02
   1 F= -.72721776E+02 E0= -.72721776E+02  d E =-.459772E-12

Electric field gradients (V/A^2)
---------------------------------------------------------------------
 ion       V_xx      V_yy      V_zz      V_xy      V_xz      V_yz
---------------------------------------------------------------------
   1       9.611    -6.007    -3.603    -0.013    -0.002   -33.574
   2      -2.080     5.686    -3.606     6.740   -29.083    16.783
   3      -2.080     5.687    -3.607     6.740   -29.083    16.783
   4      -2.077     5.688    -3.611    -6.759    29.082    16.793
   5      -2.077     5.688    -3.611    -6.759    29.082    16.793
   6       9.610    -6.008    -3.603    -0.013    -0.002   -33.574
   7      -2.892    -2.892     5.784     0.001     0.000    -0.000
   8      -2.892    -2.891     5.783    -0.001    -0.000    -0.000
   9      -2.892    -2.891     5.783    -0.001     0.000    -0.000
  10      -2.892    -2.892     5.784     0.001     0.000    -0.000
```

At Al1, atom 7 of the table, the tensor's principal values are -3.01, -3.02 and 6.03 V/Å². As 1 V/Å² is 10²⁰ V/m², Vzz = 0.603×10²¹ V/m², and η = |-0.301 − (-0.302)|/0.603 = 0.00. Its coupling is C_Q = eQVzz/h = 0.02418 × (146.6) × (0.603) = 2.137 MHz.

| Site | Atoms | Vzz (10²¹ V/m²) | η |
| --- | --- | --- | --- |
| O1 | 6 | -3.860 ± 0.020 | 0.50 ± <0.01 |
| Al1 | 4 | +0.603 ± 0.024 | 0.00 ± <0.01 |

| Site | Nucleus | C_Q (MHz) | Lines with no applied or hyperfine field (MHz) |
| --- | --- | --- | --- |
| O1 | ¹⁷O | +2.39 ± 0.01 | 0.44, 0.69 |
| Al1 | ²⁷Al | +2.14 ± 0.09 | 0.32, 0.64 |

### AlF3, a competing phase

Within 0.02 Å its space group is R-3c, and its cell of 8 atoms has these vectors in Å, which fix x, y and z: a₁ = (-2.4017, 4.1598, 0.0000); a₂ = (2.4017, 4.1598, 0.0000); a₃ = (-2.4017, -1.3866, -4.1622). Each atom's number in VASP's tables for this cell (a supercell has its own), its site and its fractional coordinates are:

```
  1 F1    0.64951 0.10049 0.25000
  2 F1    0.75000 0.10049 0.75000
  3 F1    0.14951 0.50000 0.75000
  4 F1    0.35049 0.89951 0.75000
  5 F1    0.25000 0.89951 0.25000
  6 F1    0.85049 0.50000 0.25000
  7 Al1   0.00000 0.00000 0.00000
  8 Al1   0.50000 0.00000 0.50000
```

| Site | Atoms in the cell | Neighbours (within 1.2 times either atom's nearest, as they are or scaled by covalent radii, with no atom but hydrogen between; a cation among anions lists only those) |
| --- | --- | --- |
| F1 | 6 | 2 Al at 1.80 Å |
| Al1 | 2 | 6 F at 1.80 Å |

The main run is in r²SCAN, on a 6×7×6 mesh of k-points. Its settings, its last cycles and its gradients are:

```
ENCUT = 600
LASPH = True
EDIFF = 1.6e-06
ISMEAR = 0
SIGMA = 0.03
METAGGA = R2SCAN
LEFG = True

       N       E                     dE             d eps       ncg     rms          rms(c)
DAV:   6    -0.631370612497E+02    0.78514E-05   -0.87707E-06 10056   0.409E-02    0.114E-02
DAV:   7    -0.631370635989E+02   -0.23492E-05   -0.35691E-06  7296   0.425E-02    0.285E-03
DAV:   8    -0.631370626267E+02    0.97216E-06   -0.20450E-06  7312   0.115E-02
   1 F= -.63137063E+02 E0= -.63137063E+02  d E =-.965971E-21

Electric field gradients (V/A^2)
---------------------------------------------------------------------
 ion       V_xx      V_yy      V_zz      V_xy      V_xz      V_yz
---------------------------------------------------------------------
   1     -49.274    50.063    -0.789     0.008     0.004    89.817
   2      25.221   -24.430    -0.791   -43.001    77.784   -44.902
   3      25.222   -24.430    -0.791    43.017   -77.777   -44.902
   4     -49.274    50.063    -0.789     0.008     0.004    89.817
   5      25.221   -24.430    -0.791   -43.001    77.784   -44.902
   6      25.222   -24.430    -0.791    43.017   -77.777   -44.902
   7       0.564     0.563    -1.128    -0.000    -0.000     0.000
   8       0.564     0.564    -1.128    -0.000    -0.000     0.000
```

For an error bar it is repeated in LAK, on a 6×7×6 mesh of k-points. Its settings, its last cycles and its gradients are:

```
ENCUT = 600
LASPH = True
EDIFF = 1.6e-06
ISMEAR = 0
SIGMA = 0.03
METAGGA = LAK
LEFG = True

       N       E                     dE             d eps       ncg     rms          rms(c)
DAV:   6    -0.453511534802E+02   -0.33799E-04   -0.64742E-05 13312   0.118E-01    0.110E-02
DAV:   7    -0.453511599524E+02   -0.64721E-05   -0.21427E-06  7168   0.236E-02    0.524E-03
DAV:   8    -0.453511598966E+02    0.55758E-07   -0.36205E-06  8496   0.139E-02
   1 F= -.45351160E+02 E0= -.45351160E+02  d E =-.671785E-14

Electric field gradients (V/A^2)
---------------------------------------------------------------------
 ion       V_xx      V_yy      V_zz      V_xy      V_xz      V_yz
---------------------------------------------------------------------
   1     -46.910    47.626    -0.716     0.007     0.003    85.669
   2      23.985   -23.268    -0.717   -40.924    74.192   -42.830
   3      23.986   -23.269    -0.717    40.938   -74.186   -42.829
   4     -46.910    47.626    -0.716     0.007     0.003    85.669
   5      23.985   -23.268    -0.717   -40.924    74.192   -42.830
   6      23.986   -23.269    -0.717    40.938   -74.186   -42.829
   7       0.541     0.540    -1.081    -0.000    -0.000     0.000
   8       0.541     0.540    -1.081    -0.000    -0.000     0.000
```

At Al1, atom 7 of the table, the tensor's principal values are 0.56, 0.56 and -1.13 V/Å². As 1 V/Å² is 10²⁰ V/m², Vzz = -0.113×10²¹ V/m², and η = |0.056 − (0.056)|/0.113 = 0.00. Its coupling is C_Q = eQVzz/h = 0.02418 × (146.6) × (-0.113) = -0.400 MHz.

| Site | Atoms | Vzz (10²¹ V/m²) | η |
| --- | --- | --- | --- |
| F1 | 6 | +11.798 ± 0.551 | 0.16 ± <0.01 |
| Al1 | 2 | -0.113 ± 0.005 | 0.00 ± <0.01 |

| Site | Nucleus | C_Q (MHz) | Lines with no applied or hyperfine field (MHz) |
| --- | --- | --- | --- |
| Al1 | ²⁷Al | -0.400 ± 0.017 | 0.060, 0.120 |

### Pictures

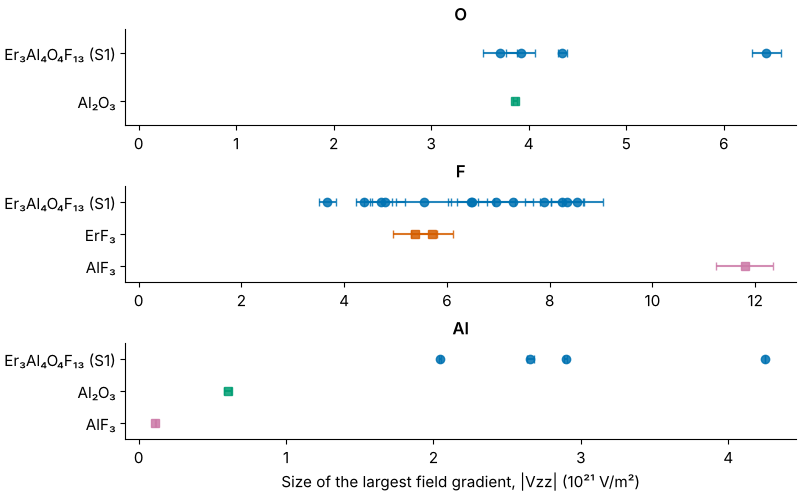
The size of the largest principal field gradient, |Vzz|, at each site of Er3Al4O4F13 (S1), as circles, and of its competing phases, as squares, in VASP's r²SCAN. A bar is the change to LAK. Each element has its own scale.

Each is the whole time from the start to the converged result. Like runs can differ several times over from one machine to another.

```
```

Further known sources of error: the PAW files or their frozen cores.

## Core-level photoemission of Er3Al4O4F13, polymorph S1

A core electron's binding energy is the cost of taking it out, and has two parts. The first is the depth of its level in the ground state, which follows the electrostatic potential at the atom. The second is the energy that the other electrons gain as they screen the hole. The second's change between crystals can outweigh the first's, so both are calculated. What the hole adds to the depth is E(hole) − E(ground) + the level in that supercell + the images' correction, or in a metal less the Fermi level in place of that correction. Softer PAW files move the zero of all levels, so a supercell's level differs from that in the crystal's own cell.

The depths come from the crystal's own cell, in r²SCAN at a cutoff of 500 eV, on the structure that r²SCAN+rVV10 relaxed. They are repeated in LAK, a meta-GGA of another design, for an error bar. A level includes exchange and correlation, and feels the potential over its own shell, so its shifts differ from shell to shell, and from those of the electrostatic potential at the core. The holes are made one at a time in supercells, in the same functional at 450 eV with the atoms held, and with softer PAW files for the atoms that only screen. They are made on sites that are picked to differ in depth and in neighbours, and each other site takes the screening of the one that is most like it in both.

Every energy with a hole holds a constant of that atom's PAW file, so the sums below aren't binding energies, and only their differences between crystals or sites have meaning. Each crystal's energies are counted from its own valence top, or from its Fermi level if it has no gap. A spectrometer counts from the Fermi level, whose place in a gap depends on the sample, so a measurement would shift all of one insulator's lines together, and their spacings are the safer test. Spin–orbit partners, multiplets and satellites aren't calculated.

Polymorph S1 has the space group P1 and 24 atoms in its cell. The 4f shell of Er is frozen in the core, without spin.

They made up the lowest mixture of competing phases at 0 K in the learned potential of the structure search. DFT may favour another mixture, so a sample that split could hold other phases, with other spectra.

### Er3Al4O4F13, polymorph S1

Within 0.02 Å its space group is P1, and its cell of 24 atoms has these vectors in Å, which fix x, y and z: a₁ = (4.7292, -0.0052, 0.0081); a₂ = (0.2729, 7.1843, -0.0021); a₃ = (2.3312, 1.4188, 7.8506). Each atom's number in VASP's tables for this cell (a supercell has its own), its site and its fractional coordinates are:

(This output is printed above, under “Field gradients at the nuclei of Er3Al4O4F13, polymorph S1”.)

(This table is printed above, under “Field gradients at the nuclei of Er3Al4O4F13, polymorph S1”.)

The ground state in r²SCAN, on a 5×4×3 mesh, where the highest filled level is at 1.8063 and the lowest empty one at 8.1705 eV. Its core levels, by atom, are:

```
       N       E                     dE             d eps       ncg     rms          rms(c)
DAV:   9    -0.287842848426E+03   -0.43039E-06   -0.29331E-06  4956   0.295E-02
   1 F= -.28784285E+03 E0= -.28784285E+03  d E =-.610677E-28

the core state eigenenergies are
   1-  1s   -514.2512
   2-  1s   -514.0223
   3-  1s   -513.6680
   4-  1s   -513.9042
   5-  1s   -666.5815
   6-  1s   -666.6970
   7-  1s   -666.0714
   8-  1s   -666.3175
   9-  1s   -667.1274
  10-  1s   -666.0627
  11-  1s   -666.9509
  12-  1s   -666.5723
  13-  1s   -666.8333
  14-  1s   -666.8040
  15-  1s   -666.2138
  16-  1s   -666.4685
  17-  1s   -667.0985
  18-  1s  -1526.7487  2s   -106.1510  2p    -67.1152
  19-  1s  -1526.4460  2s   -105.9195  2p    -66.8822
  20-  1s  -1526.4143  2s   -105.8807  2p    -66.8442
  21-  1s  -1525.5495  2s   -105.3144  2p    -66.2692
  22-  1s -57526.4381  2s  -9699.1342  2p  -8585.9652  3s  -2188.5127  3p  -1848.6419
       3d  -1424.2603  4s   -439.7519  4p   -327.0490  4d   -175.5624  4f     -8.5943
       5s    -50.9140
  23-  1s -57526.0913  2s  -9698.7869  2p  -8585.6180  3s  -2188.1636  3p  -1848.2927
       3d  -1423.9114  4s   -439.3998  4p   -326.6966  4d   -175.2096  4f     -8.2384
       5s    -50.5535
  24-  1s -57526.7843  2s  -9699.4863  2p  -8586.3169  3s  -2188.8675  3p  -1848.9966
       3d  -1424.6150  4s   -440.1106  4p   -327.4082  4d   -175.9226  4f     -8.9568
       5s    -51.2814
```

The ground state in LAK, on a 5×4×3 mesh, where the highest filled level is at 1.9128 and the lowest empty one at 8.2008 eV. Its core levels, by atom, are:

```
       N       E                     dE             d eps       ncg     rms          rms(c)
DAV:   9     0.164413041033E+02   -0.14231E-05   -0.31750E-06  5028   0.336E-02
   1 F= 0.16441304E+02 E0= 0.16441304E+02  d E =-.246918E-20

the core state eigenenergies are
   1-  1s   -514.8758
   2-  1s   -514.6363
   3-  1s   -514.2560
   4-  1s   -514.5026
   5-  1s   -667.4627
   6-  1s   -667.6028
   7-  1s   -666.9598
   8-  1s   -667.1786
   9-  1s   -667.9894
  10-  1s   -666.9545
  11-  1s   -667.8027
  12-  1s   -667.4734
  13-  1s   -667.7182
  14-  1s   -667.6761
  15-  1s   -667.1085
  16-  1s   -667.3235
  17-  1s   -667.9728
  18-  1s  -1529.0980  2s   -108.0701  2p    -68.6309
  19-  1s  -1528.8154  2s   -107.8524  2p    -68.4128
  20-  1s  -1528.7848  2s   -107.8111  2p    -68.3726
  21-  1s  -1527.8348  2s   -107.1547  2p    -67.7107
  22-  1s -57557.4839  2s  -9717.4564  2p  -8605.9258  3s  -2196.1117  3p  -1856.6511
       3d  -1433.5266  4s   -443.5144  4p   -330.7802  4d   -179.1235  4f    -10.8777
       5s    -51.5423
  23-  1s -57557.1415  2s  -9717.1131  2p  -8605.5827  3s  -2195.7663  3p  -1856.3057
       3d  -1433.1815  4s   -443.1655  4p   -330.4310  4d   -178.7738  4f    -10.5241
       5s    -51.1817
  24-  1s -57557.8151  2s  -9717.7954  2p  -8606.2643  3s  -2196.4562  3p  -1856.9955
       3d  -1433.8707  4s   -443.8672  4p   -331.1339  4d   -179.4788  4f    -11.2374
       5s    -51.9119
```

A level's depth is the highest filled level less its own energy:

| Site | Shell | Depth in r²SCAN (eV) | Depth in LAK (eV) |
| --- | --- | --- | --- |
| O1 | 1s | 516.058 | 516.789 |
| O2 | 1s | 515.829 | 516.549 |
| O3 | 1s | 515.474 | 516.169 |
| O4 | 1s | 515.710 | 516.415 |
| F1 | 1s | 668.388 | 669.375 |
| F2 | 1s | 668.503 | 669.516 |
| F3 | 1s | 667.878 | 668.873 |
| F4 | 1s | 668.124 | 669.091 |
| F5 | 1s | 668.934 | 669.902 |
| F6 | 1s | 667.869 | 668.867 |
| F7 | 1s | 668.757 | 669.715 |
| F8 | 1s | 668.379 | 669.386 |
| F9 | 1s | 668.640 | 669.631 |
| F10 | 1s | 668.610 | 669.589 |
| F11 | 1s | 668.020 | 669.021 |
| F12 | 1s | 668.275 | 669.236 |
| F13 | 1s | 668.905 | 669.886 |
| Al1 | 2p | 68.921 | 70.544 |
| Al2 | 2p | 68.688 | 70.326 |
| Al3 | 2p | 68.650 | 70.285 |
| Al4 | 2p | 68.075 | 69.624 |
| Er1 | 3d | 1426.067 | 1435.439 |
| Er2 | 3d | 1425.718 | 1435.094 |
| Er3 | 3d | 1426.421 | 1435.784 |

Its holes are made in a supercell of 48 atoms, in which a hole's images lie at least 8.3 Å away. The electron leaves the cell, whose charge a uniform background cancels.

The charge's images are screened by the electrons' permittivity, which r²SCAN gives, for independent particles and at zero frequency, as:

```
  frequency dependent      REAL DIELECTRIC FUNCTION (independent particle, no local field effects) density-density
     E(ev)        X           Y           Z
  ------------------------------------------------
    0.000000    2.429850    2.531002    2.487408
```

Only the diagonal is shown and used.

With it, Ewald's sum for a point charge in this supercell gives 1.027 eV, which the images have taken off the hole's energy and is added back.

A hole in O1's 1s shell, on a 2×3×2 mesh. The settings with the hole are below, and then the last cycles without it and with it.

```
ENCUT = 450
LREAL = Auto
NBANDS = 162
ISMEAR = 0
SIGMA = 0.03
METAGGA = R2SCAN
ICORELEVEL = 2
CLNT = 1
CLN = 1
CLL = 0
CLZ = 1
NELECT = 308.0

       N       E                     dE             d eps       ncg     rms          rms(c)
DAV:   7    -0.575576687664E+03    0.23307E-03   -0.18665E-03  3720   0.215E-01    0.154E-01
DAV:   8    -0.575576662207E+03    0.25457E-04   -0.20120E-04  2064   0.115E-01
   1 F= -.57557666E+03 E0= -.57557666E+03  d E =-.281374E-24
the core state eigenenergies are
   1-  1s   -514.6844

       N       E                     dE             d eps       ncg     rms          rms(c)
DAV:  13    -0.705312123851E+03    0.12970E-03   -0.24235E-04  1840   0.149E-01    0.351E-02
DAV:  14    -0.705312109097E+03    0.14754E-04   -0.15294E-04  1808   0.100E-01
   1 F= -.70531211E+03 E0= -.70531211E+03  d E =-.180554E-12
```

VASP's list of core levels for the supercell without the hole has it at -514.6844 eV. So the hole adds (-705.312) − (-575.577) + (-514.684) + 1.027 = -643.393 eV to the level's depth.

A hole in O2's 1s shell, on a 2×3×2 mesh. The settings with the hole are below, and then the last cycles without it and with it.

```
ENCUT = 450
LREAL = Auto
NBANDS = 162
ISMEAR = 0
SIGMA = 0.03
METAGGA = R2SCAN
ICORELEVEL = 2
CLNT = 1
CLN = 1
CLL = 0
CLZ = 1
NELECT = 308.0

       N       E                     dE             d eps       ncg     rms          rms(c)
DAV:   7    -0.575579444794E+03    0.24256E-03   -0.20422E-03  4184   0.229E-01    0.167E-01
DAV:   8    -0.575579399159E+03    0.45635E-04   -0.17317E-04  2152   0.986E-02
   1 F= -.57557940E+03 E0= -.57557940E+03  d E =-.138891E-20
the core state eigenenergies are
   1-  1s   -514.4484

       N       E                     dE             d eps       ncg     rms          rms(c)
DAV:  13    -0.705782365142E+03   -0.17024E-04   -0.68677E-04  2816   0.110E-01    0.382E-02
DAV:  14    -0.705782356366E+03    0.87766E-05   -0.87213E-05  1760   0.107E-01
   1 F= -.70578236E+03 E0= -.70578236E+03  d E =-.989466E-12
```

VASP's list of core levels for the supercell without the hole has it at -514.4484 eV. So the hole adds (-705.782) − (-575.579) + (-514.448) + 1.027 = -643.625 eV to the level's depth.

A hole in O3's 1s shell, on a 2×3×2 mesh. The settings with the hole are below, and then the last cycles without it and with it.

```
ENCUT = 450
LREAL = Auto
NBANDS = 162
ISMEAR = 0
SIGMA = 0.03
METAGGA = R2SCAN
ICORELEVEL = 2
CLNT = 1
CLN = 1
CLL = 0
CLZ = 1
NELECT = 308.0

       N       E                     dE             d eps       ncg     rms          rms(c)
DAV:   9    -0.575579761107E+03   -0.34097E-04   -0.14593E-03  3424   0.158E-01    0.589E-02
DAV:  10    -0.575579755381E+03    0.57262E-05   -0.83190E-05  1680   0.103E-01
   1 F= -.57557976E+03 E0= -.57557976E+03  d E =-.661496E-13
the core state eigenenergies are
   1-  1s   -514.0819

       N       E                     dE             d eps       ncg     rms          rms(c)
DAV:  12    -0.706133188197E+03   -0.58522E-05   -0.10851E-03  3872   0.158E-01    0.612E-02
DAV:  13    -0.706133176911E+03    0.11286E-04   -0.13298E-04  1936   0.943E-02
   1 F= -.70613318E+03 E0= -.70613318E+03  d E =-.641973E-24
```

VASP's list of core levels for the supercell without the hole has it at -514.0819 eV. So the hole adds (-706.133) − (-575.580) + (-514.082) + 1.027 = -643.609 eV to the level's depth.

A hole in O4's 1s shell, on a 2×3×2 mesh. The settings with the hole are below, and then the last cycles without it and with it.

```
ENCUT = 450
LREAL = Auto
NBANDS = 162
ISMEAR = 0
SIGMA = 0.03
METAGGA = R2SCAN
ICORELEVEL = 2
CLNT = 1
CLN = 1
CLL = 0
CLZ = 1
NELECT = 308.0

       N       E                     dE             d eps       ncg     rms          rms(c)
DAV:   9    -0.575578406978E+03   -0.40414E-04   -0.10102E-03  3112   0.137E-01    0.492E-02
DAV:  10    -0.575578408082E+03   -0.11042E-05   -0.84253E-05  1600   0.976E-02
   1 F= -.57557841E+03 E0= -.57557841E+03  d E =-.175138E-28
the core state eigenenergies are
   1-  1s   -514.3224

       N       E                     dE             d eps       ncg     rms          rms(c)
DAV:  11    -0.705969779100E+03   -0.14499E-05   -0.15798E-03  4104   0.227E-01    0.608E-02
DAV:  12    -0.705969746705E+03    0.32396E-04   -0.23509E-04  2416   0.102E-01
   1 F= -.70596975E+03 E0= -.70596975E+03  d E =-.191361E-23
```

VASP's list of core levels for the supercell without the hole has it at -514.3224 eV. So the hole adds (-705.970) − (-575.578) + (-514.322) + 1.027 = -643.687 eV to the level's depth.

A hole in F1's 1s shell, on a 2×3×2 mesh. The settings with the hole are below, and then the last cycles without it and with it.

```
ENCUT = 450
LREAL = Auto
NBANDS = 162
ISMEAR = 0
SIGMA = 0.03
METAGGA = R2SCAN
ICORELEVEL = 2
CLNT = 2
CLN = 1
CLL = 0
CLZ = 1
NELECT = 308.0

       N       E                     dE             d eps       ncg     rms          rms(c)
DAV:   9    -0.575558007006E+03   -0.17196E-04   -0.83762E-04  3672   0.135E-01    0.320E-02
DAV:  10    -0.575558026027E+03   -0.19021E-04   -0.62085E-05  1584   0.643E-02
   1 F= -.57555803E+03 E0= -.57555803E+03  d E =-.474363E-20
the core state eigenenergies are
   9-  1s   -667.1533

       N       E                     dE             d eps       ncg     rms          rms(c)
DAV:  12    -0.753980183153E+03    0.50929E-04   -0.25777E-04  2520   0.109E-01    0.493E-02
DAV:  13    -0.753980176975E+03    0.61776E-05   -0.25277E-04  2120   0.111E-01
   1 F= -.75398018E+03 E0= -.75398018E+03  d E =-.405550E-17
```

VASP's list of core levels for the supercell without the hole has it at -667.1533 eV. So the hole adds (-753.980) − (-575.558) + (-667.153) + 1.027 = -844.549 eV to the level's depth.

A hole in F3's 1s shell, on a 2×3×2 mesh. The settings with the hole are below, and then the last cycles without it and with it.

```
ENCUT = 450
LREAL = Auto
NBANDS = 162
ISMEAR = 0
SIGMA = 0.03
METAGGA = R2SCAN
ICORELEVEL = 2
CLNT = 2
CLN = 1
CLL = 0
CLZ = 1
NELECT = 308.0

       N       E                     dE             d eps       ncg     rms          rms(c)
DAV:   7    -0.575560641067E+03    0.28281E-03   -0.24111E-03  4176   0.252E-01    0.114E-01
DAV:   8    -0.575560641253E+03   -0.18649E-06   -0.24221E-04  2240   0.971E-02
   1 F= -.57556064E+03 E0= -.57556064E+03  d E =-.187193E-20
the core state eigenenergies are
   9-  1s   -666.6388

       N       E                     dE             d eps       ncg     rms          rms(c)
DAV:  12    -0.754679577774E+03   -0.11052E-03   -0.64608E-04  2832   0.147E-01    0.632E-02
DAV:  13    -0.754679576247E+03    0.15270E-05   -0.22063E-04  2032   0.112E-01
   1 F= -.75467958E+03 E0= -.75467958E+03  d E =-.636759E-18
```

VASP's list of core levels for the supercell without the hole has it at -666.6388 eV. So the hole adds (-754.680) − (-575.561) + (-666.639) + 1.027 = -844.731 eV to the level's depth.

A hole in F5's 1s shell, on a 2×3×2 mesh. The settings with the hole are below, and then the last cycles without it and with it.

```
ENCUT = 450
LREAL = Auto
NBANDS = 162
ISMEAR = 0
SIGMA = 0.03
METAGGA = R2SCAN
ICORELEVEL = 2
CLNT = 2
CLN = 1
CLL = 0
CLZ = 1
NELECT = 308.0

       N       E                     dE             d eps       ncg     rms          rms(c)
DAV:   9    -0.575567732431E+03    0.21971E-05   -0.14086E-03  3616   0.162E-01    0.373E-02
DAV:  10    -0.575567754593E+03   -0.22162E-04   -0.11254E-04  1792   0.803E-02
   1 F= -.57556775E+03 E0= -.57556775E+03  d E =-.906064E-24
the core state eigenenergies are
   9-  1s   -667.7023

       N       E                     dE             d eps       ncg     rms          rms(c)
DAV:  12    -0.753453854735E+03    0.48703E-04   -0.30103E-04  2288   0.124E-01    0.641E-02
DAV:  13    -0.753453836097E+03    0.18637E-04   -0.33591E-04  2488   0.125E-01
   1 F= -.75345384E+03 E0= -.75345384E+03  d E =-.615179E-22
```

VASP's list of core levels for the supercell without the hole has it at -667.7023 eV. So the hole adds (-753.454) − (-575.568) + (-667.702) + 1.027 = -844.562 eV to the level's depth.

A hole in F6's 1s shell, on a 2×3×2 mesh. The settings with the hole are below, and then the last cycles without it and with it.

```
ENCUT = 450
LREAL = Auto
NBANDS = 162
ISMEAR = 0
SIGMA = 0.03
METAGGA = R2SCAN
ICORELEVEL = 2
CLNT = 2
CLN = 1
CLL = 0
CLZ = 1
NELECT = 308.0

       N       E                     dE             d eps       ncg     rms          rms(c)
DAV:   9    -0.575566177842E+03   -0.60397E-05   -0.89511E-04  3504   0.136E-01    0.375E-02
DAV:  10    -0.575566190279E+03   -0.12437E-04   -0.61528E-05  1632   0.739E-02
   1 F= -.57556619E+03 E0= -.57556619E+03  d E =-.811608E-21
the core state eigenenergies are
   9-  1s   -666.6269

       N       E                     dE             d eps       ncg     rms          rms(c)
DAV:  11    -0.754480303800E+03   -0.85341E-04   -0.16360E-03  4000   0.265E-01    0.760E-02
DAV:  12    -0.754480293690E+03    0.10110E-04   -0.20768E-04  2224   0.113E-01
   1 F= -.75448029E+03 E0= -.75448029E+03  d E =-.336989E-22
```

VASP's list of core levels for the supercell without the hole has it at -666.6269 eV. So the hole adds (-754.480) − (-575.566) + (-666.627) + 1.027 = -844.514 eV to the level's depth.

A hole in F8's 1s shell, on a 2×3×2 mesh. The settings with the hole are below, and then the last cycles without it and with it.

```
ENCUT = 450
LREAL = Auto
NBANDS = 162
ISMEAR = 0
SIGMA = 0.03
METAGGA = R2SCAN
ICORELEVEL = 2
CLNT = 2
CLN = 1
CLL = 0
CLZ = 1
NELECT = 308.0

       N       E                     dE             d eps       ncg     rms          rms(c)
DAV:   9    -0.575564547276E+03    0.50133E-05   -0.97110E-04  3712   0.143E-01    0.309E-02
DAV:  10    -0.575564577657E+03   -0.30382E-04   -0.11729E-04  1696   0.675E-02
   1 F= -.57556458E+03 E0= -.57556458E+03  d E =-.699828E-20
the core state eigenenergies are
   9-  1s   -667.1376

       N       E                     dE             d eps       ncg     rms          rms(c)
DAV:  11    -0.753890099881E+03   -0.35517E-03   -0.20891E-03  4096   0.275E-01    0.966E-02
DAV:  12    -0.753890068105E+03    0.31777E-04   -0.22706E-04  2056   0.121E-01
   1 F= -.75389007E+03 E0= -.75389007E+03  d E =-.162969E-25
```

VASP's list of core levels for the supercell without the hole has it at -667.1376 eV. So the hole adds (-753.890) − (-575.565) + (-667.138) + 1.027 = -844.437 eV to the level's depth.

A hole in F9's 1s shell, on a 2×3×2 mesh. The settings with the hole are below, and then the last cycles without it and with it.

```
ENCUT = 450
LREAL = Auto
NBANDS = 162
ISMEAR = 0
SIGMA = 0.03
METAGGA = R2SCAN
ICORELEVEL = 2
CLNT = 2
CLN = 1
CLL = 0
CLZ = 1
NELECT = 308.0

       N       E                     dE             d eps       ncg     rms          rms(c)
DAV:   9    -0.575559717146E+03    0.10507E-04   -0.95363E-04  3568   0.142E-01    0.253E-02
DAV:  10    -0.575559744116E+03   -0.26970E-04   -0.11019E-04  1728   0.720E-02
   1 F= -.57555974E+03 E0= -.57555974E+03  d E =-.872550E-19
the core state eigenenergies are
   9-  1s   -667.4071

       N       E                     dE             d eps       ncg     rms          rms(c)
DAV:  12    -0.753894347162E+03   -0.26620E-04   -0.52833E-04  2848   0.153E-01    0.497E-02
DAV:  13    -0.753894320562E+03    0.26600E-04   -0.93866E-05  1584   0.121E-01
   1 F= -.75389432E+03 E0= -.75389432E+03  d E =-.162788E-31
```

VASP's list of core levels for the supercell without the hole has it at -667.4071 eV. So the hole adds (-753.894) − (-575.560) + (-667.407) + 1.027 = -844.715 eV to the level's depth.

A hole in F13's 1s shell, on a 2×3×2 mesh. The settings with the hole are below, and then the last cycles without it and with it.

```
ENCUT = 450
LREAL = Auto
NBANDS = 162
ISMEAR = 0
SIGMA = 0.03
METAGGA = R2SCAN
ICORELEVEL = 2
CLNT = 2
CLN = 1
CLL = 0
CLZ = 1
NELECT = 308.0

       N       E                     dE             d eps       ncg     rms          rms(c)
DAV:   9    -0.575560934793E+03   -0.11232E-04   -0.18062E-03  3752   0.180E-01    0.522E-02
DAV:  10    -0.575560952026E+03   -0.17232E-04   -0.12351E-04  1896   0.925E-02
   1 F= -.57556095E+03 E0= -.57556095E+03  d E =-.256539E-18
the core state eigenenergies are
   9-  1s   -667.6767

       N       E                     dE             d eps       ncg     rms          rms(c)
DAV:  14    -0.753264958994E+03    0.33596E-04   -0.10639E-03  3416   0.175E-01    0.383E-02
DAV:  15    -0.753264941261E+03    0.17732E-04   -0.83905E-05  1760   0.935E-02
   1 F= -.75326494E+03 E0= -.75326494E+03  d E =-.193138E-25
```

VASP's list of core levels for the supercell without the hole has it at -667.6767 eV. So the hole adds (-753.265) − (-575.561) + (-667.677) + 1.027 = -844.354 eV to the level's depth.

A hole in Al1's 2p shell, on a 2×3×2 mesh. The settings with the hole are below, and then the last cycles without it and with it.

```
ENCUT = 450
LREAL = Auto
NBANDS = 162
ISMEAR = 0
SIGMA = 0.03
METAGGA = R2SCAN
ICORELEVEL = 2
CLNT = 3
CLN = 2
CLL = 1
CLZ = 1
NELECT = 308.0

       N       E                     dE             d eps       ncg     rms          rms(c)
DAV:   7    -0.575577909986E+03    0.15432E-03   -0.20354E-03  4128   0.196E-01    0.136E-01
DAV:   8    -0.575577892654E+03    0.17332E-04   -0.21495E-04  2240   0.117E-01
   1 F= -.57557789E+03 E0= -.57557789E+03  d E =-.332748E-18
the core state eigenenergies are
  35-  1s  -1527.1123  2s   -106.5159  2p    -67.4802

       N       E                     dE             d eps       ncg     rms          rms(c)
DAV:  13    -0.579652166534E+03    0.44380E-04   -0.81481E-04  3584   0.195E-01    0.326E-02
DAV:  14    -0.579652160850E+03    0.56845E-05   -0.17048E-04  1824   0.909E-02
   1 F= -.57965216E+03 E0= -.57965216E+03  d E =-.191688E-22
```

VASP's list of core levels for the supercell without the hole has it at -67.4802 eV. So the hole adds (-579.652) − (-575.578) + (-67.480) + 1.027 = -70.528 eV to the level's depth.

A hole in Al3's 2p shell, on a 2×3×2 mesh. The settings with the hole are below, and then the last cycles without it and with it.

```
ENCUT = 450
LREAL = Auto
NBANDS = 162
ISMEAR = 0
SIGMA = 0.03
METAGGA = R2SCAN
ICORELEVEL = 2
CLNT = 3
CLN = 2
CLL = 1
CLZ = 1
NELECT = 308.0

       N       E                     dE             d eps       ncg     rms          rms(c)
DAV:   7    -0.575578675089E+03    0.24460E-03   -0.23839E-03  4032   0.218E-01    0.156E-01
DAV:   8    -0.575578632767E+03    0.42321E-04   -0.26742E-04  2416   0.126E-01
   1 F= -.57557863E+03 E0= -.57557863E+03  d E =-.369356E-21
the core state eigenenergies are
  35-  1s  -1526.7778  2s   -106.2455  2p    -67.2090

       N       E                     dE             d eps       ncg     rms          rms(c)
DAV:  13    -0.579937100001E+03    0.13324E-03   -0.10898E-03  3960   0.213E-01    0.382E-02
DAV:  14    -0.579937105397E+03   -0.53954E-05   -0.37263E-04  2416   0.122E-01
   1 F= -.57993711E+03 E0= -.57993711E+03  d E =-.261159E-24
```

VASP's list of core levels for the supercell without the hole has it at -67.2090 eV. So the hole adds (-579.937) − (-575.579) + (-67.209) + 1.027 = -70.541 eV to the level's depth.

A hole in Al4's 2p shell, on a 2×3×2 mesh. The settings with the hole are below, and then the last cycles without it and with it.

```
ENCUT = 450
LREAL = Auto
NBANDS = 162
ISMEAR = 0
SIGMA = 0.03
METAGGA = R2SCAN
ICORELEVEL = 2
CLNT = 3
CLN = 2
CLL = 1
CLZ = 1
NELECT = 308.0

       N       E                     dE             d eps       ncg     rms          rms(c)
DAV:   9    -0.575581171507E+03   -0.63703E-04   -0.61590E-04  2496   0.119E-01    0.373E-02
DAV:  10    -0.575581174239E+03   -0.27319E-05   -0.60201E-05  1536   0.104E-01
   1 F= -.57558117E+03 E0= -.57558117E+03  d E =-.134010E-17
the core state eigenenergies are
  35-  1s  -1525.9142  2s   -105.6816  2p    -66.6364

       N       E                     dE             d eps       ncg     rms          rms(c)
DAV:  16    -0.580591862174E+03    0.74121E-04   -0.15411E-03  3456   0.156E-01    0.776E-02
DAV:  17    -0.580591832980E+03    0.29194E-04   -0.44689E-05  1536   0.977E-02
   1 F= -.58059183E+03 E0= -.58059183E+03  d E =-.816631E-13
```

VASP's list of core levels for the supercell without the hole has it at -66.6364 eV. So the hole adds (-580.592) − (-575.581) + (-66.636) + 1.027 = -70.620 eV to the level's depth.

A hole in Er1's 3d shell, on a 2×3×2 mesh. The settings with the hole are below, and then the last cycles without it and with it.

```
ENCUT = 450
LREAL = Auto
NBANDS = 162
ISMEAR = 0
SIGMA = 0.03
METAGGA = R2SCAN
ICORELEVEL = 2
CLNT = 4
CLN = 3
CLL = 2
CLZ = 1
NELECT = 308.0

       N       E                     dE             d eps       ncg     rms          rms(c)
DAV:   9    -0.575589308797E+03    0.10998E-03   -0.16129E-03  3344   0.172E-01    0.356E-02
DAV:  10    -0.575589325864E+03   -0.17067E-04   -0.23598E-04  1936   0.133E-01
   1 F= -.57558933E+03 E0= -.57558933E+03  d E =-.866952E-30
the core state eigenenergies are
  43-  1s -57526.7480  2s  -9699.4441  2p  -8586.2751  3s  -2188.8226  3p  -1848.9518
       3d  -1424.5702  4s   -440.0620  4p   -327.3590  4d   -175.8724  4f     -8.9044
       5s    -51.2243

       N       E                     dE             d eps       ncg     rms          rms(c)
DAV:  14    -0.563919093096E+03    0.23902E-04   -0.12003E-03  3712   0.144E-01    0.363E-02
DAV:  15    -0.563919067982E+03    0.25113E-04   -0.42367E-05  1648   0.749E-02
   1 F= -.56391907E+03 E0= -.56391907E+03  d E =-.693944E-25
```

VASP's list of core levels for the supercell without the hole has it at -1424.5702 eV. So the hole adds (-563.919) − (-575.589) + (-1424.570) + 1.027 = -1411.873 eV to the level's depth.

A hole in Er2's 3d shell, on a 2×3×2 mesh. The settings with the hole are below, and then the last cycles without it and with it.

```
ENCUT = 450
LREAL = Auto
NBANDS = 162
ISMEAR = 0
SIGMA = 0.03
METAGGA = R2SCAN
ICORELEVEL = 2
CLNT = 4
CLN = 3
CLL = 2
CLZ = 1
NELECT = 308.0

       N       E                     dE             d eps       ncg     rms          rms(c)
DAV:   9    -0.575589308797E+03    0.10998E-03   -0.16129E-03  3344   0.172E-01    0.356E-02
DAV:  10    -0.575589325863E+03   -0.17066E-04   -0.23598E-04  1936   0.133E-01
   1 F= -.57558933E+03 E0= -.57558933E+03  d E =-.866952E-30
the core state eigenenergies are
  43-  1s -57526.3918  2s  -9699.0874  2p  -8585.9185  3s  -2188.4641  3p  -1848.5932
       3d  -1424.2119  4s   -439.7003  4p   -326.9971  4d   -175.5101  4f     -8.5389
       5s    -50.8541

       N       E                     dE             d eps       ncg     rms          rms(c)
DAV:  14    -0.564321041963E+03   -0.57925E-04   -0.10743E-03  3976   0.157E-01    0.539E-02
DAV:  15    -0.564321005268E+03    0.36695E-04   -0.41747E-05  1536   0.752E-02
   1 F= -.56432101E+03 E0= -.56432101E+03  d E =-.620400E-25
```

VASP's list of core levels for the supercell without the hole has it at -1424.2119 eV. So the hole adds (-564.321) − (-575.589) + (-1424.212) + 1.027 = -1411.917 eV to the level's depth.

A hole in Er3's 3d shell, on a 2×3×2 mesh. The settings with the hole are below, and then the last cycles without it and with it.

```
ENCUT = 450
LREAL = Auto
NBANDS = 162
ISMEAR = 0
SIGMA = 0.03
METAGGA = R2SCAN
ICORELEVEL = 2
CLNT = 4
CLN = 3
CLL = 2
CLZ = 1
NELECT = 308.0

       N       E                     dE             d eps       ncg     rms          rms(c)
DAV:   9    -0.575589308797E+03    0.10998E-03   -0.16129E-03  3344   0.172E-01    0.356E-02
DAV:  10    -0.575589325864E+03   -0.17066E-04   -0.23598E-04  1936   0.133E-01
   1 F= -.57558933E+03 E0= -.57558933E+03  d E =-.866952E-30
the core state eigenenergies are
  43-  1s -57527.1033  2s  -9699.8051  2p  -8586.6358  3s  -2189.1863  3p  -1849.3155
       3d  -1424.9338  4s   -440.4293  4p   -327.7269  4d   -176.2413  4f     -9.2756
       5s    -51.6000

       N       E                     dE             d eps       ncg     rms          rms(c)
DAV:  14    -0.563420738923E+03   -0.23483E-04   -0.15174E-03  3656   0.178E-01    0.618E-02
DAV:  15    -0.563420701789E+03    0.37135E-04   -0.63529E-05  1648   0.849E-02
   1 F= -.56342070E+03 E0= -.56342070E+03  d E =-.230870E-16
```

VASP's list of core levels for the supercell without the hole has it at -1424.9338 eV. So the hole adds (-563.421) − (-575.589) + (-1424.934) + 1.027 = -1411.739 eV to the level's depth.

| Site | Depth (eV) | Hole taken from | What it adds (eV) | Sum (eV) |
| --- | --- | --- | --- | --- |
| O1 | 516.058 | O1 | -643.393 | -127.336 |
| O2 | 515.829 | O2 | -643.625 | -127.796 |
| O3 | 515.474 | O3 | -643.609 | -128.134 |
| O4 | 515.710 | O4 | -643.687 | -127.977 |
| F1 | 668.388 | F1 | -844.549 | -176.161 |
| F2 | 668.503 | F1 | -844.549 | -176.046 |
| F3 | 667.878 | F3 | -844.731 | -176.853 |
| F4 | 668.124 | F1 | -844.549 | -176.425 |
| F5 | 668.934 | F5 | -844.562 | -175.628 |
| F6 | 667.869 | F6 | -844.514 | -176.645 |
| F7 | 668.757 | F5 | -844.562 | -175.805 |
| F8 | 668.379 | F8 | -844.437 | -176.058 |
| F9 | 668.640 | F9 | -844.715 | -176.076 |
| F10 | 668.610 | F1 | -844.549 | -175.939 |
| F11 | 668.020 | F6 | -844.514 | -176.494 |
| F12 | 668.275 | F1 | -844.549 | -176.274 |
| F13 | 668.905 | F13 | -844.354 | -175.449 |
| Al1 | 68.921 | Al1 | -70.528 | -1.606 |
| Al2 | 68.688 | Al3 | -70.541 | -1.852 |
| Al3 | 68.650 | Al3 | -70.541 | -1.890 |
| Al4 | 68.075 | Al4 | -70.620 | -2.545 |
| Er1 | 1426.067 | Er1 | -1411.873 | 14.193 |
| Er2 | 1425.718 | Er2 | -1411.917 | 13.801 |
| Er3 | 1426.421 | Er3 | -1411.739 | 14.683 |

### Al2O3, a competing phase

Within 0.02 Å its space group is R-3c, and its cell of 10 atoms has these vectors in Å, which fix x, y and z: a₁ = (-4.7497, 0.0000, 0.0000); a₂ = (2.3749, -4.1134, 0.0000); a₃ = (2.3749, 1.3711, 4.3212). Each atom's number in VASP's tables for this cell (a supercell has its own), its site and its fractional coordinates are:

(This output is printed above, under “Field gradients at the nuclei of Er3Al4O4F13, polymorph S1”.)

| Site | Atoms in the cell | Neighbours (within 1.2 times either atom's nearest, as they are or scaled by covalent radii, with no atom but hydrogen between; a cation among anions lists only those) |
| --- | --- | --- |
| O1 | 6 | 4 Al at 1.85–1.96 Å |
| Al1 | 4 | 6 O at 1.85–1.96 Å |

The ground state in r²SCAN, on a 7×6×5 mesh, where the highest filled level is at 5.6362 and the lowest empty one at 12.8450 eV. Its core levels, by atom, are:

```
       N       E                     dE             d eps       ncg     rms          rms(c)
DAV:   8    -0.962481392930E+02    0.11700E-05   -0.93676E-07  6360   0.911E-03
   1 F= -.96248139E+02 E0= -.96248139E+02  d E =-.224684E-14

the core state eigenenergies are
   1-  1s   -510.5595
   2-  1s   -510.5595
   3-  1s   -510.5595
   4-  1s   -510.5595
   5-  1s   -510.5595
   6-  1s   -510.5595
   7-  1s  -1522.3141  2s   -101.8189  2p    -62.7802
   8-  1s  -1522.3141  2s   -101.8188  2p    -62.7801
   9-  1s  -1522.3141  2s   -101.8189  2p    -62.7802
  10-  1s  -1522.3141  2s   -101.8189  2p    -62.7802
```

The ground state in LAK, on a 7×6×5 mesh, where the highest filled level is at 5.7286 and the lowest empty one at 13.2713 eV. Its core levels, by atom, are:

```
       N       E                     dE             d eps       ncg     rms          rms(c)
DAV:   9    -0.726753327245E+02    0.96632E-07   -0.11500E-06  6352   0.153E-02
   1 F= -.72675333E+02 E0= -.72675333E+02  d E =-.705093E-29

the core state eigenenergies are
   1-  1s   -511.1115
   2-  1s   -511.1116
   3-  1s   -511.1115
   4-  1s   -511.1122
   5-  1s   -511.1122
   6-  1s   -511.1116
   7-  1s  -1524.6291  2s   -103.6988  2p    -64.2587
   8-  1s  -1524.6291  2s   -103.6988  2p    -64.2587
   9-  1s  -1524.6291  2s   -103.6989  2p    -64.2587
  10-  1s  -1524.6291  2s   -103.6988  2p    -64.2587
```

A level's depth is the highest filled level less its own energy:

| Site | Shell | Depth in r²SCAN (eV) | Depth in LAK (eV) |
| --- | --- | --- | --- |
| O1 | 1s | 516.196 | 516.840 |
| Al1 | 2p | 68.416 | 69.987 |

Its holes are made in a supercell of 60 atoms, in which a hole's images lie at least 8.4 Å away. The electron leaves the cell, whose charge a uniform background cancels.

The charge's images are screened by the electrons' permittivity, which r²SCAN gives, for independent particles and at zero frequency, as:

```
  frequency dependent      REAL DIELECTRIC FUNCTION (independent particle, no local field effects) density-density
     E(ev)        X           Y           Z          XY          YZ          ZX
  --------------------------------------------------------------------------------------------------------------
    0.000000    3.012149    3.012149    2.974191   -0.000000   -0.000000    0.000000
```

With it, Ewald's sum for a point charge in this supercell gives 0.866 eV, which the images have taken off the hole's energy and is added back.

A hole in O1's 1s shell, on a 2×3×2 mesh. The settings with the hole are below, and then the last cycles without it and with it.

```
ENCUT = 450
LREAL = Auto
NBANDS = 153
ISMEAR = 0
SIGMA = 0.03
METAGGA = R2SCAN
ICORELEVEL = 2
CLNT = 1
CLN = 1
CLL = 0
CLZ = 1
NELECT = 288.0

       N       E                     dE             d eps       ncg     rms          rms(c)
DAV:   7    -0.577835347391E+03   -0.14389E-03   -0.42291E-05  1464   0.428E-02    0.108E-02
DAV:   8    -0.577835327299E+03    0.20092E-04   -0.19813E-05  1472   0.299E-02
   1 F= -.57783533E+03 E0= -.57783533E+03  d E =-.341706E-19
the core state eigenenergies are
   1-  1s   -510.4999

       N       E                     dE             d eps       ncg     rms          rms(c)
DAV:  12    -0.711968809109E+03    0.85739E-04   -0.17506E-03  3320   0.194E-01    0.636E-02
DAV:  13    -0.711968847903E+03   -0.38795E-04   -0.45211E-04  2232   0.752E-02
   1 F= -.71196885E+03 E0= -.71196885E+03  d E =-.301023E-20
```

VASP's list of core levels for the supercell without the hole has it at -510.4999 eV. So the hole adds (-711.969) − (-577.835) + (-510.500) + 0.866 = -643.768 eV to the level's depth.

A hole in Al1's 2p shell, on a 2×3×2 mesh. The settings with the hole are below, and then the last cycles without it and with it.

```
ENCUT = 450
LREAL = Auto
NBANDS = 153
ISMEAR = 0
SIGMA = 0.03
METAGGA = R2SCAN
ICORELEVEL = 2
CLNT = 2
CLN = 2
CLL = 1
CLZ = 1
NELECT = 288.0

       N       E                     dE             d eps       ncg     rms          rms(c)
DAV:   5    -0.577829380865E+03    0.36637E-03   -0.11069E-02  2624   0.284E-01    0.639E-02
DAV:   6    -0.577829344794E+03    0.36071E-04   -0.31063E-04  2392   0.515E-02
   1 F= -.57782934E+03 E0= -.57782934E+03  d E =-.201650E-18
the core state eigenenergies are
  37-  1s  -1522.1820  2s   -101.6873  2p    -62.6486

       N       E                     dE             d eps       ncg     rms          rms(c)
DAV:  13    -0.587084851847E+03    0.22921E-03   -0.36057E-03  3496   0.328E-01    0.623E-02
DAV:  14    -0.587084795497E+03    0.56350E-04   -0.55624E-04  2504   0.970E-02
   1 F= -.58708480E+03 E0= -.58708480E+03  d E =-.167935E-16
```

VASP's list of core levels for the supercell without the hole has it at -62.6486 eV. So the hole adds (-587.085) − (-577.829) + (-62.649) + 0.866 = -71.038 eV to the level's depth.

| Site | Depth (eV) | Hole taken from | What it adds (eV) | Sum (eV) |
| --- | --- | --- | --- | --- |
| O1 | 516.196 | O1 | -643.768 | -127.572 |
| Al1 | 68.416 | Al1 | -71.038 | -2.622 |

### AlF3, a competing phase

Within 0.02 Å its space group is R-3c, and its cell of 8 atoms has these vectors in Å, which fix x, y and z: a₁ = (-2.4017, 4.1598, 0.0000); a₂ = (2.4017, 4.1598, 0.0000); a₃ = (-2.4017, -1.3866, -4.1622). Each atom's number in VASP's tables for this cell (a supercell has its own), its site and its fractional coordinates are:

```
  1 F1    0.64951 0.10049 0.25000
  2 F1    0.75000 0.10049 0.75000
  3 F1    0.14951 0.50000 0.75000
  4 F1    0.35049 0.89951 0.75000
  5 F1    0.25000 0.89951 0.25000
  6 F1    0.85049 0.50000 0.25000
  7 Al1   0.00000 0.00000 0.00000
  8 Al1   0.50000 0.00000 0.50000
```

| Site | Atoms in the cell | Neighbours (within 1.2 times either atom's nearest, as they are or scaled by covalent radii, with no atom but hydrogen between; a cation among anions lists only those) |
| --- | --- | --- |
| F1 | 6 | 2 Al at 1.80 Å |
| Al1 | 2 | 6 F at 1.80 Å |

The ground state in r²SCAN, on a 6×7×6 mesh, where the highest filled level is at -0.9247 and the lowest empty one at 8.3272 eV. Its core levels, by atom, are:

```
       N       E                     dE             d eps       ncg     rms          rms(c)
DAV:   7    -0.631312982543E+02   -0.82001E-06   -0.12176E-06  7160   0.201E-02
   1 F= -.63131298E+02 E0= -.63131298E+02  d E =-.263849E-23

the core state eigenenergies are
   1-  1s   -667.1313
   2-  1s   -667.1313
   3-  1s   -667.1313
   4-  1s   -667.1313
   5-  1s   -667.1313
   6-  1s   -667.1313
   7-  1s  -1527.8829  2s   -107.1709  2p    -68.1399
   8-  1s  -1527.8829  2s   -107.1709  2p    -68.1399
```

The ground state in LAK, on a 6×7×6 mesh, where the highest filled level is at -0.9109 and the lowest empty one at 8.2702 eV. Its core levels, by atom, are:

```
       N       E                     dE             d eps       ncg     rms          rms(c)
DAV:   8    -0.454179666921E+02    0.11903E-05   -0.29581E-06  7168   0.117E-02
   1 F= -.45417967E+02 E0= -.45417967E+02  d E =-.159216E-33

the core state eigenenergies are
   1-  1s   -668.0847
   2-  1s   -668.0847
   3-  1s   -668.0847
   4-  1s   -668.0847
   5-  1s   -668.0847
   6-  1s   -668.0847
   7-  1s  -1530.3096  2s   -109.1609  2p    -69.7260
   8-  1s  -1530.3096  2s   -109.1609  2p    -69.7260
```

A level's depth is the highest filled level less its own energy:

| Site | Shell | Depth in r²SCAN (eV) | Depth in LAK (eV) |
| --- | --- | --- | --- |
| F1 | 1s | 666.207 | 667.174 |
| Al1 | 2p | 67.215 | 68.815 |

Its holes are made in a supercell of 48 atoms, in which a hole's images lie at least 8.4 Å away. The electron leaves the cell, whose charge a uniform background cancels.

The charge's images are screened by the electrons' permittivity, which r²SCAN gives, for independent particles and at zero frequency, as:

```
  frequency dependent      REAL DIELECTRIC FUNCTION (independent particle, no local field effects) density-density
     E(ev)        X           Y           Z          XY          YZ          ZX
  --------------------------------------------------------------------------------------------------------------
    0.000000    1.919259    1.919259    1.915809   -0.000000    0.000000   -0.000000
```

With it, Ewald's sum for a point charge in this supercell gives 1.360 eV, which the images have taken off the hole's energy and is added back.

A hole in F1's 1s shell, on a 3×3×2 mesh. The settings with the hole are below, and then the last cycles without it and with it.

```
ENCUT = 450
LREAL = Auto
NBANDS = 152
ISMEAR = 0
SIGMA = 0.03
METAGGA = R2SCAN
ICORELEVEL = 2
CLNT = 1
CLN = 1
CLL = 0
CLZ = 1
NELECT = 288.0

       N       E                     dE             d eps       ncg     rms          rms(c)
DAV:   6    -0.378653957700E+03    0.52025E-04   -0.13072E-04  1992   0.485E-02    0.324E-02
DAV:   7    -0.378654001065E+03   -0.43365E-04   -0.24750E-05  1760   0.296E-02
   1 F= -.37865400E+03 E0= -.37865400E+03  d E =-.103028E-14
the core state eigenenergies are
   1-  1s   -667.5638

       N       E                     dE             d eps       ncg     rms          rms(c)
DAV:  11    -0.556096717939E+03    0.13208E-03   -0.11516E-03  3032   0.132E-01    0.625E-02
DAV:  12    -0.556096711992E+03    0.59466E-05   -0.31530E-04  3040   0.842E-02
   1 F= -.55609671E+03 E0= -.55609671E+03  d E =-.287492E-32
```

VASP's list of core levels for the supercell without the hole has it at -667.5638 eV. So the hole adds (-556.097) − (-378.654) + (-667.564) + 1.360 = -843.646 eV to the level's depth.

A hole in Al1's 2p shell, on a 3×3×2 mesh. The settings with the hole are below, and then the last cycles without it and with it.

```
ENCUT = 450
LREAL = Auto
NBANDS = 152
ISMEAR = 0
SIGMA = 0.03
METAGGA = R2SCAN
ICORELEVEL = 2
CLNT = 2
CLN = 2
CLL = 1
CLZ = 1
NELECT = 288.0

       N       E                     dE             d eps       ncg     rms          rms(c)
DAV:   5    -0.378668911178E+03   -0.41808E-03   -0.20464E-03  3200   0.129E-01    0.100E-01
DAV:   6    -0.378668864798E+03    0.46381E-04   -0.44683E-05  1760   0.222E-02
   1 F= -.37866886E+03 E0= -.37866886E+03  d E =-.215279E-11
the core state eigenenergies are
  37-  1s  -1528.0994  2s   -107.3891  2p    -68.3582

       N       E                     dE             d eps       ncg     rms          rms(c)
DAV:  11    -0.381537581050E+03   -0.91184E-05   -0.11703E-03  3200   0.151E-01    0.581E-02
DAV:  12    -0.381537586988E+03   -0.59383E-05   -0.20617E-04  2440   0.681E-02
   1 F= -.38153759E+03 E0= -.38153759E+03  d E =-.300560E-23
```

VASP's list of core levels for the supercell without the hole has it at -68.3582 eV. So the hole adds (-381.538) − (-378.669) + (-68.358) + 1.360 = -69.867 eV to the level's depth.

| Site | Depth (eV) | Hole taken from | What it adds (eV) | Sum (eV) |
| --- | --- | --- | --- | --- |
| F1 | 666.207 | F1 | -843.646 | -177.440 |
| Al1 | 67.215 | Al1 | -69.867 | -2.652 |

### Shifts

The mean of O's sums in Al2O3, weighted by atoms, is -127.572 eV. So O1's line lies at -127.336 − (-127.572) = +0.24 eV from it. The column without the hole is the same difference of the depths alone, and the error bar is how much that changes in LAK.

| Element | Reference | Mean of its sums (eV) |
| --- | --- | --- |
| O | Al2O3 | -127.572 |
| Al | Al2O3 | -2.622 |

| Line | Phase | Site | Atoms | Reference | Shift (eV) | That shell's level, without the hole (eV) | Own hole |
| --- | --- | --- | --- | --- | --- | --- | --- |
| O 1s | S1 | O1 | 1 | Al2O3 | +0.24 ± 0.09 | -0.14 | yes |
| O 1s | S1 | O2 | 1 | Al2O3 | -0.22 ± 0.08 | -0.37 | yes |
| O 1s | S1 | O3 | 1 | Al2O3 | -0.56 ± 0.05 | -0.72 | yes |
| O 1s | S1 | O4 | 1 | Al2O3 | -0.40 ± 0.06 | -0.49 | yes |
| Al 2p | S1 | Al1 | 1 | Al2O3 | +1.02 ± 0.05 | +0.51 | yes |
| Al 2p | S1 | Al2 | 1 | Al2O3 | +0.77 ± 0.07 | +0.27 | no |
| Al 2p | S1 | Al3 | 1 | Al2O3 | +0.73 ± 0.06 | +0.23 | yes |
| Al 2p | S1 | Al4 | 1 | Al2O3 | +0.08 ± 0.02 | -0.34 | yes |
| Al 2p | AlF3 | Al1 | 2 | Al2O3 | -0.03 ± 0.03 | -1.20 | yes |

The spacing of two elements' lines needs no valence top, and no correction for images while both holes stay compact, so its change from a competing phase is the surer mark. Its error bar is how much the same change, taken from the depths alone, differs in LAK.

| Lines | Phase | Competing phase | Difference of the mean sums (eV) | The same in the competing phase (eV) | Change (eV) |
| --- | --- | --- | --- | --- | --- |
| Al 2p − O 1s | S1 | Al2O3 | 125.837 | 124.950 | +0.89 ± 0.03 |
| Al 2p − F 1s | S1 | AlF3 | 174.169 | 174.788 | -0.62 ± 0.01 |

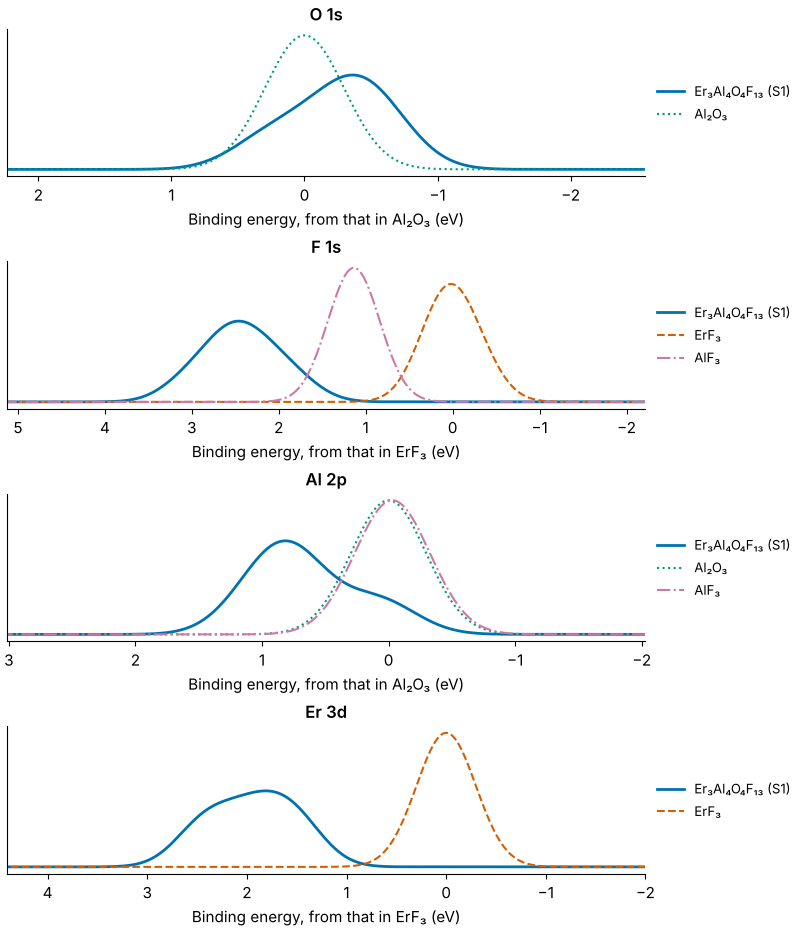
The core-level photoemission lines of Er3Al4O4F13 (S1) and of its competing phases, with a core hole, in r²SCAN. Each crystal's energies are counted from its own valence top, or Fermi level if it has no gap, so unless both are metals, an offset between two crystals' lines includes the difference between those zeros. Each panel's zero is the mean line of the phase that its axis names. Lines are drawn 0.7 eV wide, without spin–orbit partners or satellites.

Each is the whole time from the start to the converged result. Like runs can differ several times over from one machine to another.

```
```

## Valence photoemission of Er3Al4O4F13, polymorph S1

An X-ray ejects a valence electron from close to a nucleus, where its orbital is much as in the free atom. So the spectrum is the density of filled states, with each element's s, p, d and f parts weighted by that atomic shell's cross-section: I(E) = Σ (σ/s) × D(E), with s the share that is explained below. The weights fall at different rates as the photons harden, so two photon energies tell the orbitals apart.

The states are from r²SCAN, at a cutoff of 500 eV, on the structure that r²SCAN+rVV10 relaxed, and are repeated in LAK, a meta-GGA of another design, for an error bar. Their energies are Kohn–Sham levels, which put localised bands at too small a binding energy. Spin–orbit splitting, satellites, lifetimes and the angle of emission are left out. Spectra are broadened to 0.6 eV at half height.

A cross-section is for a whole electron, while D(E) counts only the part of each state that lies inside the atoms' spheres. So each cross-section is divided by the share of the free atom's orbital that lies inside the same sphere. That is rough where the share is small, as for a cation's empty outer shells.

Nothing bound by more than 34 eV is shown. The line of Er 4f is missing too, since that shell is frozen, though it would lie among these bands and could be the tallest.

Polymorph S1 has the space group P1 and 24 atoms in its cell. The 4f shell of Er is frozen in the core, without spin.

They made up the lowest mixture of competing phases at 0 K in the learned potential of the structure search. DFT may favour another mixture, so a sample that split could hold other phases, with other spectra.

The cross-sections are calculated for free atoms in their ground configurations, in the Hartree–Fock–Slater model, without relativity. For each electron of a shell l they are σ = (4π²αω/3)[l R(l − 1)² + (l + 1) R(l + 1)²]/(2l + 1), with R the radial dipole integral to the continuum. Each orbital is given the cross-section of the element's outermost shell of that kind. Where the filled s or p shell beneath is in the valence too, states within 6 eV of that deep band's peak are given the deep shell's cross-section instead. A d or f part with no such shell in the valence is mostly the neighbours' tails, and gets no weight.

| Shell | Level in the free atom (eV) | Barns per electron at 1.5 keV | Barns per electron at 6 keV | Radius set for the sphere (Å) | Share inside it |
| --- | --- | --- | --- | --- | --- |
| O 2s | -29.2 | 934 | 18.3 | 0.85 | 0.85 |
| O 2p | -14.2 | 63.5 | 0.31 | 0.85 | 0.778 |
| F 2s | -35.9 | 1400 | 29.8 | 0.85 | 0.908 |
| F 2p | -17.0 | 126 | 0.679 | 0.85 | 0.846 |
| Al 3s | -10.1 | 357 | 10.2 | 1.21 | 0.498 |
| Al 3p | -4.9 | 43.9 | 0.338 | 1.21 | 0.254 |
| Er 6s | -5.1 | 170 | 12.6 | 1.45 | 0.146 |
| Er 6p | -2.9 | 71.7 | 4.4 | 1.45 | 0.0349 |
| Er 5p | -29.9 | 1940 | 119 | 1.45 | 0.973 |
| Er 5d | -4.1 | 707 | 18.3 | 1.45 | 0.619 |

### Er3Al4O4F13, polymorph S1

In r²SCAN, on a 6×4×4 mesh, the highest filled level is at 2.1249 eV. The settings and the last cycles are below, and then, as a sample of VASP's projections, those of the highest filled band at the first k-point. The atoms are 4 O, 13 F, 4 Al, 3 Er, in that order.

```
ENCUT = 500
ISMEAR = 0
SIGMA = 0.03
METAGGA = R2SCAN
LORBIT = 1
RWIGS = 0.85 0.85 1.21 1.45

       N       E                     dE             d eps       ncg     rms          rms(c)
DAV:   7    -0.287889395771E+03   -0.32417E-04   -0.41736E-05  9960   0.739E-02    0.114E-02
DAV:   8    -0.287889394649E+03    0.11220E-05   -0.11739E-05  8304   0.666E-02
   1 F= -.28788939E+03 E0= -.28788939E+03  d E =-.320816E-14

band    77 # energy    2.10576575 # occ.  2.00000000
ion      s     py     pz     px    dxy    dyz    dz2    dxz  x2-y2    tot
    1  0.000  0.020  0.114  0.126  0.000  0.000  0.000  0.000  0.000  0.259
    2  0.000  0.005  0.014  0.038  0.000  0.000  0.000  0.000  0.000  0.056
    3  0.000  0.002  0.000  0.009  0.000  0.000  0.000  0.000  0.000  0.011
    4  0.000  0.046  0.117  0.145  0.000  0.000  0.000  0.000  0.000  0.308
    5  0.000  0.000  0.000  0.001  0.000  0.000  0.000  0.000  0.000  0.001
    6  0.000  0.000  0.002  0.008  0.000  0.000  0.000  0.000  0.000  0.011
    7  0.000  0.003  0.005  0.000  0.000  0.000  0.000  0.000  0.000  0.009
    8  0.000  0.004  0.000  0.000  0.000  0.000  0.000  0.000  0.000  0.004
    9  0.000  0.000  0.000  0.000  0.000  0.000  0.000  0.000  0.000  0.000
   10  0.000  0.000  0.003  0.001  0.000  0.000  0.000  0.000  0.000  0.004
   11  0.000  0.001  0.000  0.001  0.000  0.000  0.000  0.000  0.000  0.002
   12  0.000  0.001  0.000  0.003  0.000  0.000  0.000  0.000  0.000  0.004
   13  0.000  0.000  0.004  0.001  0.000  0.000  0.000  0.000  0.000  0.005
   14  0.000  0.000  0.000  0.000  0.000  0.000  0.000  0.000  0.000  0.000
   15  0.000  0.004  0.000  0.000  0.000  0.000  0.000  0.000  0.000  0.004
   16  0.000  0.000  0.000  0.003  0.000  0.000  0.000  0.000  0.000  0.004
   17  0.000  0.001  0.000  0.012  0.000  0.000  0.000  0.000  0.000  0.013
   18  0.001  0.000  0.000  0.001  0.001  0.001  0.000  0.000  0.000  0.004
   19  0.000  0.000  0.000  0.000  0.000  0.000  0.000  0.000  0.000  0.001
   20  0.000  0.001  0.000  0.000  0.000  0.001  0.000  0.000  0.001  0.003
   21  0.000  0.001  0.001  0.000  0.003  0.001  0.000  0.000  0.000  0.006
   22  0.000  0.000  0.000  0.000  0.000  0.000  0.000  0.000  0.000  0.001
   23  0.000  0.000  0.000  0.000  0.001  0.000  0.000  0.000  0.000  0.002
   24  0.000  0.000  0.000  0.000  0.000  0.000  0.000  0.000  0.000  0.000
tot    0.002  0.088  0.261  0.349  0.005  0.003  0.001  0.002  0.001  0.711
```

In LAK, on a 6×4×4 mesh, the highest filled level is at 2.2373 eV. The settings and the last cycles are below, and then, as a sample of VASP's projections, those of the highest filled band at the first k-point. The atoms are 4 O, 13 F, 4 Al, 3 Er, in that order.

```
ENCUT = 500
ISMEAR = 0
SIGMA = 0.03
METAGGA = LAK
LORBIT = 1
RWIGS = 0.85 0.85 1.21 1.45

       N       E                     dE             d eps       ncg     rms          rms(c)
DAV:   7     0.164117762922E+02   -0.29269E-04   -0.12760E-04 12584   0.115E-01    0.316E-02
DAV:   8     0.164117623800E+02   -0.13912E-04   -0.26517E-05  8712   0.667E-02
   1 F= 0.16411762E+02 E0= 0.16411762E+02  d E =-.519365E-32

band    77 # energy    2.21820824 # occ.  2.00000000
ion      s     py     pz     px    dxy    dyz    dz2    dxz  x2-y2    tot
    1  0.000  0.019  0.112  0.124  0.000  0.000  0.000  0.000  0.000  0.255
    2  0.000  0.005  0.013  0.036  0.000  0.000  0.000  0.000  0.000  0.054
    3  0.000  0.002  0.000  0.009  0.000  0.000  0.000  0.000  0.000  0.011
    4  0.000  0.048  0.120  0.145  0.000  0.000  0.000  0.000  0.000  0.313
    5  0.000  0.000  0.000  0.001  0.000  0.000  0.000  0.000  0.000  0.001
    6  0.000  0.000  0.002  0.008  0.000  0.000  0.000  0.000  0.000  0.010
    7  0.000  0.003  0.005  0.000  0.000  0.000  0.000  0.000  0.000  0.008
    8  0.000  0.004  0.000  0.000  0.000  0.000  0.000  0.000  0.000  0.004
    9  0.000  0.000  0.000  0.000  0.000  0.000  0.000  0.000  0.000  0.000
   10  0.000  0.000  0.003  0.001  0.000  0.000  0.000  0.000  0.000  0.004
   11  0.000  0.001  0.000  0.001  0.000  0.000  0.000  0.000  0.000  0.002
   12  0.000  0.001  0.000  0.003  0.000  0.000  0.000  0.000  0.000  0.004
   13  0.000  0.000  0.003  0.001  0.000  0.000  0.000  0.000  0.000  0.005
   14  0.000  0.000  0.000  0.000  0.000  0.000  0.000  0.000  0.000  0.000
   15  0.000  0.004  0.000  0.000  0.000  0.000  0.000  0.000  0.000  0.004
   16  0.000  0.000  0.000  0.003  0.000  0.000  0.000  0.000  0.000  0.003
   17  0.000  0.001  0.000  0.011  0.000  0.000  0.000  0.000  0.000  0.012
   18  0.001  0.000  0.000  0.001  0.001  0.001  0.000  0.000  0.000  0.004
   19  0.000  0.000  0.000  0.000  0.000  0.000  0.000  0.000  0.000  0.001
   20  0.000  0.000  0.000  0.000  0.000  0.001  0.000  0.000  0.001  0.003
   21  0.000  0.001  0.001  0.000  0.003  0.001  0.000  0.000  0.000  0.006
   22  0.000  0.000  0.000  0.000  0.000  0.000  0.000  0.000  0.000  0.001
   23  0.000  0.000  0.000  0.000  0.001  0.000  0.000  0.000  0.000  0.002
   24  0.000  0.000  0.000  0.000  0.000  0.000  0.000  0.000  0.000  0.000
tot    0.002  0.090  0.261  0.344  0.005  0.003  0.001  0.002  0.001  0.709
```

The filled states of r²SCAN, per eV and atom, summed from VASP's projections with a Gaussian of standard deviation 0.15 eV, and the two spectra in barns per eV and atom, are below. Rows with next to no filled states are left out.

| Binding energy (eV) | O s | O p | F s | F p | Al s | Al p | Al d | Er s | Er p | Er d | At 1.5 keV | At 6 keV |
| --- | --- | --- | --- | --- | --- | --- | --- | --- | --- | --- | --- | --- |
| -0.4 | 0.000 | 0.001 | 0.000 | 0.000 | 0.000 | 0.000 | 0.000 | 0.000 | 0.000 | 0.000 | 1.23 | 0.0111 |
| -0.2 | 0.000 | 0.017 | 0.000 | 0.002 | 0.000 | 0.000 | 0.000 | 0.000 | 0.000 | 0.000 | 4.88 | 0.0471 |
| 0.0 | 0.000 | 0.092 | 0.000 | 0.009 | 0.000 | 0.001 | 0.002 | 0.000 | 0.000 | 0.001 | 12.4 | 0.13 |
| 0.2 | 0.000 | 0.196 | 0.000 | 0.022 | 0.000 | 0.002 | 0.004 | 0.000 | 0.000 | 0.002 | 21.6 | 0.255 |
| 0.4 | 0.000 | 0.223 | 0.000 | 0.028 | 0.001 | 0.002 | 0.006 | 0.000 | 0.001 | 0.004 | 28.9 | 0.413 |
| 0.6 | 0.000 | 0.214 | 0.000 | 0.025 | 0.001 | 0.002 | 0.008 | 0.000 | 0.002 | 0.005 | 34 | 0.605 |
| 0.8 | 0.000 | 0.218 | 0.000 | 0.026 | 0.001 | 0.004 | 0.010 | 0.001 | 0.004 | 0.008 | 35.8 | 0.733 |
| 1.0 | 0.000 | 0.171 | 0.000 | 0.027 | 0.000 | 0.004 | 0.009 | 0.001 | 0.002 | 0.007 | 32.2 | 0.685 |
| 1.2 | 0.000 | 0.103 | 0.000 | 0.022 | 0.000 | 0.003 | 0.006 | 0.001 | 0.001 | 0.005 | 27.5 | 0.567 |
| 1.4 | 0.000 | 0.108 | 0.000 | 0.033 | 0.001 | 0.006 | 0.006 | 0.001 | 0.001 | 0.005 | 28 | 0.531 |
| 1.6 | 0.000 | 0.135 | 0.000 | 0.052 | 0.001 | 0.011 | 0.009 | 0.001 | 0.001 | 0.005 | 35.1 | 0.558 |
| 1.8 | 0.000 | 0.153 | 0.000 | 0.106 | 0.002 | 0.018 | 0.013 | 0.001 | 0.001 | 0.004 | 50.8 | 0.658 |
| 2.0 | 0.000 | 0.198 | 0.000 | 0.280 | 0.005 | 0.027 | 0.016 | 0.001 | 0.002 | 0.005 | 76.1 | 0.888 |
| 2.2 | 0.001 | 0.198 | 0.001 | 0.469 | 0.008 | 0.027 | 0.016 | 0.001 | 0.002 | 0.007 | 101 | 1.14 |
| 2.4 | 0.001 | 0.131 | 0.001 | 0.557 | 0.006 | 0.018 | 0.012 | 0.001 | 0.003 | 0.007 | 115 | 1.29 |
| 2.6 | 0.001 | 0.095 | 0.001 | 0.589 | 0.006 | 0.013 | 0.010 | 0.001 | 0.003 | 0.007 | 122 | 1.4 |
| 2.8 | 0.001 | 0.083 | 0.001 | 0.653 | 0.006 | 0.012 | 0.010 | 0.001 | 0.004 | 0.009 | 129 | 1.54 |
| 3.0 | 0.001 | 0.067 | 0.001 | 0.663 | 0.006 | 0.010 | 0.010 | 0.001 | 0.004 | 0.010 | 135 | 1.71 |
| 3.2 | 0.001 | 0.059 | 0.001 | 0.673 | 0.006 | 0.011 | 0.010 | 0.001 | 0.005 | 0.011 | 140 | 1.91 |
| 3.4 | 0.001 | 0.059 | 0.001 | 0.671 | 0.007 | 0.012 | 0.010 | 0.001 | 0.007 | 0.015 | 144 | 2.13 |
| 3.6 | 0.001 | 0.049 | 0.002 | 0.641 | 0.006 | 0.012 | 0.010 | 0.002 | 0.008 | 0.017 | 145 | 2.3 |
| 3.8 | 0.001 | 0.036 | 0.002 | 0.627 | 0.005 | 0.012 | 0.009 | 0.002 | 0.008 | 0.017 | 143 | 2.4 |
| 4.0 | 0.001 | 0.029 | 0.002 | 0.585 | 0.004 | 0.012 | 0.010 | 0.002 | 0.009 | 0.017 | 140 | 2.46 |
| 4.2 | 0.001 | 0.030 | 0.002 | 0.569 | 0.005 | 0.014 | 0.010 | 0.002 | 0.009 | 0.017 | 139 | 2.5 |
| 4.4 | 0.002 | 0.035 | 0.002 | 0.577 | 0.006 | 0.016 | 0.010 | 0.003 | 0.009 | 0.019 | 137 | 2.49 |
| 4.6 | 0.001 | 0.033 | 0.002 | 0.516 | 0.006 | 0.017 | 0.009 | 0.002 | 0.008 | 0.018 | 131 | 2.39 |
| 4.8 | 0.001 | 0.031 | 0.002 | 0.470 | 0.005 | 0.019 | 0.008 | 0.003 | 0.007 | 0.017 | 124 | 2.31 |
| 5.0 | 0.001 | 0.030 | 0.002 | 0.457 | 0.007 | 0.020 | 0.008 | 0.004 | 0.006 | 0.017 | 121 | 2.29 |
| 5.2 | 0.002 | 0.027 | 0.003 | 0.437 | 0.010 | 0.020 | 0.008 | 0.006 | 0.005 | 0.017 | 119 | 2.28 |
| 5.4 | 0.002 | 0.028 | 0.003 | 0.422 | 0.013 | 0.021 | 0.007 | 0.006 | 0.004 | 0.017 | 116 | 2.24 |
| 5.6 | 0.001 | 0.028 | 0.003 | 0.407 | 0.015 | 0.023 | 0.006 | 0.006 | 0.004 | 0.017 | 106 | 2.06 |
| 5.8 | 0.001 | 0.020 | 0.002 | 0.299 | 0.012 | 0.018 | 0.004 | 0.005 | 0.003 | 0.013 | 85.4 | 1.68 |
| 6.0 | 0.000 | 0.009 | 0.001 | 0.166 | 0.009 | 0.010 | 0.002 | 0.002 | 0.002 | 0.008 | 64.2 | 1.29 |
| 6.2 | 0.000 | 0.009 | 0.002 | 0.147 | 0.017 | 0.008 | 0.001 | 0.002 | 0.002 | 0.006 | 53.2 | 1.09 |
| 6.4 | 0.001 | 0.009 | 0.002 | 0.138 | 0.020 | 0.006 | 0.001 | 0.001 | 0.001 | 0.005 | 48.5 | 1 |
| 6.6 | 0.001 | 0.007 | 0.002 | 0.123 | 0.021 | 0.004 | 0.001 | 0.001 | 0.001 | 0.003 | 41.9 | 0.858 |
| 6.8 | 0.000 | 0.004 | 0.001 | 0.067 | 0.012 | 0.003 | 0.001 | 0.001 | 0.000 | 0.002 | 35.2 | 0.698 |
| 7.0 | 0.001 | 0.006 | 0.002 | 0.105 | 0.020 | 0.006 | 0.002 | 0.000 | 0.000 | 0.001 | 32.5 | 0.614 |
| 7.2 | 0.001 | 0.006 | 0.002 | 0.099 | 0.019 | 0.005 | 0.002 | 0.000 | 0.000 | 0.001 | 26 | 0.481 |
| 7.4 | 0.000 | 0.001 | 0.000 | 0.017 | 0.003 | 0.001 | 0.000 | 0.000 | 0.000 | 0.000 | 13.4 | 0.246 |
| 7.6 | 0.000 | 0.000 | 0.000 | 0.001 | 0.000 | 0.000 | 0.000 | 0.000 | 0.000 | 0.000 | 3.89 | 0.0715 |
| 16.4 | 0.012 | 0.000 | 0.000 | 0.000 | 0.000 | 0.001 | 0.000 | 0.000 | 0.001 | 0.000 | 56.5 | 1.3 |
| 16.6 | 0.108 | 0.000 | 0.000 | 0.000 | 0.002 | 0.006 | 0.003 | 0.000 | 0.006 | 0.001 | 142 | 3.23 |
| 16.8 | 0.233 | 0.001 | 0.001 | 0.000 | 0.005 | 0.012 | 0.007 | 0.000 | 0.010 | 0.001 | 224 | 5.03 |
| 17.0 | 0.226 | 0.001 | 0.001 | 0.000 | 0.006 | 0.012 | 0.007 | 0.001 | 0.007 | 0.002 | 246 | 5.46 |
| 17.2 | 0.194 | 0.001 | 0.001 | 0.000 | 0.007 | 0.010 | 0.005 | 0.001 | 0.007 | 0.001 | 205 | 4.55 |
| 17.4 | 0.094 | 0.000 | 0.001 | 0.000 | 0.004 | 0.005 | 0.003 | 0.000 | 0.004 | 0.001 | 135 | 2.99 |
| 17.6 | 0.024 | 0.000 | 0.000 | 0.000 | 0.001 | 0.001 | 0.001 | 0.000 | 0.000 | 0.000 | 94.5 | 2.02 |
| 17.8 | 0.105 | 0.000 | 0.001 | 0.000 | 0.007 | 0.005 | 0.003 | 0.000 | 0.001 | 0.000 | 105 | 2.15 |
| 18.0 | 0.136 | 0.000 | 0.001 | 0.000 | 0.009 | 0.007 | 0.003 | 0.000 | 0.001 | 0.000 | 104 | 2.12 |
| 18.2 | 0.031 | 0.000 | 0.000 | 0.000 | 0.002 | 0.002 | 0.001 | 0.000 | 0.000 | 0.000 | 61.1 | 1.24 |
| 18.4 | 0.001 | 0.000 | 0.000 | 0.000 | 0.000 | 0.000 | 0.000 | 0.000 | 0.000 | 0.000 | 19.7 | 0.401 |
| 20.8 | 0.000 | 0.000 | 0.003 | 0.000 | 0.000 | 0.000 | 0.000 | 0.000 | 0.004 | 0.000 | 66.9 | 3.09 |
| 21.0 | 0.000 | 0.000 | 0.040 | 0.000 | 0.000 | 0.000 | 0.000 | 0.000 | 0.051 | 0.000 | 164 | 7.6 |
| 21.2 | 0.001 | 0.000 | 0.088 | 0.001 | 0.000 | 0.000 | 0.000 | 0.000 | 0.114 | 0.001 | 228 | 10.6 |
| 21.4 | 0.000 | 0.000 | 0.035 | 0.000 | 0.000 | 0.000 | 0.000 | 0.000 | 0.045 | 0.000 | 229 | 10.7 |
| 21.6 | 0.000 | 0.000 | 0.030 | 0.000 | 0.000 | 0.000 | 0.000 | 0.000 | 0.046 | 0.000 | 324 | 15.5 |
| 21.8 | 0.001 | 0.000 | 0.131 | 0.001 | 0.001 | 0.001 | 0.001 | 0.000 | 0.211 | 0.000 | 580 | 27.9 |
| 22.0 | 0.001 | 0.000 | 0.206 | 0.002 | 0.001 | 0.002 | 0.001 | 0.000 | 0.325 | 0.001 | 815 | 39.1 |
| 22.2 | 0.001 | 0.000 | 0.206 | 0.002 | 0.001 | 0.002 | 0.001 | 0.000 | 0.307 | 0.001 | 883 | 42.5 |
| 22.4 | 0.002 | 0.000 | 0.180 | 0.002 | 0.001 | 0.002 | 0.001 | 0.000 | 0.281 | 0.001 | 835 | 40.9 |
| 22.6 | 0.003 | 0.000 | 0.110 | 0.002 | 0.001 | 0.001 | 0.001 | 0.000 | 0.274 | 0.001 | 767 | 38.9 |
| 22.8 | 0.005 | 0.001 | 0.093 | 0.002 | 0.001 | 0.001 | 0.001 | 0.000 | 0.313 | 0.000 | 706 | 35.9 |
| 23.0 | 0.003 | 0.000 | 0.114 | 0.001 | 0.001 | 0.001 | 0.001 | 0.000 | 0.203 | 0.001 | 640 | 29.9 |
| 23.2 | 0.001 | 0.000 | 0.209 | 0.001 | 0.001 | 0.002 | 0.001 | 0.000 | 0.105 | 0.001 | 639 | 24.8 |
| 23.4 | 0.001 | 0.000 | 0.365 | 0.001 | 0.001 | 0.003 | 0.002 | 0.000 | 0.098 | 0.002 | 726 | 24.2 |
| 23.6 | 0.001 | 0.000 | 0.430 | 0.001 | 0.002 | 0.004 | 0.003 | 0.001 | 0.105 | 0.002 | 790 | 25.1 |
| 23.8 | 0.001 | 0.000 | 0.359 | 0.001 | 0.002 | 0.004 | 0.002 | 0.001 | 0.102 | 0.002 | 766 | 24.6 |
| 24.0 | 0.001 | 0.000 | 0.312 | 0.001 | 0.002 | 0.003 | 0.002 | 0.001 | 0.106 | 0.002 | 705 | 23.6 |
| 24.2 | 0.001 | 0.000 | 0.269 | 0.001 | 0.002 | 0.003 | 0.002 | 0.001 | 0.110 | 0.001 | 657 | 23.2 |
| 24.4 | 0.000 | 0.000 | 0.230 | 0.001 | 0.001 | 0.002 | 0.001 | 0.001 | 0.126 | 0.001 | 638 | 23.7 |
| 24.6 | 0.000 | 0.000 | 0.247 | 0.001 | 0.002 | 0.002 | 0.001 | 0.001 | 0.144 | 0.001 | 637 | 24.3 |
| 24.8 | 0.000 | 0.000 | 0.225 | 0.001 | 0.002 | 0.002 | 0.001 | 0.000 | 0.135 | 0.001 | 616 | 23.9 |
| 25.0 | 0.000 | 0.000 | 0.209 | 0.001 | 0.002 | 0.002 | 0.001 | 0.000 | 0.134 | 0.001 | 561 | 21.9 |
| 25.2 | 0.000 | 0.000 | 0.171 | 0.001 | 0.002 | 0.001 | 0.000 | 0.000 | 0.108 | 0.000 | 466 | 18.3 |
| 25.4 | 0.000 | 0.000 | 0.130 | 0.001 | 0.001 | 0.001 | 0.000 | 0.000 | 0.082 | 0.000 | 329 | 12.9 |
| 25.6 | 0.000 | 0.000 | 0.047 | 0.000 | 0.000 | 0.000 | 0.000 | 0.000 | 0.030 | 0.000 | 174 | 6.82 |
| 25.8 | 0.000 | 0.000 | 0.004 | 0.000 | 0.000 | 0.000 | 0.000 | 0.000 | 0.002 | 0.000 | 60.2 | 2.37 |

The peaks at 1.5 keV are below. A peak's place in LAK is the energy that has the same share of the electrons above it.

| Phase | Binding energy (eV) | In LAK (eV) | Height (b/eV per atom) | Made of |
| --- | --- | --- | --- | --- |
| S1 | 0.8 ± <0.1 | 0.8 | 35.8 | O p 45%, Er d 21%, Er p 16%, F p 11% |
| S1 | 3.6 ± 0.1 | 3.7 | 145 | F p 66%, Er d 13%, Er p 11% |
| S1 | 17.0 ± 0.5 | 17.5 | 246 | O s 91% |
| S1 | 17.9 ± 0.5 | 18.4 | 110 | O s 93% |
| S1 | 22.2 ± 0.2 | 22.4 | 883 | Er p 67%, F s 33% |
| S1 | 23.6 ± 0.6 | 24.2 | 790 | F s 73%, Er p 26% |

### Al2O3, a competing phase

In r²SCAN, on a 8×7×6 mesh, the highest filled level is at 6.6350 eV. The settings and the last cycles are below, and then, as a sample of VASP's projections, those of the highest filled band at the first k-point. The atoms are 6 O, 4 Al, in that order.

```
ENCUT = 500
ISMEAR = 0
SIGMA = 0.03
METAGGA = R2SCAN
LORBIT = 1
RWIGS = 0.85 1.21

       N       E                     dE             d eps       ncg     rms          rms(c)
DAV:   5    -0.963256030706E+02    0.22458E-03   -0.32339E-03 18344   0.422E-01    0.256E-02
DAV:   6    -0.963256020122E+02    0.10584E-05   -0.65682E-05 13936   0.731E-02
   1 F= -.96325602E+02 E0= -.96325602E+02  d E =-.131246E-28

band    24 # energy    6.63500048 # occ.  2.00000000
ion      s     py     pz     px    dxy    dyz    dz2    dxz  x2-y2    tot
    1  0.000  0.000  0.124  0.000  0.000  0.000  0.000  0.000  0.000  0.124
    2  0.000  0.000  0.124  0.000  0.000  0.000  0.000  0.000  0.000  0.124
    3  0.000  0.000  0.124  0.000  0.000  0.000  0.000  0.000  0.000  0.124
    4  0.000  0.000  0.124  0.000  0.000  0.000  0.000  0.000  0.000  0.124
    5  0.000  0.000  0.124  0.000  0.000  0.000  0.000  0.000  0.000  0.124
    6  0.000  0.000  0.124  0.000  0.000  0.000  0.000  0.000  0.000  0.124
    7  0.003  0.000  0.007  0.000  0.000  0.000  0.002  0.000  0.000  0.012
    8  0.003  0.000  0.007  0.000  0.000  0.000  0.002  0.000  0.000  0.012
    9  0.003  0.000  0.007  0.000  0.000  0.000  0.002  0.000  0.000  0.012
   10  0.003  0.000  0.007  0.000  0.000  0.000  0.002  0.000  0.000  0.012
tot    0.012  0.001  0.770  0.001  0.000  0.000  0.009  0.000  0.000  0.793
```

In LAK, on a 8×7×6 mesh, the highest filled level is at 6.7394 eV. The settings and the last cycles are below, and then, as a sample of VASP's projections, those of the highest filled band at the first k-point. The atoms are 6 O, 4 Al, in that order.

```
ENCUT = 500
ISMEAR = 0
SIGMA = 0.03
METAGGA = LAK
LORBIT = 1
RWIGS = 0.85 1.21

       N       E                     dE             d eps       ncg     rms          rms(c)
DAV:   7    -0.727566080853E+02   -0.32474E-04   -0.38548E-05 12952   0.741E-02    0.768E-03
DAV:   8    -0.727566123543E+02   -0.42691E-05   -0.10487E-05 10200   0.249E-02
   1 F= -.72756612E+02 E0= -.72756612E+02  d E =-.250896E-13

band    24 # energy    6.73937947 # occ.  2.00000000
ion      s     py     pz     px    dxy    dyz    dz2    dxz  x2-y2    tot
    1  0.000  0.000  0.123  0.000  0.000  0.000  0.000  0.000  0.000  0.123
    2  0.000  0.000  0.123  0.000  0.000  0.000  0.000  0.000  0.000  0.123
    3  0.000  0.000  0.123  0.000  0.000  0.000  0.000  0.000  0.000  0.123
    4  0.000  0.000  0.124  0.000  0.000  0.000  0.000  0.000  0.000  0.124
    5  0.000  0.000  0.124  0.000  0.000  0.000  0.000  0.000  0.000  0.124
    6  0.000  0.000  0.123  0.000  0.000  0.000  0.000  0.000  0.000  0.123
    7  0.003  0.000  0.007  0.000  0.000  0.000  0.002  0.000  0.000  0.012
    8  0.003  0.000  0.007  0.000  0.000  0.000  0.002  0.000  0.000  0.012
    9  0.003  0.000  0.007  0.000  0.000  0.000  0.002  0.000  0.000  0.012
   10  0.003  0.000  0.007  0.000  0.000  0.000  0.002  0.000  0.000  0.012
tot    0.013  0.001  0.766  0.001  0.000  0.000  0.009  0.000  0.000  0.790
```

The filled states of r²SCAN, per eV and atom, summed from VASP's projections with a Gaussian of standard deviation 0.15 eV, and the two spectra in barns per eV and atom, are below. Rows with next to no filled states are left out.

| Binding energy (eV) | O s | O p | Al s | Al p | Al d | At 1.5 keV | At 6 keV |
| --- | --- | --- | --- | --- | --- | --- | --- |
| -0.2 | 0.000 | 0.016 | 0.000 | 0.000 | 0.000 | 6.09 | 0.0384 |
| 0.0 | 0.000 | 0.134 | 0.001 | 0.004 | 0.005 | 17.9 | 0.114 |
| 0.2 | 0.000 | 0.409 | 0.003 | 0.014 | 0.015 | 34.6 | 0.223 |
| 0.4 | 0.001 | 0.579 | 0.004 | 0.020 | 0.024 | 47.9 | 0.309 |
| 0.6 | 0.001 | 0.589 | 0.003 | 0.021 | 0.028 | 52.9 | 0.34 |
| 0.8 | 0.002 | 0.565 | 0.002 | 0.020 | 0.032 | 52.7 | 0.338 |
| 1.0 | 0.002 | 0.512 | 0.003 | 0.018 | 0.035 | 52.7 | 0.344 |
| 1.2 | 0.002 | 0.568 | 0.004 | 0.025 | 0.046 | 56.1 | 0.377 |
| 1.4 | 0.002 | 0.660 | 0.005 | 0.036 | 0.055 | 59.4 | 0.416 |
| 1.6 | 0.003 | 0.559 | 0.005 | 0.038 | 0.043 | 58.2 | 0.437 |
| 1.8 | 0.003 | 0.468 | 0.007 | 0.037 | 0.035 | 54.7 | 0.453 |
| 2.0 | 0.003 | 0.422 | 0.009 | 0.039 | 0.030 | 53.5 | 0.492 |
| 2.2 | 0.004 | 0.428 | 0.012 | 0.048 | 0.025 | 54.1 | 0.542 |
| 2.4 | 0.004 | 0.406 | 0.014 | 0.050 | 0.021 | 52.5 | 0.564 |
| 2.6 | 0.004 | 0.312 | 0.014 | 0.039 | 0.016 | 47.1 | 0.541 |
| 2.8 | 0.004 | 0.250 | 0.013 | 0.032 | 0.013 | 41 | 0.496 |
| 3.0 | 0.004 | 0.215 | 0.011 | 0.028 | 0.012 | 37 | 0.463 |
| 3.2 | 0.006 | 0.208 | 0.011 | 0.028 | 0.012 | 35.4 | 0.452 |
| 3.4 | 0.006 | 0.199 | 0.010 | 0.029 | 0.012 | 34.8 | 0.446 |
| 3.6 | 0.006 | 0.183 | 0.008 | 0.028 | 0.011 | 35.5 | 0.455 |
| 3.8 | 0.007 | 0.204 | 0.010 | 0.032 | 0.012 | 39.3 | 0.507 |
| 4.0 | 0.008 | 0.259 | 0.014 | 0.043 | 0.016 | 44.1 | 0.57 |
| 4.2 | 0.008 | 0.279 | 0.015 | 0.049 | 0.017 | 44.2 | 0.565 |
| 4.4 | 0.005 | 0.207 | 0.010 | 0.038 | 0.012 | 38.7 | 0.489 |
| 4.6 | 0.004 | 0.167 | 0.008 | 0.034 | 0.010 | 35.2 | 0.459 |
| 4.8 | 0.005 | 0.175 | 0.013 | 0.038 | 0.009 | 39 | 0.559 |
| 5.0 | 0.008 | 0.215 | 0.023 | 0.044 | 0.012 | 46.6 | 0.738 |
| 5.2 | 0.009 | 0.210 | 0.030 | 0.039 | 0.012 | 52 | 0.901 |
| 5.4 | 0.008 | 0.162 | 0.035 | 0.024 | 0.009 | 56.3 | 1.06 |
| 5.6 | 0.008 | 0.186 | 0.048 | 0.026 | 0.010 | 64.8 | 1.3 |
| 5.8 | 0.008 | 0.230 | 0.065 | 0.031 | 0.012 | 75.3 | 1.56 |
| 6.0 | 0.008 | 0.237 | 0.074 | 0.030 | 0.011 | 80 | 1.69 |
| 6.2 | 0.006 | 0.220 | 0.074 | 0.027 | 0.010 | 72.9 | 1.56 |
| 6.4 | 0.003 | 0.143 | 0.051 | 0.016 | 0.006 | 54.6 | 1.19 |
| 6.6 | 0.001 | 0.074 | 0.030 | 0.007 | 0.003 | 33.3 | 0.74 |
| 6.8 | 0.000 | 0.029 | 0.013 | 0.002 | 0.001 | 16.5 | 0.376 |
| 7.0 | 0.000 | 0.007 | 0.003 | 0.000 | 0.000 | 6.38 | 0.149 |
| 7.2 | 0.000 | 0.001 | 0.000 | 0.000 | 0.000 | 1.79 | 0.0424 |
| 16.8 | 0.001 | 0.000 | 0.000 | 0.000 | 0.000 | 31.3 | 0.611 |
| 17.0 | 0.032 | 0.000 | 0.000 | 0.001 | 0.002 | 135 | 2.64 |
| 17.2 | 0.280 | 0.000 | 0.002 | 0.008 | 0.015 | 350 | 6.84 |
| 17.4 | 0.641 | 0.000 | 0.006 | 0.021 | 0.030 | 580 | 11.3 |
| 17.6 | 0.687 | 0.001 | 0.008 | 0.030 | 0.026 | 680 | 13.3 |
| 17.8 | 0.588 | 0.001 | 0.008 | 0.035 | 0.015 | 632 | 12.3 |
| 18.0 | 0.463 | 0.001 | 0.008 | 0.032 | 0.008 | 510 | 9.97 |
| 18.2 | 0.311 | 0.001 | 0.009 | 0.022 | 0.004 | 376 | 7.35 |
| 18.4 | 0.207 | 0.001 | 0.008 | 0.014 | 0.003 | 272 | 5.35 |
| 18.6 | 0.171 | 0.001 | 0.010 | 0.011 | 0.002 | 221 | 4.35 |
| 18.8 | 0.177 | 0.001 | 0.013 | 0.010 | 0.002 | 205 | 4.07 |
| 19.0 | 0.177 | 0.001 | 0.016 | 0.009 | 0.002 | 195 | 3.88 |
| 19.2 | 0.149 | 0.001 | 0.016 | 0.007 | 0.001 | 172 | 3.44 |
| 19.4 | 0.115 | 0.001 | 0.014 | 0.004 | 0.001 | 141 | 2.83 |
| 19.6 | 0.090 | 0.000 | 0.012 | 0.003 | 0.000 | 110 | 2.22 |
| 19.8 | 0.067 | 0.000 | 0.010 | 0.002 | 0.000 | 82.1 | 1.67 |
| 20.0 | 0.046 | 0.000 | 0.008 | 0.001 | 0.000 | 55 | 1.12 |
| 20.2 | 0.020 | 0.000 | 0.004 | 0.000 | 0.000 | 29.7 | 0.607 |
| 20.4 | 0.004 | 0.000 | 0.001 | 0.000 | 0.000 | 11.6 | 0.237 |

The peaks at 1.5 keV are below. A peak's place in LAK is the energy that has the same share of the electrons above it.

| Phase | Binding energy (eV) | In LAK (eV) | Height (b/eV per atom) | Made of |
| --- | --- | --- | --- | --- |
| Al2O3 | 1.4 ± <0.1 | 1.4 | 59.4 | O p 81% |
| Al2O3 | 4.1 ± <0.1 | 4.1 | 45.1 | O p 45%, Al s 20%, O s 19%, Al p 16% |
| Al2O3 | 6.0 ± 0.1 | 5.9 | 80 | Al s 61%, O p 23%, O s 10% |
| Al2O3 | 17.6 ± 0.5 | 18.1 | 680 | O s 99% |

### AlF3, a competing phase

In r²SCAN, on a 7×8×7 mesh, the highest filled level is at -0.4202 eV. The settings and the last cycles are below, and then, as a sample of VASP's projections, those of the highest filled band at the first k-point. The atoms are 6 F, 2 Al, in that order.

```
ENCUT = 500
ISMEAR = 0
SIGMA = 0.03
METAGGA = R2SCAN
LORBIT = 1
RWIGS = 0.85 1.21

       N       E                     dE             d eps       ncg     rms          rms(c)
DAV:   6    -0.631541239048E+02    0.14789E-04   -0.37632E-06 11032   0.219E-02    0.990E-03
DAV:   7    -0.631541257966E+02   -0.18918E-05   -0.39099E-06 11032   0.406E-02
   1 F= -.63154126E+02 E0= -.63154126E+02  d E =-.207791E-23

band    24 # energy   -0.42022163 # occ.  2.00000000
ion      s     py     pz     px    dxy    dyz    dz2    dxz  x2-y2    tot
    1  0.000  0.003  0.005  0.084  0.000  0.000  0.000  0.000  0.000  0.092
    2  0.000  0.002  0.111  0.066  0.000  0.000  0.000  0.000  0.000  0.179
    3  0.000  0.006  0.068  0.069  0.000  0.000  0.000  0.000  0.000  0.143
    4  0.000  0.003  0.005  0.084  0.000  0.000  0.000  0.000  0.000  0.092
    5  0.000  0.002  0.111  0.066  0.000  0.000  0.000  0.000  0.000  0.179
    6  0.000  0.006  0.068  0.069  0.000  0.000  0.000  0.000  0.000  0.143
    7  0.000  0.000  0.000  0.000  0.001  0.001  0.000  0.000  0.000  0.002
    8  0.000  0.000  0.000  0.000  0.000  0.001  0.000  0.000  0.001  0.002
tot    0.000  0.021  0.369  0.438  0.001  0.001  0.000  0.000  0.001  0.831
```

In LAK, on a 7×8×7 mesh, the highest filled level is at -0.3994 eV. The settings and the last cycles are below, and then, as a sample of VASP's projections, those of the highest filled band at the first k-point. The atoms are 6 F, 2 Al, in that order.

```
ENCUT = 500
ISMEAR = 0
SIGMA = 0.03
METAGGA = LAK
LORBIT = 1
RWIGS = 0.85 1.21

       N       E                     dE             d eps       ncg     rms          rms(c)
DAV:   7    -0.454576808535E+02   -0.92650E-05   -0.17995E-06 11032   0.191E-02    0.173E-02
DAV:   8    -0.454576832397E+02   -0.23862E-05   -0.11793E-06 11032   0.215E-02
   1 F= -.45457683E+02 E0= -.45457683E+02  d E =-.807834E-13

band    24 # energy   -0.39937034 # occ.  2.00000000
ion      s     py     pz     px    dxy    dyz    dz2    dxz  x2-y2    tot
    1  0.000  0.017  0.032  0.065  0.000  0.000  0.000  0.000  0.000  0.114
    2  0.000  0.017  0.122  0.048  0.000  0.000  0.000  0.000  0.000  0.188
    3  0.000  0.027  0.029  0.056  0.000  0.000  0.000  0.000  0.000  0.111
    4  0.000  0.017  0.032  0.065  0.000  0.000  0.000  0.000  0.000  0.114
    5  0.000  0.017  0.122  0.048  0.000  0.000  0.000  0.000  0.000  0.188
    6  0.000  0.027  0.029  0.056  0.000  0.000  0.000  0.000  0.000  0.111
    7  0.000  0.000  0.000  0.000  0.001  0.001  0.000  0.000  0.000  0.002
    8  0.000  0.000  0.000  0.000  0.000  0.000  0.000  0.000  0.001  0.002
tot    0.000  0.123  0.367  0.337  0.001  0.001  0.000  0.000  0.001  0.830
```

The filled states of r²SCAN, per eV and atom, summed from VASP's projections with a Gaussian of standard deviation 0.15 eV, and the two spectra in barns per eV and atom, are below. Rows with next to no filled states are left out.

| Binding energy (eV) | F s | F p | Al s | Al p | Al d | At 1.5 keV | At 6 keV |
| --- | --- | --- | --- | --- | --- | --- | --- |
| -0.4 | 0.000 | 0.002 | 0.000 | 0.000 | 0.000 | 7.64 | 0.0433 |
| -0.2 | 0.000 | 0.067 | 0.000 | 0.000 | 0.000 | 32.3 | 0.184 |
| 0.0 | 0.000 | 0.458 | 0.001 | 0.001 | 0.002 | 87.2 | 0.498 |
| 0.2 | 0.001 | 1.137 | 0.002 | 0.003 | 0.005 | 160 | 0.917 |
| 0.4 | 0.002 | 1.688 | 0.002 | 0.008 | 0.009 | 209 | 1.21 |
| 0.6 | 0.002 | 1.478 | 0.002 | 0.009 | 0.011 | 205 | 1.2 |
| 0.8 | 0.003 | 0.969 | 0.002 | 0.007 | 0.011 | 169 | 1.02 |
| 1.0 | 0.003 | 0.848 | 0.002 | 0.007 | 0.014 | 141 | 0.872 |
| 1.2 | 0.004 | 0.812 | 0.002 | 0.007 | 0.016 | 125 | 0.786 |
| 1.4 | 0.003 | 0.685 | 0.002 | 0.005 | 0.016 | 111 | 0.706 |
| 1.6 | 0.003 | 0.622 | 0.002 | 0.005 | 0.018 | 96.9 | 0.625 |
| 1.8 | 0.003 | 0.504 | 0.002 | 0.004 | 0.017 | 84 | 0.553 |
| 2.0 | 0.002 | 0.420 | 0.002 | 0.003 | 0.018 | 77.6 | 0.523 |
| 2.2 | 0.003 | 0.483 | 0.002 | 0.005 | 0.028 | 81.8 | 0.558 |
| 2.4 | 0.004 | 0.568 | 0.002 | 0.008 | 0.038 | 91.8 | 0.619 |
| 2.6 | 0.004 | 0.634 | 0.002 | 0.015 | 0.044 | 100 | 0.66 |
| 2.8 | 0.003 | 0.681 | 0.001 | 0.024 | 0.047 | 101 | 0.65 |
| 3.0 | 0.002 | 0.553 | 0.001 | 0.029 | 0.036 | 90.2 | 0.581 |
| 3.2 | 0.002 | 0.404 | 0.002 | 0.037 | 0.024 | 77.9 | 0.511 |
| 3.4 | 0.002 | 0.363 | 0.002 | 0.046 | 0.018 | 74.9 | 0.504 |
| 3.6 | 0.002 | 0.449 | 0.002 | 0.067 | 0.016 | 81.2 | 0.549 |
| 3.8 | 0.002 | 0.522 | 0.002 | 0.088 | 0.013 | 82.9 | 0.56 |
| 4.0 | 0.001 | 0.393 | 0.002 | 0.073 | 0.006 | 70 | 0.49 |
| 4.2 | 0.001 | 0.206 | 0.004 | 0.038 | 0.003 | 52 | 0.428 |
| 4.4 | 0.001 | 0.152 | 0.010 | 0.023 | 0.003 | 44.5 | 0.489 |
| 4.6 | 0.002 | 0.180 | 0.020 | 0.024 | 0.004 | 49.3 | 0.673 |
| 4.8 | 0.003 | 0.199 | 0.031 | 0.022 | 0.004 | 58.9 | 0.904 |
| 5.0 | 0.003 | 0.213 | 0.041 | 0.019 | 0.005 | 67.2 | 1.11 |
| 5.2 | 0.004 | 0.211 | 0.049 | 0.015 | 0.005 | 70.5 | 1.23 |
| 5.4 | 0.003 | 0.191 | 0.051 | 0.011 | 0.004 | 66.3 | 1.21 |
| 5.6 | 0.002 | 0.140 | 0.041 | 0.007 | 0.002 | 55.5 | 1.04 |
| 5.8 | 0.001 | 0.103 | 0.033 | 0.005 | 0.001 | 43 | 0.827 |
| 6.0 | 0.001 | 0.073 | 0.026 | 0.003 | 0.000 | 31.6 | 0.624 |
| 6.2 | 0.000 | 0.049 | 0.019 | 0.001 | 0.000 | 21.3 | 0.428 |
| 6.4 | 0.000 | 0.023 | 0.009 | 0.000 | 0.000 | 11.9 | 0.242 |
| 6.6 | 0.000 | 0.005 | 0.002 | 0.000 | 0.000 | 4.86 | 0.1 |
| 20.8 | 0.004 | 0.000 | 0.000 | 0.000 | 0.000 | 132 | 2.79 |
| 21.0 | 0.124 | 0.000 | 0.000 | 0.001 | 0.004 | 507 | 10.8 |
| 21.2 | 0.762 | 0.001 | 0.000 | 0.009 | 0.024 | 1190 | 25.2 |
| 21.4 | 1.468 | 0.002 | 0.001 | 0.030 | 0.032 | 1790 | 37.9 |
| 21.6 | 1.426 | 0.002 | 0.003 | 0.044 | 0.015 | 1820 | 38.5 |
| 21.8 | 0.775 | 0.002 | 0.008 | 0.025 | 0.004 | 1380 | 29.2 |
| 22.0 | 0.492 | 0.001 | 0.015 | 0.010 | 0.003 | 945 | 20.1 |
| 22.2 | 0.466 | 0.001 | 0.020 | 0.007 | 0.002 | 705 | 15 |
| 22.4 | 0.341 | 0.001 | 0.018 | 0.004 | 0.001 | 520 | 11.1 |
| 22.6 | 0.192 | 0.000 | 0.012 | 0.002 | 0.000 | 325 | 6.96 |
| 22.8 | 0.072 | 0.000 | 0.005 | 0.000 | 0.000 | 158 | 3.39 |
| 23.0 | 0.011 | 0.000 | 0.001 | 0.000 | 0.000 | 55.7 | 1.19 |

The peaks at 1.5 keV are below. A peak's place in LAK is the energy that has the same share of the electrons above it.

| Phase | Binding energy (eV) | In LAK (eV) | Height (b/eV per atom) | Made of |
| --- | --- | --- | --- | --- |
| AlF3 | 0.5 ± <0.1 | 0.5 | 214 | F p 97% |
| AlF3 | 2.7 ± <0.1 | 2.7 | 102 | F p 91% |
| AlF3 | 5.2 ± <0.1 | 5.2 | 70.5 | Al s 47%, F p 42% |
| AlF3 | 21.5 ± 0.6 | 22.1 | 1880 | F s 100% |

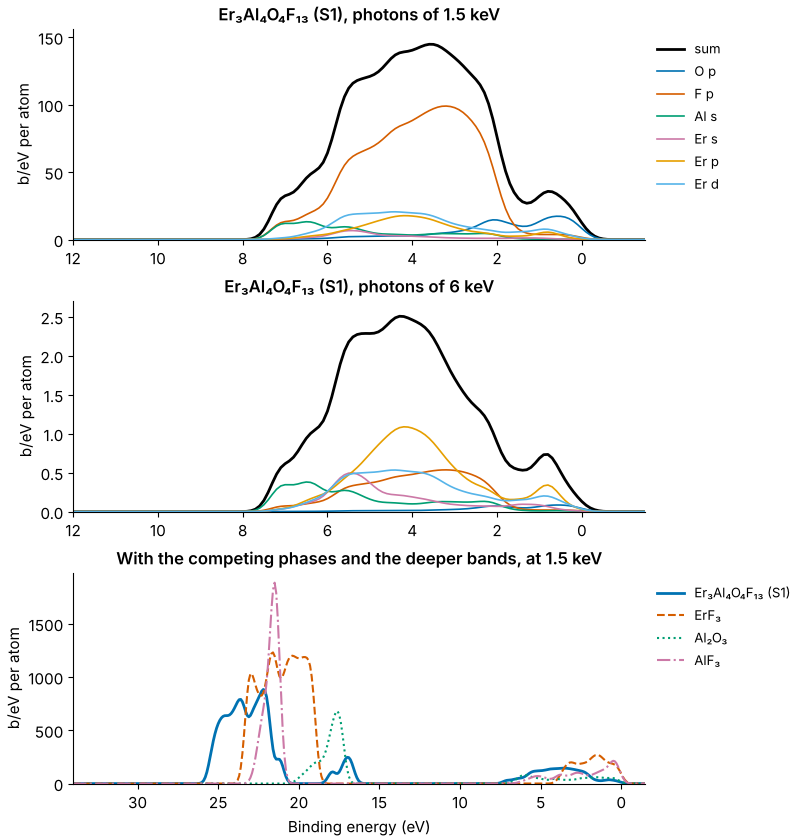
The valence photoemission of Er3Al4O4F13 (S1) in r²SCAN without spin–orbit coupling, by orbital at two photon energies, and beside its competing phases. Each crystal's energies are counted from its own valence top, or Fermi level if it has no gap, and lines are drawn 0.6 eV wide. The first two panels are scaled to the upper band, so a deeper peak may run off them.

Each is the whole time from the start to the converged result. Like runs can differ several times over from one machine to another.

```
```

## X-ray absorption at the K edges of Er3Al4O4F13, polymorph S1

At a K edge an X-ray lifts a 1s electron into the empty states that have p character at the same atom. The edge's place follows the atom's charge, and its shape the neighbours' arrangement, so it is a fingerprint of the site that needs no long-range order. An electron-loss spectrum at small angles has the same shape.

The hole pulls those states down, so it is put in. For each absorbing site a supercell is converged in r²SCAN at a cutoff of 450 eV, with the atoms held and one electron taken from that atom's 1s shell. With that density held, many more bands are found on a mesh at least as fine, and VASP sums the dipole transitions into the imaginary permittivity ε₂. It prints that multiplied by the factor CH_AMPLIFICATION, and the cross-section is σ = ωε₂V/c, with V the supercell's volume.

A transition's energy is the cost of making the hole, plus the empty level's own energy, which in a metal is counted from the Fermi level. That holds a constant of the absorber's PAW file, so only differences between crystals have meaning. The absorbing atom can have a fuller PAW file than the others, with its hole or without, so one supercell's energy and count of electrons can differ from one absorbing element to the next. The holes are made on sites that are picked to differ in the ground state's core levels and in neighbours, and each stands for the sites that are most like it in both. Quadrupole transitions, spin–orbit coupling, vibrations, multiplets and the hole's lifetime are left out.

Polymorph S1 has the space group P1 and 24 atoms in its cell. The 4f shell of Er is frozen in the core, without spin.

They made up the lowest mixture of competing phases at 0 K in the learned potential of the structure search. DFT may favour another mixture, so a sample that split could hold other phases, with other spectra.

### Er3Al4O4F13, polymorph S1

Within 0.02 Å its space group is P1, and its cell of 24 atoms has these vectors in Å, which fix x, y and z: a₁ = (4.7292, -0.0052, 0.0081); a₂ = (0.2729, 7.1843, -0.0021); a₃ = (2.3312, 1.4188, 7.8506). Each atom's number in VASP's tables for this cell (a supercell has its own), its site and its fractional coordinates are:

(This output is printed above, under “Field gradients at the nuclei of Er3Al4O4F13, polymorph S1”.)

(This table is printed above, under “Field gradients at the nuclei of Er3Al4O4F13, polymorph S1”.)

Its holes are made in a supercell of 48 atoms, in which a hole's images lie at least 8.3 Å away. The electron leaves the cell, whose charge a uniform background cancels.

With this electronic permittivity, from r²SCAN for independent particles, the images' energy is 1.027 eV.

```
  frequency dependent      REAL DIELECTRIC FUNCTION (independent particle, no local field effects) density-density
     E(ev)        X           Y           Z
  ------------------------------------------------
    0.000000    2.429850    2.531002    2.487408
```

Only the diagonal is shown and used.

A hole in O1's 1s shell, on a 2×3×2 mesh. The settings with the hole are below, and then the last cycles without it and with it.

(This output is printed above, under “Core-level photoemission of Er3Al4O4F13, polymorph S1”.)

The transitions use 464 bands on a 3×4×3 mesh, and are amplified 10000 times. These are VASP's rows round the strongest, with the energy in eV on its own scale and ε₂ along xx, yy and zz, cut of the off-diagonal columns, which aren't used:

```
    528.818040242534      1.017662667263      0.864437905486      0.854383114478
    528.839678142406      1.005365466295      0.817188769112      1.003440144259
    528.861316042279      1.169823671100      0.968194168205      1.238283337563
    528.882953942152      1.417832398919      1.183525617370      1.414375132300
    528.904591842025      1.719075298621      1.358659547218      1.470384408327
    528.926229741897      2.096700936639      1.450480572502      1.387593122303
    528.947867641770      2.468816182790      1.461165503405      1.192530915240
    528.969505541643      2.609747559299      1.392987677647      0.999722474794
    528.991143441515      2.379302405290      1.256078469411      0.905722486135
    529.012781341388      1.947145392872      1.091550654817      0.897731483380
    529.034419241261      1.615338568124      0.935205720907      0.932700628311
    529.056057141133      1.485471355014      0.816704093470      1.000093530444
    529.077695041006      1.462041777226      0.785299677398      1.086377296245
```

In the strongest row the mean of xx, yy and zz is 1.71, so before any further broadening σ = 528.9 eV × (1.71/10000) × 533 Å³/(ħc = 1973.3 eV Å) = 2.44 Mb, as 1 Å² is 100 Mb. The table's scale differs from the bands' by a constant, and on theirs that row is at 14.24 eV.

With the PAW file's arbitrary constant, the hole changes the energy by (-705.312) − (-575.577) = -129.735 eV, and the lowest empty level is at 7.490 eV. So on the scale with that constant, which isn't the photon's energy, the transitions begin at -122.245 eV. This site stands for O1.

A hole in O2's 1s shell, on a 2×3×2 mesh. The settings with the hole are below, and then the last cycles without it and with it.

(This output is printed above, under “Core-level photoemission of Er3Al4O4F13, polymorph S1”.)

The transitions use 464 bands on a 3×4×3 mesh, and are amplified 10000 times. These are VASP's rows round the strongest, with the energy in eV on its own scale and ε₂ along xx, yy and zz, cut of the off-diagonal columns, which aren't used:

```
    522.908649250766      0.526275590987      0.526088964186      0.538873162045
    522.930317763301      0.572971393155      0.542690037544      0.966411552799
    522.951986275837      0.701477425294      0.638329468816      1.405548668939
    522.973654788372      0.855953537707      0.678667829019      1.630355179263
    522.995323300907      1.172655750683      0.629817194150      1.750891146521
    523.016991813443      1.798112263913      0.592421785859      2.086205888617
    523.038660325978      2.429929839973      0.598330883552      2.528519135508
    523.060328838513      2.461214068109      0.543090803050      2.513096115991
    523.081997351049      1.771573530984      0.375987788507      1.834233281306
    523.103665863584      0.894160310508      0.185927269226      0.950636071532
    523.125334376119      0.315610824231      0.064492301361      0.347022303676
    523.147002888655      0.078050164004      0.016493562509      0.089866375163
    523.168671401190      0.014726286083      0.009651049302      0.022529618187
```

In the strongest row the mean of xx, yy and zz is 1.85, so before any further broadening σ = 523.0 eV × (1.85/10000) × 533 Å³/(ħc = 1973.3 eV Å) = 2.62 Mb, as 1 Å² is 100 Mb. The table's scale differs from the bands' by a constant, and on theirs that row is at 8.33 eV.

With the PAW file's arbitrary constant, the hole changes the energy by (-705.782) − (-575.579) = -130.203 eV, and the lowest empty level is at 7.554 eV. So on the scale with that constant, which isn't the photon's energy, the transitions begin at -122.649 eV. This site stands for O2.

A hole in O3's 1s shell, on a 2×3×2 mesh. The settings with the hole are below, and then the last cycles without it and with it.

(This output is printed above, under “Core-level photoemission of Er3Al4O4F13, polymorph S1”.)

The transitions use 464 bands on a 3×4×3 mesh, and are amplified 10000 times. These are VASP's rows round the strongest, with the energy in eV on its own scale and ε₂ along xx, yy and zz, cut of the off-diagonal columns, which aren't used:

```
    526.685938451005      1.707418478427      0.793343694961      0.628649915779
    526.707513552237      1.338570255370      0.757008097458      0.619647619316
    526.729088653469      1.029151966069      0.682705705222      0.676053244130
    526.750663754700      1.068442003541      0.734271786219      0.820933499138
    526.772238855932      1.478807281766      0.951561391870      0.985403048467
    526.793813957164      2.007689073545      1.227483006831      1.068763234824
    526.815389058396      2.303897142911      1.408948479654      1.022234247691
    526.836964159627      2.156981754461      1.402929433419      0.860499397905
    526.858539260859      1.661659791518      1.236763231450      0.647965230710
    526.880114362091      1.130600657778      1.027760659123      0.477527641245
    526.901689463323      0.815088949153      0.876853680549      0.401495068513
    526.923264564554      0.737151102774      0.794456665229      0.386697811772
    526.944839665786      0.764089065191      0.713446666746      0.367582589254
```

In the strongest row the mean of xx, yy and zz is 1.58, so before any further broadening σ = 526.8 eV × (1.58/10000) × 533 Å³/(ħc = 1973.3 eV Å) = 2.25 Mb, as 1 Å² is 100 Mb. The table's scale differs from the bands' by a constant, and on theirs that row is at 12.11 eV.

With the PAW file's arbitrary constant, the hole changes the energy by (-706.133) − (-575.580) = -130.553 eV, and the lowest empty level is at 7.729 eV. So on the scale with that constant, which isn't the photon's energy, the transitions begin at -122.825 eV. This site stands for O3.

A hole in O4's 1s shell, on a 2×3×2 mesh. The settings with the hole are below, and then the last cycles without it and with it.

(This output is printed above, under “Core-level photoemission of Er3Al4O4F13, polymorph S1”.)

The transitions use 464 bands on a 3×4×3 mesh, and are amplified 10000 times. These are VASP's rows round the strongest, with the energy in eV on its own scale and ε₂ along xx, yy and zz, cut of the off-diagonal columns, which aren't used:

```
    522.945753623844      0.130913301018      0.128523146751      0.093791231130
    522.967302590966      0.099172345039      0.072258006278      0.077680929847
    522.988851558088      0.183657369250      0.041680943828      0.167784504929
    523.010400525210      0.579193893808      0.061815915836      0.555137080510
    523.031949492332      1.473922499475      0.142686644349      1.438744944382
    523.053498459454      2.684932588440      0.259910591189      2.659352230840
    523.075047426576      3.468897952161      0.339104001531      3.481162106281
    523.096596393699      3.176721118653      0.314403056950      3.225344691266
    523.118145360821      2.060973613161      0.206836985494      2.113875506394
    523.139694327943      0.946287486680      0.096394007899      0.979004857066
    523.161243295065      0.307055044576      0.031776388954      0.319961092819
    523.182792262187      0.070614304697      0.007565690072      0.073911042738
    523.204341229309      0.013858765876      0.002443335321      0.013672182630
```

In the strongest row the mean of xx, yy and zz is 2.43, so before any further broadening σ = 523.1 eV × (2.43/10000) × 533 Å³/(ħc = 1973.3 eV Å) = 3.43 Mb, as 1 Å² is 100 Mb. The table's scale differs from the bands' by a constant, and on theirs that row is at 8.37 eV.

With the PAW file's arbitrary constant, the hole changes the energy by (-705.970) − (-575.578) = -130.391 eV, and the lowest empty level is at 7.504 eV. So on the scale with that constant, which isn't the photon's energy, the transitions begin at -122.887 eV. This site stands for O4.

A hole in F1's 1s shell, on a 2×3×2 mesh. The settings with the hole are below, and then the last cycles without it and with it.

(This output is printed above, under “Core-level photoemission of Er3Al4O4F13, polymorph S1”.)

The transitions use 464 bands on a 3×4×3 mesh, and are amplified 20000 times. These are VASP's rows round the strongest, with the energy in eV on its own scale and ε₂ along xx, yy and zz, cut of the off-diagonal columns, which aren't used:

```
    672.108102165484      0.565689947991      0.591430423467      0.467118548274
    672.131574158036      0.744185814913      0.464647005532      0.601592247952
    672.155046150588      0.991734220390      0.533270016645      0.817200899642
    672.178518143140      1.399446176275      0.676925007979      1.171688464787
    672.201990135692      1.950771535926      0.776873711499      1.720551234859
    672.225462128244      2.481170720609      0.779102450797      2.394335962916
    672.248934120797      2.701437585030      0.722877341446      2.885534215942
    672.272406113349      2.380994693892      0.629934232651      2.806099772840
    672.295878105901      1.627607906738      0.473074837436      2.121898379484
    672.319350098453      0.861504466105      0.284897171744      1.300200363318
    672.342822091005      0.402143498611      0.155535285691      0.801940565148
    672.366294083557      0.229485229482      0.125757202366      0.659366557647
    672.389766076110      0.204631203544      0.188255268891      0.776265054512
```

In the strongest row the mean of xx, yy and zz is 2.1, so before any further broadening σ = 672.2 eV × (2.1/20000) × 533 Å³/(ħc = 1973.3 eV Å) = 1.91 Mb, as 1 Å² is 100 Mb. The table's scale differs from the bands' by a constant, and on theirs that row is at 8.87 eV.

With the PAW file's arbitrary constant, the hole changes the energy by (-753.980) − (-575.558) = -178.422 eV, and the lowest empty level is at 7.460 eV. So on the scale with that constant, which isn't the photon's energy, the transitions begin at -170.963 eV. This site stands for F1, F2, F4, F10, F12.

A hole in F3's 1s shell, on a 2×3×2 mesh. The settings with the hole are below, and then the last cycles without it and with it.

(This output is printed above, under “Core-level photoemission of Er3Al4O4F13, polymorph S1”.)

The transitions use 464 bands on a 3×4×3 mesh, and are amplified 20000 times. These are VASP's rows round the strongest, with the energy in eV on its own scale and ε₂ along xx, yy and zz, cut of the off-diagonal columns, which aren't used:

```
    670.980948345712      0.059322909270      0.028115571495      0.002791604329
    671.004294186686      0.093342741068      0.038989376433      0.002263257915
    671.027640027659      0.326586203722      0.119561267033      0.001736858208
    671.050985868632      1.237807004569      0.437036422251      0.003062930770
    671.074331709605      3.388616894321      1.175861947567      0.007699839004
    671.097677550578      6.353353493475      2.172254956580      0.014562828664
    671.121023391551      8.101929385433      2.732025335019      0.018908200710
    671.144369232525      7.015791232020      2.333983668470      0.017401981507
    671.167715073498      4.142854115480      1.356796822169      0.014078586818
    671.191060914471      1.726695432937      0.548180937894      0.015644872906
    671.214406755444      0.604745074663      0.173558551030      0.021308534184
    671.237752596417      0.266100343920      0.061914292361      0.024329639737
    671.261098437391      0.155307462384      0.029282743376      0.026825196365
```

In the strongest row the mean of xx, yy and zz is 3.62, so before any further broadening σ = 671.1 eV × (3.62/20000) × 533 Å³/(ħc = 1973.3 eV Å) = 3.28 Mb, as 1 Å² is 100 Mb. The table's scale differs from the bands' by a constant, and on theirs that row is at 7.74 eV.

With the PAW file's arbitrary constant, the hole changes the energy by (-754.680) − (-575.561) = -179.119 eV, and the lowest empty level is at 7.596 eV. So on the scale with that constant, which isn't the photon's energy, the transitions begin at -171.523 eV. This site stands for F3.

A hole in F5's 1s shell, on a 2×3×2 mesh. The settings with the hole are below, and then the last cycles without it and with it.

(This output is printed above, under “Core-level photoemission of Er3Al4O4F13, polymorph S1”.)

The transitions use 464 bands on a 3×4×3 mesh, and are amplified 20000 times. These are VASP's rows round the strongest, with the energy in eV on its own scale and ε₂ along xx, yy and zz, cut of the off-diagonal columns, which aren't used:

```
    671.989435660222      0.598777573492      0.992847278965      0.461123832691
    672.013018028276      0.626221065514      0.726902009438      0.522127035886
    672.036600396330      0.563036451496      0.672829454622      0.830740792768
    672.060182764385      0.394554217977      0.888803105369      1.885246979064
    672.083765132439      0.229610548726      1.497639528935      4.015287092463
    672.107347500493      0.136223233511      2.272724140713      6.425037971147
    672.130929868547      0.086111610568      2.612113643457      7.387224006122
    672.154512236602      0.048570041606      2.184011484313      6.086397298831
    672.178094604656      0.028337840489      1.331042442752      3.612742270507
    672.201676972710      0.037815749155      0.651649646155      1.643404334703
    672.225259340765      0.078520668250      0.392918080198      0.815706462539
    672.248841708819      0.133338541917      0.398841372143      0.708212804552
    672.272424076873      0.172712181678      0.435728796066      0.728810731061
```

In the strongest row the mean of xx, yy and zz is 3.36, so before any further broadening σ = 672.1 eV × (3.36/20000) × 533 Å³/(ħc = 1973.3 eV Å) = 3.05 Mb, as 1 Å² is 100 Mb. The table's scale differs from the bands' by a constant, and on theirs that row is at 8.75 eV.

With the PAW file's arbitrary constant, the hole changes the energy by (-753.454) − (-575.568) = -177.886 eV, and the lowest empty level is at 7.299 eV. So on the scale with that constant, which isn't the photon's energy, the transitions begin at -170.587 eV. This site stands for F5, F7.

A hole in F6's 1s shell, on a 2×3×2 mesh. The settings with the hole are below, and then the last cycles without it and with it.

(This output is printed above, under “Core-level photoemission of Er3Al4O4F13, polymorph S1”.)

The transitions use 464 bands on a 3×4×3 mesh, and are amplified 20000 times. These are VASP's rows round the strongest, with the energy in eV on its own scale and ε₂ along xx, yy and zz, cut of the off-diagonal columns, which aren't used:

```
    671.874294575172      0.168550236523      0.079722377929      0.456518955083
    671.897708099763      0.054155756525      0.034782272851      0.154246868133
    671.921121624354      0.043242016673      0.069185406005      0.146252380309
    671.944535148944      0.123097801760      0.248466885021      0.476769539129
    671.967948673535      0.307890330809      0.678157192306      1.327474126349
    671.991362198125      0.544914167191      1.310071947212      2.618681132394
    672.014775722716      0.668700885037      1.765155955000      3.596374038219
    672.038189247306      0.563480910310      1.643775854244      3.412817221849
    672.061602771897      0.324651030906      1.052515481248      2.228224492116
    672.085016296488      0.129379990548      0.461885698986      0.997385819411
    672.108429821078      0.046750299585      0.138981146215      0.305455652356
    672.131843345669      0.066118106137      0.031271223948      0.068183623713
    672.155256870259      0.200604200297      0.013560154874      0.027522831925
```

In the strongest row the mean of xx, yy and zz is 2.01, so before any further broadening σ = 672.0 eV × (2.01/20000) × 533 Å³/(ħc = 1973.3 eV Å) = 1.83 Mb, as 1 Å² is 100 Mb. The table's scale differs from the bands' by a constant, and on theirs that row is at 8.63 eV.

With the PAW file's arbitrary constant, the hole changes the energy by (-754.480) − (-575.566) = -178.914 eV, and the lowest empty level is at 7.541 eV. So on the scale with that constant, which isn't the photon's energy, the transitions begin at -171.374 eV. This site stands for F6, F11.

A hole in F8's 1s shell, on a 2×3×2 mesh. The settings with the hole are below, and then the last cycles without it and with it.

(This output is printed above, under “Core-level photoemission of Er3Al4O4F13, polymorph S1”.)

The transitions use 464 bands on a 3×4×3 mesh, and are amplified 20000 times. These are VASP's rows round the strongest, with the energy in eV on its own scale and ε₂ along xx, yy and zz, cut of the off-diagonal columns, which aren't used:

```
    671.622008211350      0.042292242115      0.349018767207      0.128149999249
    671.645519352027      0.068304601604      0.215633436889      0.142699132232
    671.669030492704      0.237044718749      0.147026477825      0.392043142577
    671.692541633381      0.724859772045      0.133316629116      1.138541263237
    671.716052774058      1.582770271863      0.185031492280      2.439257948856
    671.739563914735      2.443127396071      0.276900830119      3.730779555864
    671.763075055412      2.693251685355      0.329389779591      4.106512419315
    671.786586196089      2.146936553595      0.297109478806      3.278303656753
    671.810097336766      1.272634216214      0.237134418654      1.897434531292
    671.833608477443      0.646002902430      0.254213512327      0.796301655505
    671.857119618120      0.428301677755      0.385054301224      0.263418232294
    671.880630758797      0.424916970161      0.572915863466      0.114661853876
    671.904141899474      0.418227537361      0.787655178337      0.108353388045
```

In the strongest row the mean of xx, yy and zz is 2.38, so before any further broadening σ = 671.8 eV × (2.38/20000) × 533 Å³/(ħc = 1973.3 eV Å) = 2.16 Mb, as 1 Å² is 100 Mb. The table's scale differs from the bands' by a constant, and on theirs that row is at 8.38 eV.

With the PAW file's arbitrary constant, the hole changes the energy by (-753.890) − (-575.565) = -178.325 eV, and the lowest empty level is at 7.273 eV. So on the scale with that constant, which isn't the photon's energy, the transitions begin at -171.052 eV. This site stands for F8.

A hole in F9's 1s shell, on a 2×3×2 mesh. The settings with the hole are below, and then the last cycles without it and with it.

(This output is printed above, under “Core-level photoemission of Er3Al4O4F13, polymorph S1”.)

The transitions use 464 bands on a 3×4×3 mesh, and are amplified 20000 times. These are VASP's rows round the strongest, with the energy in eV on its own scale and ε₂ along xx, yy and zz, cut of the off-diagonal columns, which aren't used:

```
    671.024968117179      0.037802354548      0.037913245344      0.135353517859
    671.048476314870      0.041750406386      0.052808130581      0.363712980651
    671.071984512561      0.073991079508      0.110401158347      1.050481173061
    671.095492710252      0.134857833470      0.223988118826      2.632067177513
    671.119000907943      0.210210218178      0.384912068348      5.406871792271
    671.142509105634      0.267358397190      0.535400854977      8.706781331675
    671.166017303325      0.266992574889      0.578592090095     10.517001778804
    671.189525501016      0.201285509868      0.465765714902      9.146931954163
    671.213033698707      0.110117458124      0.268140845606      5.539240946351
    671.236541896398      0.042408239430      0.106839282283      2.286513336054
    671.260050094089      0.012252716356      0.029103896114      0.663090321551
    671.283558291780      0.005897099957      0.006310140829      0.225346142999
    671.307066489471      0.008837267600      0.002949182940      0.241030306426
```

In the strongest row the mean of xx, yy and zz is 3.79, so before any further broadening σ = 671.2 eV × (3.79/20000) × 533 Å³/(ħc = 1973.3 eV Å) = 3.43 Mb, as 1 Å² is 100 Mb. The table's scale differs from the bands' by a constant, and on theirs that row is at 7.78 eV.

With the PAW file's arbitrary constant, the hole changes the energy by (-753.894) − (-575.560) = -178.335 eV, and the lowest empty level is at 7.089 eV. So on the scale with that constant, which isn't the photon's energy, the transitions begin at -171.246 eV. This site stands for F9.

A hole in F13's 1s shell, on a 2×3×2 mesh. The settings with the hole are below, and then the last cycles without it and with it.

(This output is printed above, under “Core-level photoemission of Er3Al4O4F13, polymorph S1”.)

The transitions use 464 bands on a 3×4×3 mesh, and are amplified 20000 times. These are VASP's rows round the strongest, with the energy in eV on its own scale and ε₂ along xx, yy and zz, cut of the off-diagonal columns, which aren't used:

```
    676.547340744010      1.864220047150      0.936866498076      0.861382984973
    676.570960075787      1.859028984148      1.095639807386      0.887399216229
    676.594579407564      1.850234844523      1.138396341153      0.842276496815
    676.618198739340      1.918761294293      1.220231089587      0.845696577124
    676.641818071117      2.011558782038      1.466285018467      0.975892829669
    676.665437402894      2.039198633917      1.789725267855      1.093470938415
    676.689056734670      2.009019309102      1.953532105940      1.006976500401
    676.712676066447      2.041367306960      1.826380242902      0.766917246483
    676.736295398224      2.210132165225      1.502475994221      0.572249267508
    676.759914730000      2.406346699052      1.147382621005      0.503634490977
    676.783534061777      2.425594034361      0.853430571657      0.499286383712
    676.807153393554      2.181422284525      0.673462393714      0.502336630894
    676.830772725330      1.795187342075      0.628500651167      0.544392629464
```

In the strongest row the mean of xx, yy and zz is 1.66, so before any further broadening σ = 676.7 eV × (1.66/20000) × 533 Å³/(ħc = 1973.3 eV Å) = 1.51 Mb, as 1 Å² is 100 Mb. The table's scale differs from the bands' by a constant, and on theirs that row is at 13.31 eV.

With the PAW file's arbitrary constant, the hole changes the energy by (-753.265) − (-575.561) = -177.704 eV, and the lowest empty level is at 7.673 eV. So on the scale with that constant, which isn't the photon's energy, the transitions begin at -170.031 eV. This site stands for F13.

A hole in Al1's 1s shell, on a 2×3×2 mesh. The settings with the hole are below, and then the last cycles without it and with it.

```
ENCUT = 450
LREAL = Auto
NBANDS = 166
ISMEAR = 0
SIGMA = 0.03
NELECT = 316.0
METAGGA = R2SCAN
ICORELEVEL = 2
CLNT = 3
CLN = 1
CLL = 0
CLZ = 1

       N       E                     dE             d eps       ncg     rms          rms(c)
DAV:   9    -0.575524936180E+03    0.51545E-04   -0.13311E-03  3648   0.190E-01    0.816E-02
DAV:  10    -0.575524957032E+03   -0.20852E-04   -0.13129E-04  2048   0.129E-01
   1 F= -.57552496E+03 E0= -.57552496E+03  d E =-.797692E-15
the core state eigenenergies are
  35-  1s  -1526.3530

       N       E                     dE             d eps       ncg     rms          rms(c)
DAV:  22    -0.963738562121E+03    0.38125E-03   -0.10122E-03  3248   0.159E-01    0.124E+00
DAV:  23    -0.963738569059E+03   -0.69376E-05   -0.45072E-04  2104   0.134E-01
   1 F= -.96373857E+03 E0= -.96373857E+03  d E =-.364776-109
```

The transitions use 464 bands on a 3×4×3 mesh, and are amplified 90000 times. These are VASP's rows round the strongest, with the energy in eV on its own scale and ε₂ along xx, yy and zz, cut of the off-diagonal columns, which aren't used:

```
   1523.937191699671      1.809954964533      1.054936128704      1.193617127388
   1523.972792146002      1.451958380736      0.738245546536      1.110208568794
   1524.008392592333      1.102603790040      0.605425482651      1.140672670025
   1524.043993038664      1.271298392458      0.778699024417      1.256824625936
   1524.079593484995      1.691524806838      0.997576689504      1.429618369899
   1524.115193931326      1.653343374803      1.161816515836      1.819401433615
   1524.150794377657      1.334227627247      1.161744442972      2.262446631249
   1524.186394823989      1.024338160953      0.992409581809      2.304409233904
   1524.221995270320      0.912807852919      0.722531954361      2.199075485883
   1524.257595716651      1.092531765861      0.576377527073      2.281617808955
   1524.293196162982      1.168803411657      0.600867858549      1.997068613841
   1524.328796609313      0.973471653915      0.608810034296      1.490230368219
   1524.364397055644      0.812600741648      0.583054277398      0.926119913982
```

In the strongest row the mean of xx, yy and zz is 1.59, so before any further broadening σ = 1524.2 eV × (1.59/90000) × 533 Å³/(ħc = 1973.3 eV Å) = 0.726 Mb, as 1 Å² is 100 Mb. The table's scale differs from the bands' by a constant, and on theirs that row is at 12.61 eV.

With the PAW file's arbitrary constant, the hole changes the energy by (-963.739) − (-575.525) = -388.214 eV, and the lowest empty level is at 6.696 eV. So on the scale with that constant, which isn't the photon's energy, the transitions begin at -381.517 eV. This site stands for Al1.

A hole in Al3's 1s shell, on a 2×3×2 mesh. The settings with the hole are below, and then the last cycles without it and with it.

```
ENCUT = 450
LREAL = Auto
NBANDS = 166
ISMEAR = 0
SIGMA = 0.03
NELECT = 316.0
METAGGA = R2SCAN
ICORELEVEL = 2
CLNT = 3
CLN = 1
CLL = 0
CLZ = 1

       N       E                     dE             d eps       ncg     rms          rms(c)
DAV:  10    -0.575517122071E+03    0.42494E-03   -0.46261E-04  2552   0.135E-01    0.644E-02
DAV:  11    -0.575517159707E+03   -0.37635E-04   -0.24134E-04  2160   0.130E-01
   1 F= -.57551716E+03 E0= -.57551716E+03  d E =-.149164E-11
the core state eigenenergies are
  35-  1s  -1526.0545

       N       E                     dE             d eps       ncg     rms          rms(c)
DAV:   4    -0.964019534271E+03    0.17860E-04   -0.74393E-05  1848   0.694E-02    0.526E-01
DAV:   5    -0.964019525241E+03    0.90301E-05   -0.38336E-05  1776   0.664E-02
   1 F= -.96401953E+03 E0= -.96401953E+03  d E =-.163920E-97
```

The transitions use 464 bands on a 3×4×3 mesh, and are amplified 90000 times. These are VASP's rows round the strongest, with the energy in eV on its own scale and ε₂ along xx, yy and zz, cut of the off-diagonal columns, which aren't used:

```
   1523.202684327816      1.205217352836      1.152516820756      0.655831731417
   1523.238272074936      1.305629541128      1.001762694822      0.593247251556
   1523.273859822056      1.912330469223      1.290497410212      0.493971859494
   1523.309447569175      2.184220813122      1.378831750298      0.355555924875
   1523.345035316295      1.744089895322      1.251174983848      0.226112664990
   1523.380623063415      1.667095103046      1.536930055762      0.317833770458
   1523.416210810535      2.089527055943      2.202747176092      0.535693928940
   1523.451798557655      1.846933736705      2.302356825080      0.480846462309
   1523.487386304775      1.171621249728      1.781036150632      0.269228631415
   1523.522974051894      0.778194063418      1.289547021253      0.203752093761
   1523.558561799014      0.552437943545      1.103479155243      0.206857359607
   1523.594149546134      0.583322529685      1.835970256254      0.279504200128
   1523.629737293254      0.656039091524      2.768545799344      0.353081733715
```

In the strongest row the mean of xx, yy and zz is 1.61, so before any further broadening σ = 1523.4 eV × (1.61/90000) × 533 Å³/(ħc = 1973.3 eV Å) = 0.736 Mb, as 1 Å² is 100 Mb. The table's scale differs from the bands' by a constant, and on theirs that row is at 11.87 eV.

With the PAW file's arbitrary constant, the hole changes the energy by (-964.020) − (-575.517) = -388.502 eV, and the lowest empty level is at 7.348 eV. So on the scale with that constant, which isn't the photon's energy, the transitions begin at -381.154 eV. This site stands for Al2, Al3.

A hole in Al4's 1s shell, on a 2×3×2 mesh. The settings with the hole are below, and then the last cycles without it and with it.

```
ENCUT = 450
LREAL = Auto
NBANDS = 166
ISMEAR = 0
SIGMA = 0.03
NELECT = 316.0
METAGGA = R2SCAN
ICORELEVEL = 2
CLNT = 3
CLN = 1
CLL = 0
CLZ = 1

       N       E                     dE             d eps       ncg     rms          rms(c)
DAV:   9    -0.575504630820E+03   -0.64733E-04   -0.21938E-04  2152   0.127E-01    0.746E-02
DAV:  10    -0.575504646148E+03   -0.15329E-04   -0.25119E-04  2184   0.124E-01
   1 F= -.57550465E+03 E0= -.57550465E+03  d E =-.164285E-16
the core state eigenenergies are
  35-  1s  -1525.3933

       N       E                     dE             d eps       ncg     rms          rms(c)
DAV:   5    -0.964734154457E+03   -0.21836E-03   -0.41542E-05  1784   0.605E-02    0.203E-01
DAV:   6    -0.964734164194E+03   -0.97378E-05   -0.31176E-05  1768   0.490E-02
   1 F= -.96473416E+03 E0= -.96473416E+03  d E =-.542106E-15
```

The transitions use 464 bands on a 3×4×3 mesh, and are amplified 90000 times. These are VASP's rows round the strongest, with the energy in eV on its own scale and ε₂ along xx, yy and zz, cut of the off-diagonal columns, which aren't used:

```
   1519.538854336469      0.000000655888      0.000000643031      0.000000049722
   1519.574378915282      0.000111348717      0.000109580861      0.000008459168
   1519.609903494095      0.007153014728      0.007067965561      0.000543381173
   1519.645428072908      0.175801541731      0.174462329986      0.013312808938
   1519.680952651721      1.676129120634      1.670762735851      0.126112809871
   1519.716477230534      6.314279805305      6.316206299916      0.472197603707
   1519.752001809347      9.785278450507      9.753726606032      0.744365807210
   1519.787526388160      7.504212564776      7.174834020357      0.651729183042
   1519.823050966973      5.276022144535      4.515757271589      0.577875048189
   1519.858575545785      4.264114968695      3.450586403315      0.481208826161
   1519.894100124598      2.393697663087      1.915568231415      0.251689879406
   1519.929624703411      0.716628519574      0.570530793964      0.070680636212
   1519.965149282224      0.096291664752      0.076440924269      0.009160635848
```

In the strongest row the mean of xx, yy and zz is 6.76, so before any further broadening σ = 1519.8 eV × (6.76/90000) × 533 Å³/(ħc = 1973.3 eV Å) = 3.09 Mb, as 1 Å² is 100 Mb. The table's scale differs from the bands' by a constant, and on theirs that row is at 8.21 eV.

With the PAW file's arbitrary constant, the hole changes the energy by (-964.734) − (-575.505) = -389.230 eV, and the lowest empty level is at 6.895 eV. So on the scale with that constant, which isn't the photon's energy, the transitions begin at -382.334 eV. This site stands for Al4.

### Al2O3, a competing phase

Within 0.02 Å its space group is R-3c, and its cell of 10 atoms has these vectors in Å, which fix x, y and z: a₁ = (-4.7497, 0.0000, 0.0000); a₂ = (2.3749, -4.1134, 0.0000); a₃ = (2.3749, 1.3711, 4.3212). Each atom's number in VASP's tables for this cell (a supercell has its own), its site and its fractional coordinates are:

(This output is printed above, under “Field gradients at the nuclei of Er3Al4O4F13, polymorph S1”.)

| Site | Atoms in the cell | Neighbours (within 1.2 times either atom's nearest, as they are or scaled by covalent radii, with no atom but hydrogen between; a cation among anions lists only those) |
| --- | --- | --- |
| O1 | 6 | 4 Al at 1.85–1.96 Å |
| Al1 | 4 | 6 O at 1.85–1.96 Å |

Its holes are made in a supercell of 60 atoms, in which a hole's images lie at least 8.4 Å away. The electron leaves the cell, whose charge a uniform background cancels.

With this electronic permittivity, from r²SCAN for independent particles, the images' energy is 0.866 eV.

(This output is printed above, under “Core-level photoemission of Er3Al4O4F13, polymorph S1”.)

A hole in O1's 1s shell, on a 2×3×2 mesh. The settings with the hole are below, and then the last cycles without it and with it.

(This output is printed above, under “Core-level photoemission of Er3Al4O4F13, polymorph S1”.)

The transitions use 432 bands on a 3×4×4 mesh, and are amplified 10000 times. These are VASP's rows round the strongest, with the energy in eV on its own scale and ε₂ along xx, yy and zz, cut of the off-diagonal columns, which aren't used:

```
    530.327029269620      1.831554292448      4.038518126069      1.292281339264
    530.347917645567      1.976823725270      4.217172607065      1.616042738561
    530.368806021514      2.040427812505      4.020709169904      1.995312725833
    530.389694397460      2.026197315327      4.150778684885      2.496546448711
    530.410582773407      2.043949882711      4.922791158146      3.080566238878
    530.431471149354      2.135295419402      5.964699536776      3.559909873655
    530.452359525301      2.227214172239      6.633610769361      3.686006398993
    530.473247901248      2.274852734174      6.502924279830      3.352037450133
    530.494136277195      2.324379297166      5.550199902926      2.739107889670
    530.515024653141      2.428501208900      4.143990052968      2.171497473431
    530.535913029088      2.630947100416      2.833687423761      1.862090201474
    530.556801405035      3.001312185948      2.008250214390      1.869549769521
    530.577689780982      3.459547832092      1.724447895856      2.139531205091
```

In the strongest row the mean of xx, yy and zz is 4.18, so before any further broadening σ = 530.5 eV × (4.18/10000) × 507 Å³/(ħc = 1973.3 eV Å) = 5.69 Mb, as 1 Å² is 100 Mb. The table's scale differs from the bands' by a constant, and on theirs that row is at 15.75 eV.

With the PAW file's arbitrary constant, the hole changes the energy by (-711.969) − (-577.835) = -134.134 eV, and the lowest empty level is at 12.785 eV. So on the scale with that constant, which isn't the photon's energy, the transitions begin at -121.348 eV. This site stands for O1.

A hole in Al1's 1s shell, on a 2×3×2 mesh. The settings with the hole are below, and then the last cycles without it and with it.

```
ENCUT = 450
LREAL = Auto
NBANDS = 157
ISMEAR = 0
SIGMA = 0.03
NELECT = 296.0
METAGGA = R2SCAN
ICORELEVEL = 2
CLNT = 2
CLN = 1
CLL = 0
CLZ = 1

       N       E                     dE             d eps       ncg     rms          rms(c)
DAV:   5    -0.577786887067E+03    0.20300E-02   -0.69148E-03  3248   0.316E-01    0.139E-01
DAV:   6    -0.577786887377E+03   -0.30960E-06   -0.23600E-04  1800   0.909E-02
   1 F= -.57778689E+03 E0= -.57778689E+03  d E =-.332468E-92
the core state eigenenergies are
  37-  1s  -1521.5391

       N       E                     dE             d eps       ncg     rms          rms(c)
DAV:   4    -0.971194826428E+03   -0.24227E-03   -0.11269E-04  1728   0.228E-02    0.537E-01
DAV:   5    -0.971194866447E+03   -0.40019E-04   -0.14417E-05  1424   0.128E-02
   1 F= -.97119487E+03 E0= -.97119487E+03  d E =-.318262E-11
```

The transitions use 448 bands on a 3×4×4 mesh, and are amplified 90000 times. These are VASP's rows round the strongest, with the energy in eV on its own scale and ε₂ along xx, yy and zz, cut of the off-diagonal columns, which aren't used:

```
   1526.893230193138      2.249810180730      0.797916432848      6.105116516269
   1526.928566459891      3.157562642969      1.184298602787      4.092920832084
   1526.963902726643      2.883765778000      1.113006661544      2.389375599006
   1526.999238993396      2.236179937108      1.077446609476      1.994099711538
   1527.034575260149      3.195631388787      2.477442758370      2.388086779108
   1527.069911526901      4.747261352103      5.843360826905      3.090205355096
   1527.105247793654      5.216556762450      8.264432028980      2.954407063477
   1527.140584060407      4.135878256619      7.260178186423      2.001309196089
   1527.175920327159      2.278528261866      4.640870038178      1.541778761515
   1527.211256593912      1.370810370702      3.175704109295      1.539990747156
   1527.246592860665      1.272131852653      2.785424333056      1.636881464355
   1527.281929127417      1.513460019295      2.621940349693      1.516087766356
   1527.317265394170      2.615843061280      2.208319336077      1.380332381266
```

In the strongest row the mean of xx, yy and zz is 5.48, so before any further broadening σ = 1527.1 eV × (5.48/90000) × 507 Å³/(ħc = 1973.3 eV Å) = 2.39 Mb, as 1 Å² is 100 Mb. The table's scale differs from the bands' by a constant, and on theirs that row is at 15.56 eV.

With the PAW file's arbitrary constant, the hole changes the energy by (-971.195) − (-577.787) = -393.408 eV, and the lowest empty level is at 12.303 eV. So on the scale with that constant, which isn't the photon's energy, the transitions begin at -381.105 eV. This site stands for Al1.

### AlF3, a competing phase

Within 0.02 Å its space group is R-3c, and its cell of 8 atoms has these vectors in Å, which fix x, y and z: a₁ = (-2.4017, 4.1598, 0.0000); a₂ = (2.4017, 4.1598, 0.0000); a₃ = (-2.4017, -1.3866, -4.1622). Each atom's number in VASP's tables for this cell (a supercell has its own), its site and its fractional coordinates are:

```
  1 F1    0.64951 0.10049 0.25000
  2 F1    0.75000 0.10049 0.75000
  3 F1    0.14951 0.50000 0.75000
  4 F1    0.35049 0.89951 0.75000
  5 F1    0.25000 0.89951 0.25000
  6 F1    0.85049 0.50000 0.25000
  7 Al1   0.00000 0.00000 0.00000
  8 Al1   0.50000 0.00000 0.50000
```

| Site | Atoms in the cell | Neighbours (within 1.2 times either atom's nearest, as they are or scaled by covalent radii, with no atom but hydrogen between; a cation among anions lists only those) |
| --- | --- | --- |
| F1 | 6 | 2 Al at 1.80 Å |
| Al1 | 2 | 6 F at 1.80 Å |

Its holes are made in a supercell of 48 atoms, in which a hole's images lie at least 8.4 Å away. The electron leaves the cell, whose charge a uniform background cancels.

With this electronic permittivity, from r²SCAN for independent particles, the images' energy is 1.360 eV.

(This output is printed above, under “Core-level photoemission of Er3Al4O4F13, polymorph S1”.)

A hole in F1's 1s shell, on a 3×3×2 mesh. The settings with the hole are below, and then the last cycles without it and with it.

(This output is printed above, under “Core-level photoemission of Er3Al4O4F13, polymorph S1”.)

The transitions use 432 bands on a 4×4×3 mesh, and are amplified 20000 times. These are VASP's rows round the strongest, with the energy in eV on its own scale and ε₂ along xx, yy and zz, cut of the off-diagonal columns, which aren't used:

```
    673.843198465864      0.171214358223      0.088508630370      0.105059042509
    673.866923683189      0.511732424082      0.373337328888      0.298741425914
    673.890648900515      1.110348049238      1.189364541608      0.847288934802
    673.914374117840      1.643987360992      2.665765352681      1.776990078899
    673.938099335165      1.738924175920      4.330799271789      2.790998373908
    673.961824552490      1.507992141786      5.400138612006      3.456030554560
    673.985549769816      1.425419233632      5.620910724508      3.644975271026
    674.009274987141      1.692292654171      5.378479068480      3.603512583631
    674.033000204467      1.990395074616      4.991151699947      3.534100600837
    674.056725421792      1.914570433322      4.352611360563      3.287229544247
    674.080450639117      1.493688525650      3.483022198980      2.765955894093
    674.104175856443      1.041213750296      2.730654579008      2.253560723005
    674.127901073768      0.722872072403      2.222687038682      1.914216785711
```

In the strongest row the mean of xx, yy and zz is 3.56, so before any further broadening σ = 674.0 eV × (3.56/20000) × 499 Å³/(ħc = 1973.3 eV Å) = 3.04 Mb, as 1 Å² is 100 Mb. The table's scale differs from the bands' by a constant, and on theirs that row is at 10.60 eV.

With the PAW file's arbitrary constant, the hole changes the energy by (-556.097) − (-378.654) = -177.443 eV, and the lowest empty level is at 7.704 eV. So on the scale with that constant, which isn't the photon's energy, the transitions begin at -169.739 eV. This site stands for F1.

A hole in Al1's 1s shell, on a 3×3×2 mesh. The settings with the hole are below, and then the last cycles without it and with it.

```
ENCUT = 450
LREAL = Auto
NBANDS = 156
ISMEAR = 0
SIGMA = 0.03
NELECT = 296.0
METAGGA = R2SCAN
ICORELEVEL = 2
CLNT = 2
CLN = 1
CLL = 0
CLZ = 1

       N       E                     dE             d eps       ncg     rms          rms(c)
DAV:   7    -0.378602724444E+03    0.29117E-03   -0.39599E-05  1912   0.333E-02    0.222E-02
DAV:   8    -0.378602703553E+03    0.20891E-04   -0.25553E-05  1904   0.206E-02
   1 F= -.37860270E+03 E0= -.37860270E+03  d E =-.832189E-11
the core state eigenenergies are
  37-  1s  -1527.2381

       N       E                     dE             d eps       ncg     rms          rms(c)
DAV:  21    -0.765582014071E+03    0.94666E-04   -0.82671E-06  1680   0.143E-02    0.206E-01
DAV:  22    -0.765582016086E+03   -0.20150E-05   -0.43020E-06  1680   0.993E-03
   1 F= -.76558202E+03 E0= -.76558202E+03  d E =-.177017-100
```

The transitions use 432 bands on a 4×4×3 mesh, and are amplified 90000 times. These are VASP's rows round the strongest, with the energy in eV on its own scale and ε₂ along xx, yy and zz, cut of the off-diagonal columns, which aren't used:

```
   1521.974336532093      2.137163494799      0.776124189107      0.992072791144
   1522.010204588758      2.737239336040      1.315533650523      1.388194860537
   1522.046072645424      1.990498603746      1.849566551591      1.352317973934
   1522.081940702089      1.853246134042      2.812366760052      1.404978293733
   1522.117808758755      3.617540582702      4.074816598904      2.501946584669
   1522.153676815420      5.635263411327      4.594209870506      4.401793321851
   1522.189544872085      5.870141000214      5.024873915828      5.175515017722
   1522.225412928751      4.992021248394      5.335213573626      4.015053194144
   1522.261280985416      3.482857265583      4.698988685568      2.771815044475
   1522.297149042082      2.508989451815      4.301689991406      3.268191364305
   1522.333017098747      1.905258909609      3.918970053261      4.300873517689
   1522.368885155412      1.271445715289      3.092695774133      3.017910958096
   1522.404753212078      0.628991288710      1.671621836910      1.260740456265
```

In the strongest row the mean of xx, yy and zz is 5.36, so before any further broadening σ = 1522.2 eV × (5.36/90000) × 499 Å³/(ħc = 1973.3 eV Å) = 2.29 Mb, as 1 Å² is 100 Mb. The table's scale differs from the bands' by a constant, and on theirs that row is at 10.65 eV.

With the PAW file's arbitrary constant, the hole changes the energy by (-765.582) − (-378.603) = -386.979 eV, and the lowest empty level is at 6.570 eV. So on the scale with that constant, which isn't the photon's energy, the transitions begin at -380.409 eV. This site stands for Al1.

### The spectra

Each is the mean over directions and sites, broadened by a Gaussian of 0.7 eV and a Lorentzian of 0.4 eV. Energies are counted from where the reference's curve first reaches half its greatest height. Two crystals' maxima need not be the same features. So the reference's whole curve is moved, in steps of 0.01 eV up to 4 either way, and scaled, until it fits the other best by least squares, leaving out the last 4 eV. The misfit is the root mean square of what is left, as a share of the curve's own, and the shift is given only where that is under 15%. Transitions are kept up to 20 eV above the lowest empty level, or until bands run out, so an edge with weak low states ends soon after its main peak. A charged cell's images would raise a tightly bound final state by their energy and lower a free one by as much, so they aren't corrected for. The error bar is the largest of the difference between two crystals' image energies, the fit's own uncertainty, taken as half the range of shifts whose misfit is within a tenth of the best, and the spectra's step of 0.05 eV. Er's edge in Er3Al4O4F13 wasn't calculated. In S1 these sites' edges stand in for their element's other sites: F1, F3, F5, F6, F8, F9 and F13 (of 13 sites); Al1, Al3 and Al4 (of 4 sites).

#### O

The curves' zero, the half height of Al2O3's, lies at -119.02 eV on the scale with the file's constant. The cross-sections are in Mb per atom.

| Energy (eV) | Er3Al4O4F13 (S1) | Al2O3 |
| --- | --- | --- |
| -6.85 | 0.00539 | 0 |
| -6.60 | 0.00658 | 0 |
| -6.35 | 0.00795 | 0 |
| -6.10 | 0.00955 | 0 |
| -5.85 | 0.0114 | 0 |
| -5.60 | 0.0136 | 0 |
| -5.35 | 0.0164 | 0.003 |
| -5.10 | 0.0198 | 0.00488 |
| -4.85 | 0.0244 | 0.00654 |
| -4.60 | 0.0307 | 0.0082 |
| -4.35 | 0.0408 | 0.01 |
| -4.10 | 0.0588 | 0.012 |
| -3.85 | 0.0945 | 0.0142 |
| -3.60 | 0.163 | 0.0169 |
| -3.35 | 0.274 | 0.02 |
| -3.10 | 0.401 | 0.0236 |
| -2.85 | 0.495 | 0.0282 |
| -2.60 | 0.542 | 0.0344 |
| -2.35 | 0.597 | 0.0432 |
| -2.10 | 0.7 | 0.0559 |
| -1.85 | 0.84 | 0.073 |
| -1.60 | 0.976 | 0.0947 |
| -1.35 | 1.06 | 0.125 |
| -1.10 | 1.09 | 0.178 |
| -0.85 | 1.09 | 0.283 |
| -0.60 | 1.08 | 0.457 |
| -0.35 | 1.07 | 0.686 |
| -0.10 | 1.05 | 0.971 |
| +0.15 | 1.04 | 1.35 |
| +0.40 | 1.03 | 1.8 |
| +0.65 | 1.01 | 2.12 |
| +0.90 | 0.971 | 2.16 |
| +1.15 | 0.938 | 2.01 |
| +1.40 | 0.931 | 1.85 |
| +1.65 | 0.942 | 1.72 |
| +1.90 | 0.946 | 1.63 |
| +2.15 | 0.938 | 1.57 |
| +2.40 | 0.93 | 1.51 |
| +2.65 | 0.934 | 1.45 |
| +2.90 | 0.959 | 1.41 |
| +3.15 | 0.994 | 1.4 |
| +3.40 | 1.01 | 1.39 |
| +3.65 | 0.984 | 1.38 |
| +3.90 | 0.93 | 1.34 |
| +4.15 | 0.87 | 1.27 |
| +4.40 | 0.82 | 1.2 |
| +4.65 | 0.783 | 1.14 |
| +4.90 | 0.747 | 1.08 |
| +5.15 | 0.707 | 1 |
| +5.40 | 0.672 | 0.918 |
| +5.65 | 0.653 | 0.854 |
| +5.90 | 0.646 | 0.829 |
| +6.15 | 0.633 | 0.824 |
| +6.40 | 0.605 | 0.79 |
| +6.65 | 0.57 | 0.7 |
| +6.90 | 0.538 | 0.585 |
| +7.15 | 0.512 | 0.487 |
| +7.40 | 0.49 | 0.421 |
| +7.65 | 0.468 | 0.377 |
| +7.90 | 0.446 | 0.335 |
| +8.15 | 0.424 | 0.287 |
| +8.40 | 0.406 | 0.244 |
| +8.65 | 0.394 | 0.218 |
| +8.90 | 0.386 | 0.209 |
| +9.15 | 0.378 | 0.208 |
| +9.40 | 0.368 | 0.211 |
| +9.65 | 0.36 | 0.216 |
| +9.90 | 0.355 | 0.223 |
| +10.15 | 0.349 | 0.225 |
| +10.40 | 0.343 | 0.222 |
| +10.65 | 0.338 | 0.22 |
| +10.90 | 0.335 | 0.224 |
| +11.15 | 0.335 | 0.233 |
| +11.40 | 0.337 | 0.247 |
| +11.65 | 0.338 | 0.271 |
| +11.90 | 0.34 | 0.302 |
| +12.15 | 0.344 | 0.326 |
| +12.40 | 0.351 | 0.331 |
| +12.65 | 0.357 | 0.322 |
| +12.90 | 0.36 | 0.311 |
| +13.15 | 0.36 | 0.309 |
| +13.40 | 0.358 | 0.317 |
| +13.65 | 0.356 | 0.333 |
| +13.90 | 0.355 | 0.352 |
| +14.15 | 0.354 | 0.372 |
| +14.40 | 0.353 | 0.386 |
| +14.65 | 0.354 | 0.386 |
| +14.90 | 0.36 | 0.372 |
| +15.15 |  | 0.362 |
| +15.40 |  | 0.37 |
| +15.65 |  | 0.386 |
| +15.90 |  | 0.392 |
| +16.15 |  | 0.389 |
| +16.40 |  | 0.391 |

#### F

The cross-sections are in Mb per atom.

| Energy (eV) | Er3Al4O4F13 (S1) | AlF3 |
| --- | --- | --- |
| -4.00 | 0.0039 | 0 |
| -3.75 | 0.00471 | 0 |
| -3.50 | 0.00564 | 0 |
| -3.25 | 0.00669 | 0 |
| -3.00 | 0.0079 | 0 |
| -2.75 | 0.00942 | 0 |
| -2.50 | 0.0113 | 0.00131 |
| -2.25 | 0.0139 | 0.00196 |
| -2.00 | 0.0176 | 0.00296 |
| -1.75 | 0.0233 | 0.00383 |
| -1.50 | 0.0339 | 0.00457 |
| -1.25 | 0.0543 | 0.00542 |
| -1.00 | 0.0891 | 0.00674 |
| -0.75 | 0.138 | 0.00825 |
| -0.50 | 0.199 | 0.01 |
| -0.25 | 0.264 | 0.012 |
| +0.00 | 0.321 | 0.0147 |
| +0.25 | 0.371 | 0.0185 |
| +0.50 | 0.437 | 0.0248 |
| +0.75 | 0.525 | 0.0353 |
| +1.00 | 0.608 | 0.0504 |
| +1.25 | 0.659 | 0.0658 |
| +1.50 | 0.675 | 0.0756 |
| +1.75 | 0.666 | 0.0845 |
| +2.00 | 0.644 | 0.112 |
| +2.25 | 0.613 | 0.185 |
| +2.50 | 0.574 | 0.311 |
| +2.75 | 0.538 | 0.458 |
| +3.00 | 0.521 | 0.591 |
| +3.25 | 0.521 | 0.729 |
| +3.50 | 0.528 | 0.896 |
| +3.75 | 0.533 | 1.02 |
| +4.00 | 0.532 | 1.01 |
| +4.25 | 0.53 | 0.926 |
| +4.50 | 0.533 | 0.91 |
| +4.75 | 0.54 | 0.986 |
| +5.00 | 0.543 | 1.06 |
| +5.25 | 0.536 | 1.05 |
| +5.50 | 0.522 | 1 |
| +5.75 | 0.508 | 0.951 |
| +6.00 | 0.495 | 0.924 |
| +6.25 | 0.486 | 0.893 |
| +6.50 | 0.484 | 0.829 |
| +6.75 | 0.489 | 0.742 |
| +7.00 | 0.494 | 0.67 |
| +7.25 | 0.495 | 0.642 |
| +7.50 | 0.486 | 0.662 |
| +7.75 | 0.467 | 0.724 |
| +8.00 | 0.446 | 0.795 |
| +8.25 | 0.436 | 0.838 |
| +8.50 | 0.439 | 0.847 |
| +8.75 | 0.453 | 0.848 |
| +9.00 | 0.474 | 0.854 |
| +9.25 | 0.491 | 0.833 |
| +9.50 | 0.495 | 0.742 |
| +9.75 | 0.482 | 0.601 |
| +10.00 | 0.455 | 0.475 |
| +10.25 | 0.423 | 0.393 |
| +10.50 | 0.393 | 0.341 |
| +10.75 | 0.367 | 0.299 |
| +11.00 | 0.347 | 0.262 |
| +11.25 | 0.331 | 0.234 |
| +11.50 | 0.317 | 0.216 |
| +11.75 | 0.303 | 0.206 |
| +12.00 | 0.29 | 0.197 |
| +12.25 | 0.279 | 0.186 |
| +12.50 | 0.267 | 0.176 |
| +12.75 | 0.256 | 0.164 |
| +13.00 | 0.248 | 0.149 |
| +13.25 | 0.244 | 0.132 |
| +13.50 | 0.242 | 0.119 |
| +13.75 | 0.24 | 0.115 |
| +14.00 | 0.236 | 0.126 |
| +14.25 | 0.231 | 0.146 |
| +14.50 | 0.224 | 0.166 |
| +14.75 | 0.219 | 0.183 |
| +15.00 | 0.215 | 0.204 |
| +15.25 | 0.213 | 0.231 |
| +15.50 | 0.212 | 0.254 |
| +15.75 | 0.211 | 0.267 |
| +16.00 | 0.209 | 0.268 |
| +16.25 | 0.207 | 0.258 |
| +16.50 | 0.205 | 0.239 |
| +16.75 | 0.204 | 0.218 |
| +17.00 | 0.203 | 0.195 |
| +17.25 | 0.204 | 0.174 |
| +17.50 | 0.206 | 0.158 |
| +17.75 | 0.209 | 0.147 |
| +18.00 |  | 0.139 |
| +18.25 |  | 0.133 |
| +18.50 |  | 0.127 |
| +18.75 |  | 0.124 |
| +19.00 |  | 0.123 |
| +19.25 |  | 0.127 |
| +19.50 |  | 0.135 |

#### Al

The curves' zero, the half height of Al2O3's, lies at -378.45 eV on the scale with the file's constant. The cross-sections are in Mb per atom.

| Energy (eV) | Er3Al4O4F13 (S1) | Al2O3 | AlF3 |
| --- | --- | --- | --- |
| -6.90 | 0.000724 | 0 | 0 |
| -6.65 | 0.00089 | 0 | 0 |
| -6.40 | 0.00109 | 0 | 0 |
| -6.15 | 0.00134 | 0 | 0 |
| -5.90 | 0.00164 | 0 | 0 |
| -5.65 | 0.002 | 0 | 0 |
| -5.40 | 0.00247 | 0.00101 | 0 |
| -5.15 | 0.00304 | 0.00173 | 0 |
| -4.90 | 0.00381 | 0.00237 | 0 |
| -4.65 | 0.00484 | 0.00284 | 0 |
| -4.40 | 0.00638 | 0.00329 | 0 |
| -4.15 | 0.00891 | 0.00377 | 0 |
| -3.90 | 0.013 | 0.00432 | 0 |
| -3.65 | 0.0193 | 0.00497 | 0.00146 |
| -3.40 | 0.0309 | 0.00576 | 0.00186 |
| -3.15 | 0.0541 | 0.00672 | 0.00235 |
| -2.90 | 0.0905 | 0.00794 | 0.00326 |
| -2.65 | 0.123 | 0.00951 | 0.00405 |
| -2.40 | 0.13 | 0.0114 | 0.00485 |
| -2.15 | 0.114 | 0.0138 | 0.00565 |
| -1.90 | 0.0983 | 0.0169 | 0.00656 |
| -1.65 | 0.096 | 0.0216 | 0.0076 |
| -1.40 | 0.109 | 0.0294 | 0.00886 |
| -1.15 | 0.132 | 0.0432 | 0.0104 |
| -0.90 | 0.158 | 0.0675 | 0.0124 |
| -0.65 | 0.182 | 0.11 | 0.0149 |
| -0.40 | 0.204 | 0.188 | 0.0184 |
| -0.15 | 0.226 | 0.324 | 0.0237 |
| +0.10 | 0.249 | 0.521 | 0.0329 |
| +0.35 | 0.274 | 0.715 | 0.0495 |
| +0.60 | 0.3 | 0.8 | 0.0775 |
| +0.85 | 0.321 | 0.729 | 0.118 |
| +1.10 | 0.333 | 0.567 | 0.177 |
| +1.35 | 0.339 | 0.411 | 0.268 |
| +1.60 | 0.344 | 0.312 | 0.408 |
| +1.85 | 0.348 | 0.263 | 0.582 |
| +2.10 | 0.347 | 0.246 | 0.714 |
| +2.35 | 0.347 | 0.241 | 0.752 |
| +2.60 | 0.35 | 0.24 | 0.766 |
| +2.85 | 0.354 | 0.24 | 0.797 |
| +3.10 | 0.352 | 0.243 | 0.769 |
| +3.35 | 0.346 | 0.253 | 0.658 |
| +3.60 | 0.332 | 0.268 | 0.529 |
| +3.85 | 0.311 | 0.287 | 0.436 |
| +4.10 | 0.287 | 0.304 | 0.389 |
| +4.35 | 0.265 | 0.313 | 0.367 |
| +4.60 | 0.247 | 0.31 | 0.348 |
| +4.85 | 0.23 | 0.296 | 0.319 |
| +5.10 | 0.215 | 0.277 | 0.287 |
| +5.35 | 0.206 | 0.262 | 0.263 |
| +5.60 | 0.207 | 0.257 | 0.245 |
| +5.85 | 0.211 | 0.259 | 0.227 |
| +6.10 | 0.213 | 0.26 | 0.208 |
| +6.35 | 0.209 | 0.242 | 0.19 |
| +6.60 | 0.203 | 0.198 | 0.18 |
| +6.85 | 0.196 | 0.149 | 0.181 |
| +7.10 | 0.191 | 0.116 | 0.191 |
| +7.35 | 0.187 | 0.102 | 0.207 |
| +7.60 | 0.183 | 0.0991 | 0.22 |
| +7.85 | 0.178 | 0.101 | 0.221 |
| +8.10 | 0.169 | 0.107 | 0.21 |
| +8.35 | 0.158 | 0.116 | 0.197 |
| +8.60 | 0.146 | 0.127 | 0.19 |
| +8.85 | 0.135 | 0.133 | 0.186 |
| +9.10 | 0.126 | 0.129 | 0.177 |
| +9.35 | 0.118 | 0.122 | 0.159 |
| +9.60 | 0.112 | 0.116 | 0.137 |
| +9.85 | 0.109 | 0.109 | 0.116 |
| +10.10 | 0.107 | 0.101 | 0.1 |
| +10.35 | 0.108 | 0.0926 | 0.0914 |
| +10.60 | 0.11 | 0.0872 | 0.0882 |
| +10.85 | 0.111 | 0.086 | 0.0885 |
| +11.10 | 0.111 | 0.0885 | 0.0891 |
| +11.35 | 0.109 | 0.0939 | 0.0859 |
| +11.60 | 0.107 | 0.103 | 0.0781 |
| +11.85 | 0.107 | 0.114 | 0.0701 |
| +12.10 | 0.108 | 0.124 | 0.0666 |
| +12.35 | 0.109 | 0.125 | 0.069 |
| +12.60 | 0.111 | 0.114 | 0.0731 |
| +12.85 | 0.11 | 0.1 | 0.0744 |
| +13.10 | 0.106 | 0.0895 | 0.0734 |
| +13.35 | 0.101 | 0.0845 | 0.0727 |
| +13.60 | 0.0968 | 0.0847 | 0.0721 |
| +13.85 | 0.0941 | 0.0892 | 0.0715 |
| +14.10 | 0.0924 | 0.0948 | 0.073 |
| +14.35 | 0.0908 | 0.0973 | 0.0787 |
| +14.60 | 0.0886 | 0.0946 | 0.0877 |
| +14.85 | 0.086 | 0.0883 | 0.0942 |
| +15.10 |  | 0.083 | 0.0918 |
| +15.35 |  | 0.0817 | 0.0817 |
| +15.60 |  | 0.0826 | 0.0711 |
| +15.85 |  | 0.0808 | 0.0652 |
| +16.10 |  | 0.0757 | 0.0632 |
| +16.35 |  |  | 0.0618 |
| +16.60 |  |  | 0.0589 |
| +16.85 |  |  | 0.055 |

| Element | Phase | Reference | Up to five most prominent maxima, in eV (height in Mb) | Misfit to the reference (%) | Shift that aligns them (eV) |
| --- | --- | --- | --- | --- | --- |
| O | Er3Al4O4F13 (S1) | Al2O3 | -1.0 (1.1), +3.3 (1.01) | 33.5 | shapes differ |
| O | Al2O3 | Al2O3 | +0.8 (2.18) | the reference |  |
| Al | Er3Al4O4F13 (S1) | Al2O3 | -2.4 (0.131), +2.9 (0.354) | 45.7 | shapes differ |
| Al | Al2O3 | Al2O3 | +0.6 (0.8), +4.4 (0.313), +8.8 (0.133), +12.2 (0.126) | the reference |  |
| Al | AlF3 | Al2O3 | +2.9 (0.799), +7.8 (0.222), +14.9 (0.0945) | 28.4 | shapes differ |

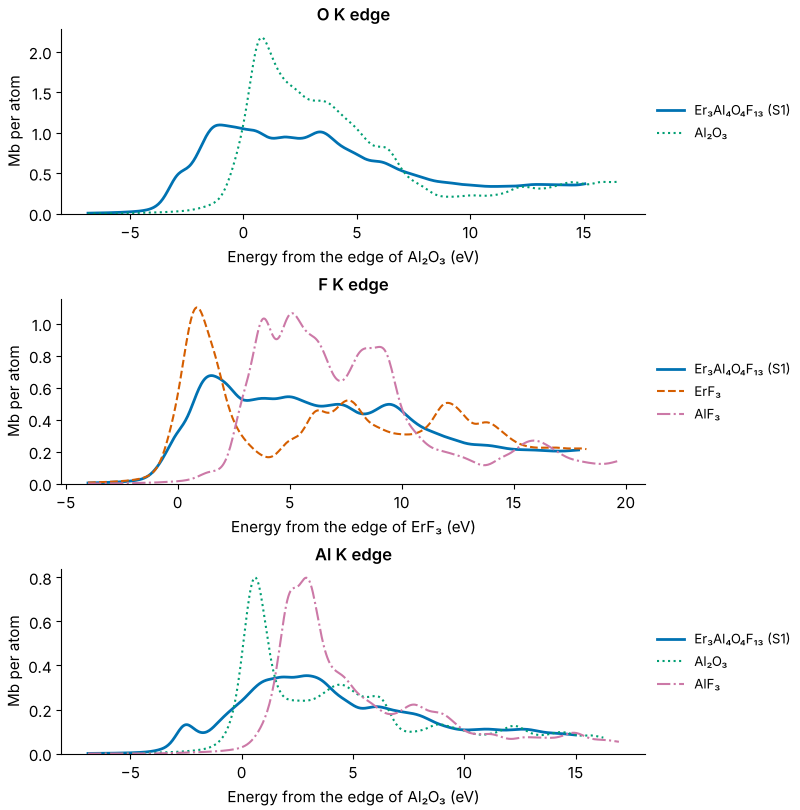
The K edges of a powder of Er3Al4O4F13 (S1) and of its competing phases, with a whole core hole, in r²SCAN. Lines are broadened by a Gaussian of 0.7 eV and a Lorentzian of 0.4 eV. The hole's lifetime isn't included, and would blur a heavy element's edge much more.

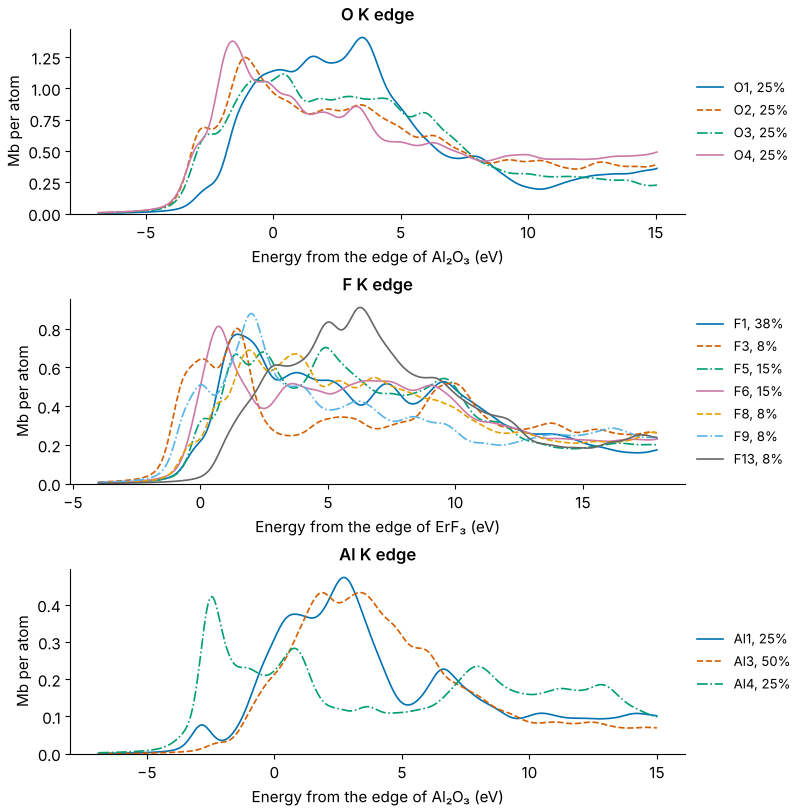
The K edges of single sites of Er3Al4O4F13 (S1), each with the share of the element's atoms that it stands for.

Each is the whole time from the start to the converged result. Like runs can differ several times over from one machine to another.

```
```

